# Simulated properties of KRbTlP3O9, polymorph F1 (part 5 of 7)

The nominal charges in KRbTlP3O9 are K +1, Rb +1, Tl +1, P +5 and O -2. A structure search gave the polymorphs and their orderings their names. “The learned potential” is the interatomic potential of that search. PET-MAD and PET-OMat are open learned potentials, and are named wherever they're used. Our DFT code, like VASP, is a plane-wave DFT code. These logs supplement a report on the compound, whose other calculations supply the inputs that aren't derived here.

F1-1250, an ordering of polymorph F1, as relaxed in r²SCAN+rVV10 with no U, in fractional coordinates:
P1; a 7.574, b 10.395, c 11.915, α 85.5, β 84.4, γ 87.1
K 0.941 0.285 0.094
Rb 0.736 0.044 0.910
K 0.140 0.141 0.408
Rb 0.609 0.619 0.085
K 0.198 0.525 0.590
Rb 0.798 0.471 0.409
Rb 0.263 0.951 0.091
K 0.864 0.857 0.587
Tl 0.536 0.188 0.591
Tl 0.403 0.372 0.910
Tl 0.071 0.702 0.904
Tl 0.459 0.809 0.411
P 0.276 0.898 0.677
P 0.459 0.223 0.184
P 0.379 0.438 0.324
P 0.214 0.111 0.822
P 0.959 0.225 0.672
P 0.122 0.557 0.178
P 0.045 0.769 0.327
P 0.880 0.435 0.817
P 0.614 0.562 0.678
P 0.782 0.884 0.183
P 0.724 0.101 0.323
P 0.547 0.781 0.815
O 0.477 0.871 0.710
O 0.488 0.365 0.222
O 0.183 0.462 0.283
O 0.180 0.968 0.785
O 0.875 0.099 0.669
O 0.267 0.202 0.182
O 0.819 0.222 0.320
O 0.408 0.127 0.823
O 0.286 0.990 0.575
O 0.585 0.206 0.081
O 0.359 0.350 0.429
O 0.092 0.131 0.926
O 0.154 0.203 0.716
O 0.148 0.698 0.221
O 0.846 0.791 0.288
O 0.848 0.295 0.775
O 0.518 0.441 0.678
O 0.932 0.534 0.173
O 0.467 0.563 0.324
O 0.074 0.457 0.814
O 0.980 0.315 0.569
O 0.250 0.545 0.077
O 0.032 0.680 0.430
O 0.763 0.447 0.924
O 0.811 0.532 0.716
O 0.818 0.026 0.217
O 0.523 0.130 0.289
O 0.514 0.637 0.782
O 0.185 0.774 0.676
O 0.588 0.867 0.185
O 0.128 0.896 0.327
O 0.741 0.800 0.809
O 0.636 0.652 0.575
O 0.900 0.863 0.078
O 0.710 0.011 0.427
O 0.431 0.801 0.920
Rb has 7 O at 2.82–3.15 Å; K has 7 O at 2.71–3.16 Å; Tl has 7 O at 2.80–3.15 Å; P has 4 O at 1.48–1.62 Å.
By those neighbours, the Rb polyhedra share edges with one another and form isolated groups; the K polyhedra share edges with one another and form isolated groups; the Tl polyhedra share edges with one another and form isolated groups; the P polyhedra share corners with one another and form chains. All the bonds between cations and anions together form a three-dimensional network.

F1-287, an ordering of polymorph F1, as relaxed in r²SCAN+rVV10 with no U, in fractional coordinates:
P1; a 7.542, b 10.428, c 11.920, α 85.7, β 84.2, γ 87.0
K 0.536 0.193 0.590
Rb 0.739 0.044 0.908
K 0.135 0.139 0.411
Rb 0.392 0.372 0.915
K 0.265 0.954 0.091
K 0.859 0.856 0.593
Rb 0.062 0.709 0.906
Rb 0.465 0.806 0.409
Tl 0.930 0.291 0.096
Tl 0.598 0.625 0.089
Tl 0.199 0.521 0.589
Tl 0.800 0.477 0.413
P 0.283 0.899 0.673
P 0.454 0.213 0.185
P 0.387 0.432 0.322
P 0.222 0.108 0.819
P 0.957 0.224 0.674
P 0.123 0.558 0.184
P 0.042 0.776 0.323
P 0.877 0.436 0.819
P 0.612 0.560 0.679
P 0.789 0.891 0.176
P 0.724 0.101 0.325
P 0.542 0.777 0.818
O 0.480 0.866 0.711
O 0.484 0.358 0.217
O 0.187 0.462 0.287
O 0.183 0.968 0.780
O 0.869 0.101 0.670
O 0.261 0.191 0.187
O 0.814 0.226 0.323
O 0.417 0.126 0.812
O 0.306 0.992 0.572
O 0.575 0.195 0.080
O 0.371 0.344 0.426
O 0.108 0.125 0.926
O 0.153 0.202 0.716
O 0.153 0.699 0.223
O 0.846 0.796 0.281
O 0.847 0.296 0.777
O 0.523 0.436 0.677
O 0.929 0.538 0.183
O 0.479 0.556 0.320
O 0.070 0.457 0.818
O 0.979 0.313 0.571
O 0.246 0.543 0.080
O 0.021 0.691 0.429
O 0.755 0.450 0.923
O 0.811 0.533 0.717
O 0.820 0.031 0.218
O 0.522 0.126 0.291
O 0.508 0.633 0.784
O 0.187 0.779 0.667
O 0.595 0.874 0.170
O 0.130 0.900 0.321
O 0.736 0.794 0.817
O 0.631 0.651 0.577
O 0.919 0.875 0.075
O 0.713 0.014 0.429
O 0.419 0.799 0.921
Rb has 7 O at 2.83–3.15 Å; K has 7 O at 2.74–3.13 Å; Tl has 7 O at 2.80–3.19 Å; P has 4 O at 1.48–1.62 Å.
By those neighbours, the Rb polyhedra share edges with one another and form isolated groups and chains; the K polyhedra share edges with one another and form isolated groups; the Tl polyhedra share edges with one another and form isolated groups; the P polyhedra share corners with one another and form chains. All the bonds between cations and anions together form a three-dimensional network.

F1-2576, an ordering of polymorph F1, as relaxed in r²SCAN+rVV10 with no U, in fractional coordinates:
P1; a 7.499, b 10.498, c 11.928, α 86.2, β 84.0, γ 86.7
Rb 0.929 0.289 0.090
K 0.727 0.040 0.912
Rb 0.135 0.138 0.412
K 0.603 0.624 0.090
K 0.194 0.520 0.594
K 0.404 0.376 0.907
Rb 0.806 0.471 0.407
Rb 0.468 0.800 0.413
Tl 0.532 0.187 0.593
Tl 0.265 0.959 0.091
Tl 0.874 0.856 0.589
Tl 0.075 0.707 0.910
P 0.287 0.892 0.681
P 0.451 0.222 0.175
P 0.383 0.439 0.317
P 0.206 0.106 0.825
P 0.943 0.227 0.684
P 0.129 0.558 0.170
P 0.058 0.769 0.317
P 0.877 0.442 0.825
P 0.619 0.562 0.681
P 0.787 0.886 0.179
P 0.709 0.101 0.321
P 0.558 0.779 0.821
O 0.487 0.871 0.719
O 0.489 0.361 0.215
O 0.184 0.465 0.276
O 0.180 0.964 0.785
O 0.850 0.105 0.684
O 0.255 0.208 0.176
O 0.799 0.223 0.323
O 0.399 0.128 0.828
O 0.301 0.980 0.578
O 0.573 0.203 0.071
O 0.360 0.357 0.423
O 0.075 0.122 0.926
O 0.144 0.198 0.720
O 0.160 0.698 0.210
O 0.856 0.793 0.282
O 0.841 0.300 0.789
O 0.520 0.443 0.682
O 0.934 0.542 0.165
O 0.476 0.561 0.313
O 0.073 0.456 0.826
O 0.963 0.314 0.581
O 0.261 0.537 0.070
O 0.048 0.680 0.420
O 0.750 0.465 0.926
O 0.820 0.532 0.717
O 0.815 0.027 0.218
O 0.511 0.128 0.280
O 0.522 0.638 0.785
O 0.203 0.767 0.679
O 0.593 0.863 0.181
O 0.143 0.893 0.317
O 0.754 0.800 0.814
O 0.642 0.648 0.576
O 0.909 0.873 0.073
O 0.686 0.014 0.425
O 0.443 0.797 0.928
K has 7 O at 2.75–3.16 Å; Rb has 7 O at 2.81–3.17 Å; Tl has 7 O at 2.78–3.15 Å; P has 4 O at 1.48–1.62 Å.
By those neighbours, the K polyhedra share edges with one another and form isolated groups; the Rb polyhedra share edges with one another and form chains; the Tl polyhedra share edges with one another and form isolated groups; the P polyhedra share corners with one another and form chains. All the bonds between cations and anions together form a three-dimensional network.

F1-1, one ordering of polymorph F1, as relaxed in r²SCAN+rVV10 with no U, in fractional coordinates:
P1; a 7.582, b 10.374, c 11.920, α 85.4, β 84.3, γ 87.1
K 0.527 0.188 0.589
K 0.204 0.523 0.589
K 0.800 0.476 0.410
K 0.474 0.809 0.408
Rb 0.935 0.286 0.087
Rb 0.600 0.621 0.094
Rb 0.404 0.375 0.904
Rb 0.870 0.859 0.591
Tl 0.734 0.036 0.907
Tl 0.129 0.142 0.409
Tl 0.273 0.958 0.089
Tl 0.069 0.704 0.913
P 0.286 0.888 0.675
P 0.453 0.225 0.182
P 0.380 0.434 0.330
P 0.209 0.107 0.812
P 0.943 0.233 0.674
P 0.117 0.548 0.185
P 0.064 0.767 0.322
P 0.884 0.449 0.814
P 0.621 0.561 0.669
P 0.797 0.894 0.186
P 0.711 0.107 0.328
P 0.542 0.768 0.820
O 0.482 0.867 0.718
O 0.483 0.366 0.224
O 0.182 0.458 0.291
O 0.177 0.964 0.776
O 0.848 0.111 0.675
O 0.260 0.205 0.181
O 0.792 0.234 0.331
O 0.402 0.127 0.810
O 0.306 0.974 0.570
O 0.576 0.212 0.078
O 0.363 0.342 0.432
O 0.089 0.126 0.917
O 0.143 0.201 0.708
O 0.156 0.692 0.216
O 0.863 0.798 0.289
O 0.849 0.305 0.781
O 0.537 0.435 0.666
O 0.922 0.533 0.189
O 0.467 0.559 0.334
O 0.078 0.466 0.811
O 0.960 0.324 0.571
O 0.234 0.524 0.080
O 0.048 0.678 0.426
O 0.766 0.469 0.919
O 0.819 0.540 0.708
O 0.824 0.036 0.226
O 0.516 0.128 0.285
O 0.516 0.628 0.775
O 0.200 0.762 0.678
O 0.605 0.871 0.186
O 0.160 0.889 0.318
O 0.733 0.790 0.826
O 0.634 0.653 0.567
O 0.920 0.882 0.082
O 0.690 0.016 0.431
O 0.414 0.777 0.922
Rb has 7 or 8 O at 2.81–3.42 Å (uncounted ones from 3.51); K has 7 O at 2.71–3.15 Å; Tl has 7 O at 2.78–3.18 Å; P has 4 O at 1.48–1.62 Å.
By those neighbours, the Rb polyhedra share corners and edges with one another and form isolated groups and chains; the K polyhedra share edges with one another and form chains; the Tl polyhedra share edges with one another and form isolated groups; the P polyhedra share corners with one another and form chains. All the bonds between cations and anions together form a three-dimensional network.

A calculation below may use another cell or other axes, or relax the structure again.

## Thermal expansion and heat capacity of polymorph F1

The phonons here are calculated in the learned interatomic potential that was used for the structure search.

A harmonic crystal doesn't expand. A real one does because its frequencies change with strain, so that straining it can lower the phonons' free energy at the cost of some elastic energy. Two routes are taken. The first expands to first order about the static structure, which gives every direction. The second finds the least of the free energy over several volumes, which also gives the bulk modulus against temperature, but it keeps the static shape of the cell at each volume. Neither includes the change of frequency that the phonons' own amplitudes bring.

Polymorph F1 is an ensemble of orderings. The values are for ordering F1-1250 (P1, 60 atoms), ordering F1-287 (P1, 60 atoms), ordering F1-2576 (P1, 60 atoms) and ordering F1-1 (P1, 60 atoms), which stand for 39%, 36%, 14% and 11% of its weight at 300 K, each for itself and for any uncalculated orderings that are assigned to it. Its values are their averages with those weights, scaled to add up to one, at every temperature, and a spread is their weighted standard deviation. Each is a periodic ordering, so disorder within a crystal isn't included.

### Ordering F1-1250

The ordering (P1, 60 atoms) was taken from DFT and relaxed again in the learned potential, since phonons need a structure at rest in the forces that are used. Its volume went from 15.500 to 15.628 Å³ per atom, a change of 0.8%, and the furthest that an atom moved within the cell was 0.034 Å. The conventional cell is then a = 7.608, b = 10.422 and c = 11.925 Å, with α = 85.7°, β = 84.7° and γ = 86.8°.

The force constants come from moving each of the 60 atoms of the primitive cell by ±0.02 Å along three axes, in a supercell of 2940 atoms whose shortest repeat is 38.0 Å. On a mesh of 8×6×6 wave vectors, which avoids Γ, the frequencies reach 40.12 THz and average 13.62 THz. The lowest is 0.15 THz, so none on this mesh is imaginary.

The softest interpolated modes were calculated again in supercells that hold their wave vectors, which are given in the conventional cell's reciprocal axes.

| q | Atoms in the supercell | Lowest mode as interpolated (THz) | Calculated directly (THz) |
| --- | --- | --- | --- |
| (0, 0, 1/8) | 480 | 0.15i | 0.19 |

The mesh's modes are spread as follows, per atom of the crystal. Each mode is divided among the elements by their shares of its kinetic energy.

| Frequency (THz) | All | K | Tl | Rb | P | O |
| --- | --- | --- | --- | --- | --- | --- |
| 0.00 to 1.34 | 0.1609 | 0.0044 | 0.1126 | 0.0118 | 0.0110 | 0.0211 |
| 1.34 to 2.67 | 0.3881 | 0.0326 | 0.0796 | 0.1042 | 0.0510 | 0.1206 |
| 2.67 to 4.01 | 0.3894 | 0.1169 | 0.0068 | 0.0765 | 0.0524 | 0.1368 |
| 4.01 to 5.35 | 0.2039 | 0.0443 | 0.0007 | 0.0062 | 0.0163 | 0.1364 |
| 5.35 to 6.69 | 0.0578 | 0.0004 | 0.0001 | 0.0005 | 0.0028 | 0.0540 |
| 6.69 to 8.02 | 0.0667 | 0.0005 | 0.0001 | 0.0003 | 0.0053 | 0.0605 |
| 8.02 to 9.36 | 0.1333 | 0.0002 | 0.0000 | 0.0001 | 0.0105 | 0.1225 |
| 9.36 to 10.70 | 0.1709 | 0.0002 | 0.0000 | 0.0001 | 0.0222 | 0.1484 |
| 10.70 to 12.04 | 0.1061 | 0.0001 | 0.0000 | 0.0001 | 0.0185 | 0.0875 |
| 12.04 to 13.37 | 0.1144 | 0.0001 | 0.0000 | 0.0000 | 0.0204 | 0.0938 |
| 13.37 to 14.71 | 0.0488 | 0.0000 | 0.0000 | 0.0000 | 0.0165 | 0.0323 |
| 14.71 to 16.05 | 0.1359 | 0.0001 | 0.0000 | 0.0001 | 0.0506 | 0.0850 |
| 16.05 to 17.39 | 0.1005 | 0.0000 | 0.0000 | 0.0000 | 0.0191 | 0.0813 |
| 17.39 to 18.72 | 0.1234 | 0.0000 | 0.0000 | 0.0000 | 0.0270 | 0.0963 |
| 18.72 to 20.06 | 0.0372 | 0.0000 | 0.0000 | 0.0000 | 0.0146 | 0.0226 |
| 20.06 to 21.40 | 0.0435 | 0.0000 | 0.0000 | 0.0000 | 0.0198 | 0.0237 |
| 21.40 to 22.74 | 0.0388 | 0.0000 | 0.0000 | 0.0000 | 0.0201 | 0.0187 |
| 22.74 to 24.07 | 0.0487 | 0.0000 | 0.0000 | 0.0000 | 0.0276 | 0.0211 |
| 24.07 to 25.41 | 0.0318 | 0.0000 | 0.0000 | 0.0000 | 0.0188 | 0.0130 |
| 25.41 to 26.75 | 0.0006 | 0.0000 | 0.0000 | 0.0000 | 0.0001 | 0.0005 |
| 26.75 to 28.09 | 0.0448 | 0.0000 | 0.0000 | 0.0000 | 0.0062 | 0.0386 |
| 28.09 to 29.42 | 0.0498 | 0.0000 | 0.0000 | 0.0000 | 0.0090 | 0.0407 |
| 29.42 to 30.76 | 0.0693 | 0.0000 | 0.0000 | 0.0000 | 0.0105 | 0.0588 |
| 30.76 to 32.10 | 0.0355 | 0.0000 | 0.0000 | 0.0000 | 0.0019 | 0.0336 |
| 32.10 to 33.44 | 0.0826 | 0.0000 | 0.0000 | 0.0000 | 0.0216 | 0.0611 |
| 33.44 to 34.77 | 0.1172 | 0.0000 | 0.0000 | 0.0000 | 0.0332 | 0.0840 |
| 34.77 to 36.11 | 0.0001 | 0.0000 | 0.0000 | 0.0000 | 0.0000 | 0.0001 |
| 37.45 to 38.79 | 0.1622 | 0.0000 | 0.0000 | 0.0000 | 0.0751 | 0.0870 |
| 38.79 to 40.12 | 0.0378 | 0.0000 | 0.0000 | 0.0000 | 0.0178 | 0.0200 |

#### Heat capacity and entropy

With x = hν/kT, a mode adds k·x²eˣ/(eˣ − 1)² to the heat capacity, k[x/(eˣ − 1) − ln(1 − e⁻ˣ)] to the entropy, and hν/2 + kT ln(1 − e⁻ˣ) to the free energy. These are averaged over the mesh, and given per atom. The mean square frequency is 325.34 THz², which corresponds to a Debye temperature of (h/k)·√(5⟨ν²⟩/3) = 1118 K.

| T (K) | Free energy (meV) | Energy (meV) | Entropy (k) | Cv (k) | Cv (J/(g K)) |
| --- | --- | --- | --- | --- | --- |
| 0 | 84.48 | 84.48 | 0.0000 | 0.0000 | 0.0000 |
| 30 | 84.33 | 84.81 | 0.1878 | 0.3696 | 0.0815 |
| 40 | 84.11 | 85.21 | 0.3173 | 0.5348 | 0.1179 |
| 50 | 83.78 | 85.73 | 0.4521 | 0.6746 | 0.1487 |
| 75 | 82.45 | 87.48 | 0.7787 | 0.9376 | 0.2067 |
| 100 | 80.45 | 89.72 | 1.0764 | 1.1347 | 0.2501 |
| 125 | 77.83 | 92.35 | 1.3478 | 1.3003 | 0.2866 |
| 150 | 74.65 | 95.31 | 1.5980 | 1.4452 | 0.3185 |
| 200 | 66.78 | 102.08 | 2.0484 | 1.6890 | 0.3723 |
| 250 | 57.08 | 109.80 | 2.4473 | 1.8872 | 0.4159 |
| 300 | 45.74 | 118.30 | 2.8064 | 2.0516 | 0.4522 |
| 350 | 32.94 | 127.44 | 3.1333 | 2.1889 | 0.4824 |
| 400 | 18.78 | 137.13 | 3.4333 | 2.3036 | 0.5077 |
| 450 | 3.39 | 147.26 | 3.7103 | 2.3992 | 0.5288 |
| 500 | −13.16 | 157.78 | 3.9673 | 2.4789 | 0.5464 |
| 600 | −49.39 | 179.70 | 4.4307 | 2.6011 | 0.5733 |
| 700 | −89.36 | 202.50 | 4.8386 | 2.6876 | 0.5924 |
| 800 | −132.65 | 225.95 | 5.2017 | 2.7501 | 0.6061 |
| 900 | −178.91 | 249.86 | 5.5285 | 2.7963 | 0.6163 |
| 1000 | −227.85 | 274.11 | 5.8250 | 2.8312 | 0.6240 |

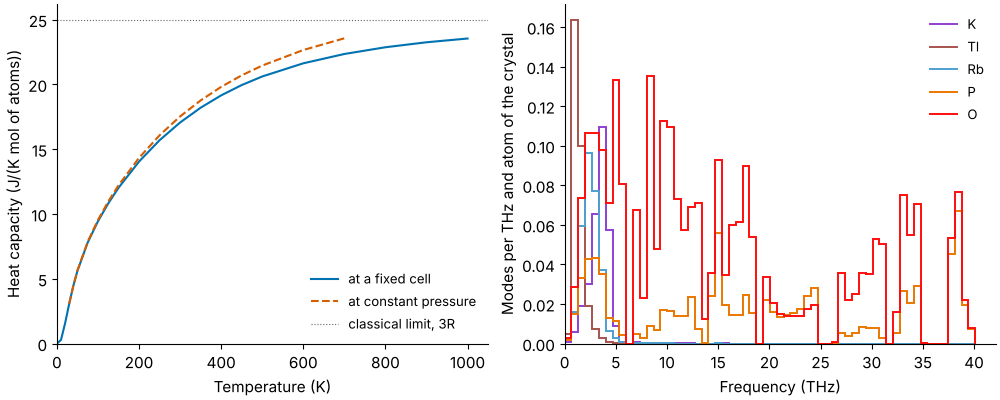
The lattice's heat capacity in ordering F1-1250 (left), and the density of the phonons from which it comes, divided among the elements by their shares of each mode's kinetic energy (right). The curve at constant pressure ends before the strain from warming passes 1.7% in the mean or 3% in one direction.

#### Stiffness

The cell was strained by ±0.6% in each of the six Voigt directions, with shears as engineering strains, and its atoms were relaxed each time. x, y and z are the Cartesian axes in which the conventional cell's unit vectors are a = (1.000, −0.002, −0.002), b = (0.059, 0.998, 0.003), c = (0.094, 0.067, 0.993). Stresses are in GPa, and positive in tension.

| Strain | xx | yy | zz | yz | xz | xy | Energy (meV/atom) | Largest shift (Å) |
| --- | --- | --- | --- | --- | --- | --- | --- | --- |
| +xx | 0.277 | 0.136 | 0.146 | −0.038 | 0.049 | −0.029 | 0.085 | 0.023 |
| −xx | −0.299 | −0.140 | −0.156 | 0.043 | −0.053 | 0.032 | 0.090 | 0.022 |
| +yy | 0.136 | 0.341 | 0.135 | 0.059 | −0.006 | −0.047 | 0.101 | 0.021 |
| −yy | −0.141 | −0.359 | −0.144 | −0.066 | 0.009 | 0.044 | 0.108 | 0.020 |
| +zz | 0.146 | 0.135 | 0.296 | 0.011 | 0.018 | 0.010 | 0.090 | 0.017 |
| −zz | −0.156 | −0.143 | −0.305 | −0.012 | −0.017 | −0.009 | 0.093 | 0.019 |
| +yz | −0.042 | 0.061 | 0.009 | 0.117 | −0.023 | 0.012 | 0.038 | 0.013 |
| −yz | 0.039 | −0.065 | −0.014 | −0.118 | 0.024 | −0.012 | 0.038 | 0.013 |
| +xz | 0.049 | −0.008 | 0.016 | −0.023 | 0.098 | −0.024 | 0.032 | 0.013 |
| −xz | −0.053 | 0.007 | −0.019 | 0.024 | −0.097 | 0.025 | 0.032 | 0.013 |
| +xy | −0.031 | −0.047 | 0.009 | 0.013 | −0.024 | 0.110 | 0.032 | 0.013 |
| −xy | 0.030 | 0.046 | −0.010 | −0.012 | 0.025 | −0.110 | 0.032 | 0.013 |

Each column of the stiffness is the difference between two such stresses over 0.012. So C₁₁ = (0.277 − (−0.299))/0.012 = 48.0 GPa. Making the matrix symmetric and giving it the relaxed structure's symmetry changes no entry by more than 0.1 GPa.

| C (GPa) | xx | yy | zz | yz | xz | xy |
| --- | --- | --- | --- | --- | --- | --- |
| xx | 48.0 | 23.0 | 25.2 | −6.8 | 8.5 | −5.1 |
| yy | 23.0 | 58.4 | 23.2 | 10.5 | −1.2 | −7.7 |
| zz | 25.2 | 23.2 | 50.1 | 2.0 | 2.9 | 1.6 |
| yz | −6.8 | 10.5 | 2.0 | 19.6 | −3.9 | 2.1 |
| xz | 8.5 | −1.2 | 2.9 | −3.9 | 16.3 | −4.1 |
| xy | −5.1 | −7.7 | 1.6 | 2.1 | −4.1 | 18.3 |

Its least eigenvalue is 9.5 GPa, so it resists every strain. Its inverse is the compliance S, and one over the sum of S's upper left nine entries is the static bulk modulus under even pressure, 31.5 GPa.

#### Grüneisen parameters

The force constants were calculated again in each of the twelve strained cells. A mode with eigenvector e and angular frequency ω then has γᵢ = −⟨e|∂D/∂εᵢ|e⟩/(2ω²) = −∂ln ω/∂εᵢ, where D is the dynamical matrix, and its volume parameter is the mean of γ along x, y and z. The optical modes at Γ are these. Modes within 0.005 THz share their mean. No separate long-range electric term is added to the phonons, so the splitting of longitudinal from transverse optical modes is missing at Γ and rough near it.

| Mode | THz | Mostly | γ xx | γ yy | γ zz | γ volume |
| --- | --- | --- | --- | --- | --- | --- |
| 4 | 0.99 | Tl 70% | 0.49 | 0.52 | 0.90 | 0.64 |
| 5 | 1.07 | Tl 63% | 1.36 | 1.65 | 0.95 | 1.32 |
| 6 | 1.08 | Tl 87% | 4.60 | 1.43 | 3.65 | 3.23 |
| 7 | 1.15 | Tl 89% | 3.84 | 2.54 | 2.58 | 2.98 |
| 8 | 1.23 | Tl 42% | 0.99 | 1.23 | 0.77 | 1.00 |
| 9 | 1.24 | Tl 76% | 1.76 | 1.64 | 2.26 | 1.88 |
| 10 | 1.26 | Tl 63% | 0.50 | 2.04 | 1.43 | 1.32 |
| 11 | 1.32 | Tl 66% | 1.63 | 2.97 | 2.00 | 2.20 |
| 12 | 1.36 | Tl 78% | 2.11 | 2.54 | 1.97 | 2.21 |
| 13 | 1.46 | Tl 76% | 0.89 | 2.36 | 2.09 | 1.78 |
| 14 | 1.54 | O 34% | 1.05 | 1.31 | 2.23 | 1.53 |
| 15 | 1.56 | Tl 64% | 2.56 | 3.36 | 2.43 | 2.78 |
| 16 | 1.62 | Tl 55% | 3.70 | 1.49 | 2.40 | 2.53 |
| 17 | 1.65 | Tl 37% | 2.69 | 0.69 | 1.14 | 1.51 |
| 18 | 1.80 | O 35% | 2.22 | 1.11 | 1.59 | 1.64 |
| 19 | 1.81 | O 32% | 1.41 | 2.46 | 1.65 | 1.84 |
| 20 | 1.89 | O 32% | 2.41 | 2.13 | 2.26 | 2.27 |
| 21 | 1.92 | O 34% | 2.54 | 1.19 | 1.82 | 1.85 |
| 22 | 2.02 | O 48% | 2.16 | 2.83 | 2.62 | 2.54 |
| 23 | 2.06 | O 42% | 2.13 | 1.66 | 2.00 | 1.93 |
| 24 | 2.10 | Rb 42% | 2.02 | 1.69 | 1.70 | 1.80 |
| 25 | 2.17 | Rb 49% | 1.43 | 2.04 | 1.69 | 1.72 |
| 26 | 2.22 | O 40% | 1.78 | 2.48 | 2.19 | 2.15 |
| 27 | 2.28 | O 43% | 2.32 | 1.92 | 2.41 | 2.22 |
| 28 | 2.34 | O 46% | 3.40 | 2.15 | 2.22 | 2.59 |
| 29 | 2.38 | O 38% | 1.80 | 2.16 | 1.46 | 1.81 |
| 30 | 2.39 | Rb 45% | 1.67 | 1.75 | 1.29 | 1.57 |
| 31 | 2.43 | Rb 38% | 2.30 | 1.68 | 2.46 | 2.15 |
| 32 | 2.53 | Rb 61% | 1.94 | 2.04 | 2.41 | 2.13 |
| 33 | 2.55 | O 49% | 1.67 | 1.58 | 1.55 | 1.60 |
| 34 | 2.64 | Rb 38% | 1.66 | 2.17 | 2.59 | 2.14 |
| 35 | 2.75 | Rb 40% | 1.45 | 2.42 | 1.90 | 1.92 |
| 36 | 2.79 | O 38% | 2.19 | 1.94 | 2.28 | 2.13 |
| 37 | 2.89 | O 37% | 2.02 | 1.92 | 2.66 | 2.20 |
| 38 | 2.91 | O 34% | 2.47 | 1.44 | 2.43 | 2.11 |
| 39 | 2.98 | O 37% | 2.66 | 2.24 | 2.67 | 2.52 |
| 40 | 3.03 | K 35% | 2.00 | 2.96 | 3.04 | 2.67 |
| 41 | 3.09 | K 36% | 4.11 | 1.69 | 2.24 | 2.68 |
| 42 | 3.14 | O 38% | 3.23 | 2.09 | 2.49 | 2.60 |
| 43 | 3.19 | O 35% | 1.41 | 2.49 | 2.48 | 2.13 |
| 44 | 3.23 | O 36% | 1.99 | 3.30 | 2.93 | 2.74 |
| 45 | 3.30 | K 33% | 2.28 | 2.35 | 2.81 | 2.48 |
| 46 | 3.36 | Rb 31% | 2.85 | 2.87 | 2.51 | 2.74 |
| 47 | 3.43 | O 42% | 1.77 | 1.92 | 2.21 | 1.96 |
| 48 | 3.46 | K 46% | 2.69 | 2.50 | 2.95 | 2.71 |
| 49 | 3.56 | K 38% | 1.80 | 2.21 | 2.22 | 2.08 |
| 50 | 3.59 | K 59% | 1.58 | 3.40 | 2.17 | 2.38 |
| 51 | 3.64 | K 56% | 1.98 | 3.32 | 3.29 | 2.86 |
| 52 | 3.67 | O 37% | 2.12 | 2.78 | 2.74 | 2.55 |
| 53 | 3.76 | K 42% | 2.24 | 2.73 | 2.42 | 2.46 |
| 54 | 3.87 | O 38% | 2.02 | 2.06 | 2.68 | 2.25 |
| 55 | 3.91 | K 58% | 2.34 | 1.95 | 2.57 | 2.29 |
| 56 | 3.99 | O 42% | 2.27 | 2.03 | 2.07 | 2.12 |
| 57 | 4.03 | O 40% | 2.22 | 2.22 | 2.74 | 2.39 |
| 58 | 4.06 | K 46% | 2.30 | 1.61 | 2.99 | 2.30 |
| 59 | 4.27 | K 56% | 2.02 | 1.54 | 3.43 | 2.33 |
| 60 | 4.35 | K 50% | 2.05 | 1.70 | 2.39 | 2.05 |
| 61 | 4.60 | O 64% | 1.97 | 1.53 | 1.86 | 1.79 |
| 62 | 4.67 | O 78% | 1.83 | 1.66 | 1.35 | 1.61 |
| 63 | 4.78 | O 85% | 1.44 | 2.26 | 1.25 | 1.65 |
| 64 | 4.82 | O 86% | 1.42 | 1.87 | 1.16 | 1.48 |
| 65 | 4.89 | O 79% | 1.83 | 1.41 | 1.51 | 1.58 |
| 66 | 4.96 | O 84% | 1.57 | 2.18 | 1.39 | 1.71 |
| 67 | 5.14 | O 92% | 1.65 | 2.34 | 0.97 | 1.65 |
| 68 | 5.27 | O 90% | 1.42 | 2.23 | 1.07 | 1.58 |
| 69 | 5.41 | O 90% | 1.40 | 2.46 | 1.03 | 1.63 |
| 70 | 5.50 | O 90% | 1.66 | 2.06 | 0.86 | 1.53 |
| 71 | 5.57 | O 95% | 1.84 | 2.68 | 0.83 | 1.78 |
| 72 | 5.76 | O 95% | 1.58 | 2.57 | 1.05 | 1.73 |
| 73 | 6.84 | O 92% | 0.96 | 1.55 | 0.73 | 1.08 |
| 74 | 6.88 | O 92% | 0.97 | 1.46 | 0.79 | 1.07 |
| 75 | 7.98 | O 85% | 0.25 | 0.52 | 0.03 | 0.26 |
| 76 | 8.00 | O 86% | 0.25 | 0.55 | 0.07 | 0.29 |
| 77 | 8.01 | O 86% | 0.31 | 0.45 | 0.05 | 0.27 |
| 78 | 8.05 | O 92% | 0.24 | 0.48 | 0.17 | 0.30 |
| 79 | 8.06 | O 91% | 0.31 | 0.42 | 0.15 | 0.29 |
| 80 | 8.14 | O 98% | 0.21 | 0.30 | 0.48 | 0.33 |
| 81 | 8.42 | O 92% | 0.13 | 0.23 | 0.25 | 0.20 |
| 82 | 8.47 | O 92% | 0.19 | 0.27 | 0.26 | 0.24 |
| 83 | 8.63 | O 92% | 0.17 | 0.25 | 0.37 | 0.26 |
| 84 | 8.65 | O 93% | 0.19 | 0.27 | 0.38 | 0.28 |
| 85 | 9.45 | O 87% | 0.21 | 0.18 | 0.29 | 0.23 |
| 86 | 9.54 | O 87% | 0.24 | 0.22 | 0.30 | 0.25 |
| 87 | 9.59 | O 87% | 0.19 | 0.30 | 0.35 | 0.28 |
| 88 | 9.69 | O 88% | 0.24 | 0.30 | 0.31 | 0.29 |
| 89 | 9.85 | O 87% | 0.14 | 0.47 | 0.25 | 0.29 |
| 90 | 9.94 | O 87% | 0.24 | 0.42 | 0.22 | 0.29 |
| 91 | 10.07 | O 89% | 0.46 | 0.35 | 0.43 | 0.42 |
| 92 | 10.17 | O 90% | 0.45 | 0.34 | 0.52 | 0.44 |
| 93 | 10.62 | O 86% | 0.37 | 0.42 | 0.36 | 0.39 |
| 94 | 10.67 | O 86% | 0.41 | 0.40 | 0.38 | 0.40 |
| 95 | 10.77 | O 85% | 0.41 | 0.47 | 0.42 | 0.43 |
| 96 | 10.81 | O 85% | 0.38 | 0.48 | 0.42 | 0.42 |
| 97 | 11.67 | O 77% | 0.25 | 0.26 | 0.24 | 0.25 |
| 98 | 11.71 | O 77% | 0.24 | 0.22 | 0.27 | 0.25 |
| 99 | 11.72 | O 77% | 0.27 | 0.28 | 0.27 | 0.27 |
| 100 | 11.77 | O 77% | 0.26 | 0.26 | 0.29 | 0.27 |
| 101 | 12.22 | O 89% | 0.19 | 0.36 | 0.05 | 0.20 |
| 102 | 12.24 | O 89% | 0.19 | 0.39 | 0.05 | 0.21 |
| 103 | 12.26 | O 89% | 0.22 | 0.33 | 0.05 | 0.20 |
| 104 | 12.29 | O 90% | 0.19 | 0.32 | 0.06 | 0.19 |
| 105 | 12.71 | O 65% | 0.14 | 0.18 | 0.19 | 0.17 |
| 106 | 12.74 | O 65% | 0.19 | 0.17 | 0.18 | 0.18 |
| 107 | 13.14 | O 93% | 0.23 | 0.42 | −0.01 | 0.21 |
| 108 | 13.44 | O 97% | 0.30 | 0.47 | 0.03 | 0.26 |
| 109 | 14.39 | P 50% | 0.02 | 0.07 | 0.06 | 0.05 |
| 110 | 14.45 | P 50% | 0.07 | 0.04 | 0.07 | 0.06 |
| 111 | 14.60 | O 67% | −0.02 | −0.11 | −0.04 | −0.06 |
| 112 | 14.61 | O 66% | −0.03 | −0.09 | −0.02 | −0.05 |
| 113 | 14.72 | O 67% | −0.02 | −0.06 | −0.01 | −0.03 |
| 114 | 14.76 | O 67% | −0.03 | −0.08 | 0.00 | −0.04 |
| 115 | 15.15 | O 60% | 0.00 | 0.07 | 0.00 | 0.02 |
| 116 | 15.22 | O 61% | 0.03 | 0.09 | 0.01 | 0.04 |
| 117 | 15.41 | O 62% | 0.06 | 0.04 | 0.04 | 0.04 |
| 118 | 15.45 | O 62% | 0.06 | 0.04 | 0.04 | 0.04 |
| 119 | 16.39 | O 86% | 0.27 | 0.37 | 0.13 | 0.26 |
| 120 | 16.44 | O 78% | 0.11 | 0.27 | −0.07 | 0.10 |
| 121 | 16.47 | O 86% | 0.24 | 0.40 | 0.12 | 0.25 |
| 122 | 16.90 | O 75% | 0.03 | 0.12 | −0.01 | 0.04 |
| 123 | 17.14 | O 63% | −0.05 | −0.13 | 0.11 | −0.02 |
| 124 | 17.20 | O 66% | 0.01 | −0.06 | 0.06 | 0.00 |
| 125 | 17.35 | O 85% | 0.24 | 0.32 | 0.12 | 0.23 |
| 126 | 17.41 | O 86% | 0.24 | 0.37 | 0.16 | 0.26 |
| 127 | 17.46 | O 85% | 0.24 | 0.37 | 0.18 | 0.26 |
| 128 | 17.48 | O 85% | 0.22 | 0.36 | 0.15 | 0.25 |
| 129 | 18.12 | O 77% | 0.15 | 0.22 | 0.08 | 0.15 |
| 130 | 18.15 | O 77% | 0.11 | 0.25 | 0.10 | 0.15 |
| 131 | 18.19 | O 78% | 0.15 | 0.23 | 0.09 | 0.16 |
| 132 | 18.24 | O 77% | 0.14 | 0.25 | 0.11 | 0.17 |
| 133 | 19.63 | O 62% | 0.27 | 0.47 | 0.18 | 0.30 |
| 134 | 19.68 | O 62% | 0.28 | 0.48 | 0.17 | 0.31 |
| 135 | 20.77 | O 53% | 0.23 | 0.33 | 0.15 | 0.24 |
| 136 | 20.86 | O 53% | 0.23 | 0.35 | 0.19 | 0.26 |
| 137 | 20.90 | O 53% | 0.26 | 0.36 | 0.17 | 0.26 |
| 138 | 20.94 | O 53% | 0.23 | 0.33 | 0.19 | 0.25 |
| 139 | 23.11 | P 56% | 0.22 | 0.28 | 0.20 | 0.23 |
| 140 | 23.15 | P 56% | 0.20 | 0.28 | 0.18 | 0.22 |
| 141 | 23.20 | P 56% | 0.18 | 0.34 | 0.22 | 0.25 |
| 142 | 23.31 | P 55% | 0.21 | 0.34 | 0.21 | 0.25 |
| 143 | 24.20 | P 61% | 0.21 | 0.32 | 0.21 | 0.25 |
| 144 | 24.35 | P 60% | 0.23 | 0.33 | 0.22 | 0.26 |
| 145 | 26.75 | O 88% | 0.07 | 0.09 | 0.12 | 0.09 |
| 146 | 26.82 | O 88% | 0.04 | 0.09 | 0.12 | 0.09 |
| 147 | 28.41 | O 82% | 0.04 | 0.07 | 0.03 | 0.05 |
| 148 | 28.58 | O 82% | 0.01 | 0.09 | 0.04 | 0.05 |
| 149 | 28.70 | O 82% | 0.07 | 0.04 | 0.07 | 0.06 |
| 150 | 28.94 | O 82% | 0.05 | 0.04 | 0.06 | 0.05 |
| 151 | 30.17 | O 84% | −0.03 | 0.09 | −0.02 | 0.01 |
| 152 | 30.23 | O 84% | −0.05 | 0.06 | −0.01 | 0.00 |
| 153 | 30.35 | O 85% | 0.01 | 0.03 | 0.00 | 0.01 |
| 154 | 30.43 | O 85% | 0.02 | 0.02 | −0.02 | 0.01 |
| 155 | 30.71 | O 91% | 0.00 | 0.06 | −0.05 | 0.01 |
| 156 | 31.03 | O 98% | 0.02 | 0.04 | 0.02 | 0.03 |
| 157 | 32.43 | O 75% | 0.17 | 0.18 | 0.14 | 0.16 |
| 158 | 32.91 | O 76% | 0.19 | 0.16 | 0.17 | 0.17 |
| 159 | 33.10 | O 76% | 0.14 | 0.18 | 0.16 | 0.16 |
| 160 | 33.13 | O 76% | 0.18 | 0.17 | 0.14 | 0.16 |
| 161 | 33.23 | O 75% | 0.16 | 0.17 | 0.16 | 0.17 |
| 162 | 33.58 | O 67% | 0.18 | 0.23 | 0.13 | 0.18 |
| 163 | 33.92 | O 73% | 0.17 | 0.15 | 0.14 | 0.15 |
| 164 | 34.08 | O 73% | 0.15 | 0.16 | 0.12 | 0.14 |
| 165 | 34.11 | O 73% | 0.14 | 0.17 | 0.12 | 0.14 |
| 166 | 34.14 | O 73% | 0.13 | 0.17 | 0.14 | 0.15 |
| 167 | 34.55 | O 70% | 0.14 | 0.18 | 0.13 | 0.15 |
| 168 | 34.65 | O 70% | 0.16 | 0.18 | 0.11 | 0.15 |
| 169 | 37.77 | O 55% | 0.14 | 0.09 | 0.17 | 0.13 |
| 170 | 37.79 | O 54% | 0.16 | 0.09 | 0.20 | 0.15 |
| 171 | 37.95 | O 54% | 0.16 | 0.09 | 0.18 | 0.14 |
| 172 | 38.02 | O 54% | 0.14 | 0.09 | 0.16 | 0.13 |
| 173 | 38.11 | O 54% | 0.17 | 0.13 | 0.16 | 0.15 |
| 174 | 38.35 | O 54% | 0.14 | 0.13 | 0.17 | 0.15 |
| 175 | 38.36 | O 53% | 0.12 | 0.12 | 0.18 | 0.14 |
| 176 | 38.43 | O 54% | 0.13 | 0.11 | 0.18 | 0.14 |
| 177 | 38.54 | O 53% | 0.09 | 0.13 | 0.18 | 0.13 |
| 178 | 38.59 | O 53% | 0.13 | 0.11 | 0.15 | 0.13 |
| 179 | 38.72 | O 53% | 0.11 | 0.12 | 0.20 | 0.14 |
| 180 | 38.91 | O 53% | 0.09 | 0.17 | 0.22 | 0.16 |

Over the whole mesh, with the branches numbered by frequency at each wave vector:

| Branch | Range (THz) | Mean γ | Its standard deviation | Heat capacity at 300 K (k) | Mostly |
| --- | --- | --- | --- | --- | --- |
| 1 | 0.15 to 0.99 | 1.52 | 1.28 | 0.999 | Tl 52% |
| 2 | 0.22 to 1.05 | 1.99 | 0.94 | 0.998 | Tl 64% |
| 3 | 0.47 to 1.08 | 2.22 | 0.66 | 0.998 | Tl 72% |
| 4 | 0.84 to 1.14 | 1.96 | 0.70 | 0.998 | Tl 73% |
| 5 | 1.01 to 1.17 | 1.94 | 0.57 | 0.997 | Tl 72% |
| 6 | 1.04 to 1.22 | 2.03 | 0.46 | 0.997 | Tl 75% |
| 7 | 1.11 to 1.26 | 2.11 | 0.36 | 0.997 | Tl 75% |
| 8 | 1.16 to 1.31 | 1.95 | 0.32 | 0.997 | Tl 72% |
| 9 | 1.22 to 1.35 | 2.11 | 0.36 | 0.997 | Tl 74% |
| 10 | 1.23 to 1.39 | 1.98 | 0.41 | 0.996 | Tl 76% |
| 11 | 1.29 to 1.42 | 1.85 | 0.28 | 0.996 | Tl 71% |
| 12 | 1.36 to 1.47 | 1.84 | 0.25 | 0.996 | Tl 68% |
| 13 | 1.43 to 1.56 | 1.73 | 0.26 | 0.995 | Tl 56% |
| 14 | 1.48 to 1.64 | 1.83 | 0.43 | 0.995 | Tl 37% |
| 15 | 1.56 to 1.70 | 1.95 | 0.39 | 0.994 | Tl 31% |
| 16 | 1.59 to 1.75 | 1.83 | 0.28 | 0.994 | O 29% |
| 17 | 1.66 to 1.82 | 1.73 | 0.23 | 0.994 | O 31% |
| 18 | 1.73 to 1.87 | 1.78 | 0.27 | 0.993 | O 33% |
| 19 | 1.78 to 1.95 | 1.80 | 0.25 | 0.993 | O 34% |
| 20 | 1.81 to 2.00 | 1.87 | 0.31 | 0.992 | O 36% |
| 21 | 1.86 to 2.07 | 1.90 | 0.31 | 0.992 | O 37% |
| 22 | 1.92 to 2.16 | 1.82 | 0.29 | 0.991 | O 37% |
| 23 | 1.98 to 2.20 | 1.86 | 0.21 | 0.991 | O 38% |
| 24 | 2.06 to 2.26 | 1.97 | 0.24 | 0.990 | O 40% |
| 25 | 2.11 to 2.30 | 1.95 | 0.24 | 0.990 | O 39% |
| 26 | 2.17 to 2.35 | 1.93 | 0.21 | 0.989 | O 39% |
| 27 | 2.23 to 2.39 | 1.97 | 0.20 | 0.989 | O 37% |
| 28 | 2.28 to 2.43 | 2.00 | 0.21 | 0.988 | O 35% |
| 29 | 2.33 to 2.51 | 2.07 | 0.21 | 0.988 | Rb 35% |
| 30 | 2.38 to 2.56 | 2.08 | 0.21 | 0.987 | Rb 37% |
| 31 | 2.44 to 2.61 | 2.07 | 0.20 | 0.987 | Rb 39% |
| 32 | 2.48 to 2.65 | 2.03 | 0.20 | 0.986 | Rb 37% |
| 33 | 2.55 to 2.72 | 2.09 | 0.25 | 0.985 | Rb 36% |
| 34 | 2.65 to 2.78 | 2.15 | 0.22 | 0.984 | O 36% |
| 35 | 2.69 to 2.84 | 2.18 | 0.20 | 0.984 | O 36% |
| 36 | 2.74 to 2.91 | 2.18 | 0.22 | 0.983 | O 37% |
| 37 | 2.79 to 2.95 | 2.18 | 0.21 | 0.983 | O 38% |
| 38 | 2.87 to 3.00 | 2.30 | 0.25 | 0.982 | O 37% |
| 39 | 2.94 to 3.05 | 2.41 | 0.23 | 0.981 | O 36% |
| 40 | 3.00 to 3.11 | 2.50 | 0.21 | 0.980 | O 35% |
| 41 | 3.05 to 3.16 | 2.47 | 0.22 | 0.980 | O 35% |
| 42 | 3.10 to 3.21 | 2.46 | 0.18 | 0.979 | O 34% |
| 43 | 3.15 to 3.28 | 2.47 | 0.20 | 0.978 | O 34% |
| 44 | 3.21 to 3.32 | 2.48 | 0.22 | 0.978 | O 34% |
| 45 | 3.26 to 3.36 | 2.48 | 0.17 | 0.977 | O 34% |
| 46 | 3.33 to 3.43 | 2.45 | 0.16 | 0.976 | O 35% |
| 47 | 3.37 to 3.48 | 2.47 | 0.17 | 0.975 | O 35% |
| 48 | 3.44 to 3.53 | 2.45 | 0.22 | 0.974 | K 40% |
| 49 | 3.48 to 3.60 | 2.44 | 0.23 | 0.973 | K 38% |
| 50 | 3.55 to 3.65 | 2.44 | 0.20 | 0.973 | K 44% |
| 51 | 3.61 to 3.74 | 2.31 | 0.19 | 0.972 | K 38% |
| 52 | 3.65 to 3.80 | 2.35 | 0.16 | 0.971 | K 40% |
| 53 | 3.70 to 3.86 | 2.24 | 0.16 | 0.970 | K 38% |
| 54 | 3.75 to 3.93 | 2.26 | 0.13 | 0.969 | K 38% |
| 55 | 3.80 to 3.98 | 2.23 | 0.14 | 0.968 | K 40% |
| 56 | 3.86 to 4.04 | 2.26 | 0.15 | 0.967 | K 43% |
| 57 | 3.94 to 4.16 | 2.22 | 0.11 | 0.966 | K 44% |
| 58 | 4.03 to 4.27 | 2.16 | 0.18 | 0.964 | K 56% |
| 59 | 4.12 to 4.34 | 2.15 | 0.14 | 0.963 | K 55% |
| 60 | 4.25 to 4.46 | 1.86 | 0.11 | 0.961 | K 44% |
| 61 | 4.37 to 4.64 | 1.77 | 0.08 | 0.958 | O 64% |
| 62 | 4.48 to 4.72 | 1.68 | 0.06 | 0.956 | O 71% |
| 63 | 4.59 to 4.81 | 1.62 | 0.07 | 0.954 | O 79% |
| 64 | 4.73 to 4.91 | 1.55 | 0.07 | 0.952 | O 83% |
| 65 | 4.82 to 5.01 | 1.61 | 0.07 | 0.950 | O 81% |
| 66 | 4.96 to 5.12 | 1.63 | 0.05 | 0.948 | O 84% |
| 67 | 5.02 to 5.20 | 1.63 | 0.04 | 0.946 | O 89% |
| 68 | 5.12 to 5.29 | 1.60 | 0.04 | 0.944 | O 89% |
| 69 | 5.29 to 5.41 | 1.58 | 0.03 | 0.941 | O 91% |
| 70 | 5.42 to 5.54 | 1.61 | 0.05 | 0.939 | O 92% |
| 71 | 5.54 to 5.63 | 1.75 | 0.02 | 0.936 | O 95% |
| 72 | 5.67 to 5.83 | 1.69 | 0.02 | 0.933 | O 95% |
| 73 | 6.81 to 6.91 | 0.95 | 0.08 | 0.906 | O 92% |
| 74 | 6.88 to 6.98 | 0.97 | 0.07 | 0.904 | O 92% |
| 75 | 7.05 to 7.94 | 0.56 | 0.17 | 0.891 | O 89% |
| 76 | 7.15 to 7.98 | 0.57 | 0.18 | 0.889 | O 90% |
| 77 | 8.04 to 8.21 | 0.30 | 0.01 | 0.871 | O 98% |
| 78 | 8.07 to 8.25 | 0.31 | 0.02 | 0.869 | O 97% |
| 79 | 8.09 to 8.41 | 0.27 | 0.03 | 0.866 | O 93% |
| 80 | 8.14 to 8.54 | 0.28 | 0.04 | 0.863 | O 93% |
| 81 | 8.36 to 8.83 | 0.20 | 0.03 | 0.856 | O 89% |
| 82 | 8.46 to 8.84 | 0.20 | 0.04 | 0.854 | O 88% |
| 83 | 8.51 to 9.01 | 0.21 | 0.04 | 0.852 | O 88% |
| 84 | 8.61 to 9.09 | 0.23 | 0.04 | 0.849 | O 89% |
| 85 | 9.46 to 9.77 | 0.26 | 0.01 | 0.825 | O 87% |
| 86 | 9.51 to 9.82 | 0.27 | 0.01 | 0.822 | O 87% |
| 87 | 9.59 to 9.93 | 0.27 | 0.01 | 0.820 | O 87% |
| 88 | 9.68 to 10.07 | 0.29 | 0.01 | 0.817 | O 87% |
| 89 | 9.84 to 10.22 | 0.29 | 0.03 | 0.813 | O 86% |
| 90 | 9.91 to 10.28 | 0.31 | 0.05 | 0.810 | O 87% |
| 91 | 10.08 to 10.32 | 0.39 | 0.04 | 0.805 | O 88% |
| 92 | 10.16 to 10.35 | 0.40 | 0.05 | 0.803 | O 88% |
| 93 | 10.34 to 10.60 | 0.40 | 0.02 | 0.796 | O 87% |
| 94 | 10.43 to 10.73 | 0.42 | 0.04 | 0.792 | O 86% |
| 95 | 10.47 to 10.90 | 0.36 | 0.07 | 0.786 | O 82% |
| 96 | 10.48 to 11.02 | 0.37 | 0.08 | 0.782 | O 82% |
| 97 | 10.99 to 11.68 | 0.25 | 0.04 | 0.766 | O 84% |
| 98 | 11.08 to 11.71 | 0.27 | 0.05 | 0.764 | O 84% |
| 99 | 11.17 to 11.83 | 0.26 | 0.05 | 0.761 | O 83% |
| 100 | 11.23 to 11.88 | 0.28 | 0.06 | 0.758 | O 82% |
| 101 | 11.90 to 12.31 | 0.20 | 0.02 | 0.739 | O 76% |
| 102 | 11.92 to 12.35 | 0.21 | 0.02 | 0.738 | O 76% |
| 103 | 12.29 to 12.66 | 0.19 | 0.02 | 0.724 | O 75% |
| 104 | 12.32 to 12.67 | 0.20 | 0.01 | 0.723 | O 75% |
| 105 | 12.67 to 13.01 | 0.20 | 0.03 | 0.713 | O 84% |
| 106 | 12.71 to 13.12 | 0.22 | 0.03 | 0.710 | O 85% |
| 107 | 13.14 to 13.40 | 0.24 | 0.01 | 0.698 | O 94% |
| 108 | 13.29 to 13.48 | 0.26 | 0.01 | 0.692 | O 96% |
| 109 | 14.37 to 14.75 | 0.01 | 0.03 | 0.649 | O 58% |
| 110 | 14.41 to 14.82 | 0.02 | 0.03 | 0.646 | O 58% |
| 111 | 14.53 to 14.98 | 0.00 | 0.04 | 0.642 | O 61% |
| 112 | 14.57 to 15.02 | −0.02 | 0.04 | 0.639 | O 64% |
| 113 | 14.66 to 15.07 | −0.01 | 0.04 | 0.637 | O 63% |
| 114 | 14.75 to 15.12 | −0.01 | 0.03 | 0.633 | O 63% |
| 115 | 14.95 to 15.32 | 0.01 | 0.02 | 0.628 | O 61% |
| 116 | 15.10 to 15.43 | 0.02 | 0.03 | 0.623 | O 62% |
| 117 | 15.19 to 15.61 | 0.02 | 0.04 | 0.617 | O 63% |
| 118 | 15.39 to 16.04 | 0.03 | 0.04 | 0.610 | O 62% |
| 119 | 15.65 to 16.45 | 0.07 | 0.11 | 0.591 | O 74% |
| 120 | 15.68 to 16.50 | 0.10 | 0.11 | 0.585 | O 75% |
| 121 | 16.47 to 16.84 | 0.21 | 0.07 | 0.574 | O 84% |
| 122 | 16.56 to 17.04 | 0.17 | 0.11 | 0.569 | O 82% |
| 123 | 16.85 to 17.22 | 0.19 | 0.11 | 0.557 | O 81% |
| 124 | 16.87 to 17.29 | 0.21 | 0.10 | 0.555 | O 83% |
| 125 | 17.27 to 17.78 | 0.10 | 0.07 | 0.541 | O 74% |
| 126 | 17.32 to 17.86 | 0.12 | 0.08 | 0.538 | O 76% |
| 127 | 17.45 to 17.90 | 0.21 | 0.04 | 0.534 | O 82% |
| 128 | 17.49 to 17.92 | 0.22 | 0.03 | 0.533 | O 83% |
| 129 | 17.92 to 18.11 | 0.14 | 0.02 | 0.522 | O 77% |
| 130 | 17.96 to 18.16 | 0.16 | 0.02 | 0.520 | O 78% |
| 131 | 17.99 to 18.22 | 0.16 | 0.01 | 0.519 | O 78% |
| 132 | 18.02 to 18.26 | 0.16 | 0.01 | 0.517 | O 77% |
| 133 | 19.62 to 19.92 | 0.30 | 0.01 | 0.462 | O 61% |
| 134 | 19.68 to 19.98 | 0.31 | 0.01 | 0.460 | O 61% |
| 135 | 19.97 to 20.81 | 0.27 | 0.02 | 0.442 | O 56% |
| 136 | 20.04 to 20.90 | 0.27 | 0.01 | 0.439 | O 56% |
| 137 | 20.91 to 21.98 | 0.24 | 0.01 | 0.407 | O 50% |
| 138 | 20.94 to 22.09 | 0.24 | 0.01 | 0.405 | O 51% |
| 139 | 22.10 to 23.10 | 0.23 | 0.00 | 0.371 | P 54% |
| 140 | 22.11 to 23.14 | 0.23 | 0.00 | 0.370 | P 54% |
| 141 | 23.20 to 23.99 | 0.24 | 0.00 | 0.342 | P 58% |
| 142 | 23.32 to 24.06 | 0.25 | 0.00 | 0.340 | P 57% |
| 143 | 24.02 to 24.42 | 0.25 | 0.00 | 0.325 | P 60% |
| 144 | 24.09 to 24.66 | 0.26 | 0.01 | 0.321 | P 59% |
| 145 | 26.74 to 27.54 | 0.09 | 0.01 | 0.255 | O 87% |
| 146 | 26.81 to 27.88 | 0.08 | 0.01 | 0.250 | O 87% |
| 147 | 27.52 to 28.62 | 0.06 | 0.01 | 0.231 | O 84% |
| 148 | 27.70 to 29.20 | 0.06 | 0.01 | 0.224 | O 83% |
| 149 | 28.68 to 29.38 | 0.03 | 0.01 | 0.211 | O 82% |
| 150 | 28.83 to 29.62 | 0.04 | 0.01 | 0.207 | O 81% |
| 151 | 29.59 to 30.18 | 0.02 | 0.01 | 0.195 | O 83% |
| 152 | 29.75 to 30.29 | 0.02 | 0.01 | 0.192 | O 83% |
| 153 | 30.29 to 30.70 | 0.00 | 0.00 | 0.184 | O 87% |
| 154 | 30.42 to 30.85 | 0.01 | 0.00 | 0.181 | O 89% |
| 155 | 30.71 to 31.02 | 0.01 | 0.01 | 0.178 | O 93% |
| 156 | 30.94 to 31.11 | 0.02 | 0.01 | 0.175 | O 96% |
| 157 | 32.45 to 32.90 | 0.16 | 0.01 | 0.148 | O 74% |
| 158 | 32.68 to 33.19 | 0.17 | 0.01 | 0.145 | O 74% |
| 159 | 33.02 to 33.36 | 0.16 | 0.00 | 0.142 | O 73% |
| 160 | 33.09 to 33.45 | 0.16 | 0.00 | 0.140 | O 74% |
| 161 | 33.15 to 33.51 | 0.16 | 0.01 | 0.139 | O 74% |
| 162 | 33.23 to 33.92 | 0.16 | 0.01 | 0.136 | O 71% |
| 163 | 33.55 to 34.08 | 0.15 | 0.00 | 0.133 | O 73% |
| 164 | 33.59 to 34.18 | 0.15 | 0.00 | 0.132 | O 73% |
| 165 | 34.10 to 34.42 | 0.14 | 0.00 | 0.126 | O 72% |
| 166 | 34.12 to 34.48 | 0.15 | 0.00 | 0.125 | O 72% |
| 167 | 34.46 to 34.64 | 0.15 | 0.00 | 0.122 | O 70% |
| 168 | 34.54 to 34.80 | 0.15 | 0.00 | 0.121 | O 70% |
| 169 | 37.65 to 37.80 | 0.14 | 0.00 | 0.088 | O 54% |
| 170 | 37.79 to 37.93 | 0.14 | 0.00 | 0.086 | O 54% |
| 171 | 37.90 to 38.03 | 0.14 | 0.00 | 0.085 | O 54% |
| 172 | 37.96 to 38.14 | 0.14 | 0.01 | 0.085 | O 54% |
| 173 | 38.09 to 38.19 | 0.14 | 0.00 | 0.084 | O 54% |
| 174 | 38.17 to 38.33 | 0.14 | 0.00 | 0.083 | O 54% |
| 175 | 38.25 to 38.44 | 0.15 | 0.01 | 0.082 | O 53% |
| 176 | 38.32 to 38.59 | 0.15 | 0.01 | 0.081 | O 53% |
| 177 | 38.42 to 38.84 | 0.14 | 0.00 | 0.080 | O 53% |
| 178 | 38.52 to 39.07 | 0.15 | 0.00 | 0.078 | O 53% |
| 179 | 38.71 to 39.39 | 0.14 | 0.01 | 0.076 | O 53% |
| 180 | 38.95 to 40.12 | 0.14 | 0.01 | 0.072 | O 53% |

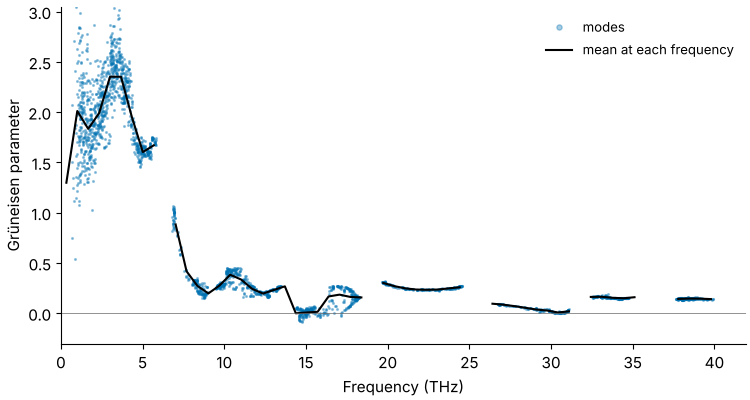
The volume Grüneisen parameters of 2,500 modes of ordering F1-1250 picked at random from the mesh, of which 7 lie outside the plot. A positive one softens as the crystal swells. Modes with a negative one hold 2.5% of the heat capacity at 300 K.

#### Expansion to first order

Warming at a fixed cell builds up a thermal pressure, positive in compression, whose slope with temperature is Σ c·γᵢ/V over the modes, where c is a mode's heat capacity. Letting the cell yield turns that into α = S·Σ c·γ/V. At 300 K, Cv = 2.0516 k per atom and V = 15.628 Å³ per atom, so Cv/V = 1.8125 MPa/K.

| Direction | γ, weighted by heat capacity | Thermal pressure's slope (MPa/K) | α (10⁻⁶/K) |
| --- | --- | --- | --- |
| xx | 1.280 | 2.321 | 30.06 |
| yy | 1.295 | 2.347 | 22.67 |
| zz | 1.218 | 2.208 | 19.76 |
| yz | −0.010 | −0.019 | −9.34 |
| xz | −0.018 | −0.033 | −20.04 |
| xy | −0.058 | −0.105 | 6.95 |

The first three add up to a volume coefficient of 72.5×10⁻⁶/K, and the shears are engineering strains. The tensor's principal values are 13.1, 21.3, 38.1×10⁻⁶/K. Zero-point motion alone swells the static cell by 0.84% in volume. The heat capacity at constant pressure adds T·V·α·C·α, which is 0.0566 k per atom at 300 K.

| T (K) | γ = αBV/Cv | α along a (10⁻⁶/K) | along b | along c | α volume | Volume over the static one (%) | Cp (J/(K mol of atoms)) |
| --- | --- | --- | --- | --- | --- | --- | --- |
| 30 | 2.032 | 11.25 | 5.59 | 4.01 | 21.04 | 0.857 | 3.077 |
| 40 | 2.053 | 15.42 | 8.45 | 6.49 | 30.77 | 0.883 | 4.458 |
| 50 | 2.049 | 18.58 | 10.90 | 8.63 | 38.72 | 0.918 | 5.631 |
| 75 | 1.970 | 23.35 | 15.19 | 12.16 | 51.75 | 1.033 | 7.856 |
| 100 | 1.852 | 25.79 | 17.70 | 14.06 | 58.87 | 1.172 | 9.538 |
| 125 | 1.733 | 27.19 | 19.26 | 15.16 | 63.13 | 1.325 | 10.959 |
| 150 | 1.628 | 28.08 | 20.33 | 15.85 | 65.90 | 1.486 | 12.210 |
| 200 | 1.463 | 29.12 | 21.68 | 16.66 | 69.25 | 1.825 | 14.329 |
| 250 | 1.347 | 29.71 | 22.50 | 17.11 | 71.20 | 2.177 | 16.069 |
| 300 | 1.261 | 30.08 | 23.07 | 17.41 | 72.48 | 2.536 | 17.528 |
| 350 | 1.197 | 30.34 | 23.48 | 17.63 | 73.39 | 2.901 | 18.763 |
| 400 | 1.148 | 30.54 | 23.78 | 17.80 | 74.08 | 3.270 | 19.809 |
| 450 | 1.110 | 30.68 | 24.02 | 17.94 | 74.60 | 3.641 | 20.697 |
| 500 | 1.080 | 30.80 | 24.20 | 18.05 | 75.02 | 4.015 | 21.452 |
| 600 | 1.038 | 30.97 | 24.46 | 18.23 | 75.62 | 4.769 | 22.653 |
| 700 | 1.010 | 31.08 | 24.64 | 18.34 | 76.03 | 5.527 | 23.556 |

Under 30 K the mesh is too coarse for the few modes that count. By 800 K the strain from warming has passed 1.7% in the mean or 3% in one direction, and a theory of first order gives no value.

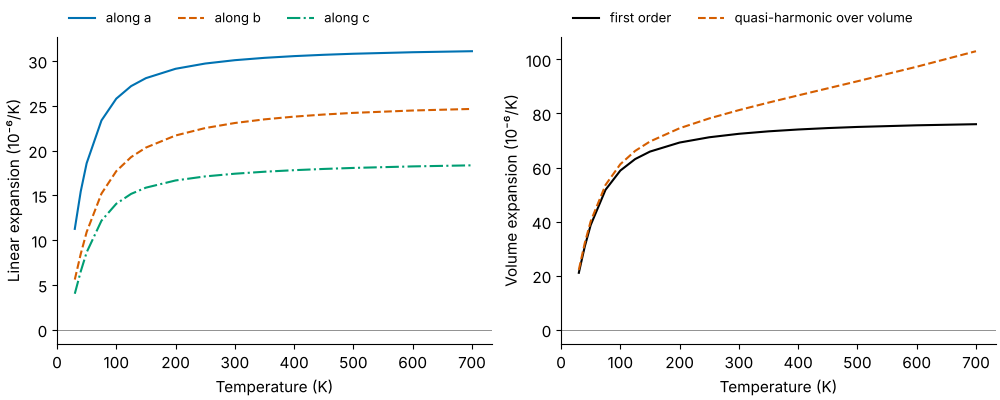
The coefficients of thermal expansion of ordering F1-1250, along the conventional cell's axes to first order (left) and of its volume (right). The first-order curves end before the strain from warming passes 1.7% in the mean or 3% in one direction. The quasi-harmonic curve ends where its least free energy leaves the volumes in the fit, or at 1,000 K.

#### The quasi-harmonic approximation over volume

At each of these volumes the cell's shape and the atoms were relaxed in the static potential, and the phonons were calculated again. Energies are in meV per atom, the static one being measured from the static minimum.

| Change (%) | Volume (Å³/atom) | Static energy | Static pressure (GPa) | Lowest mode (THz) | Mean (THz) | Phonons' free energy at 0 K | 300 K | 600 K | 900 K | In the fit |
| --- | --- | --- | --- | --- | --- | --- | --- | --- | --- | --- |
| −3.5 | 15.081 | 2.03 | 1.234 | 0.17 | 13.768 | 85.41 | 48.44 | −44.34 | −171.46 | yes |
| −2.0 | 15.315 | 0.64 | 0.673 | 0.16 | 13.703 | 85.01 | 47.31 | −46.45 | −174.57 | yes |
| −1.0 | 15.471 | 0.16 | 0.326 | 0.16 | 13.659 | 84.74 | 46.52 | −47.93 | −176.75 | yes |
| 0.0 | 15.628 | 0.00 | 0.000 | 0.13 | 13.617 | 84.48 | 45.75 | −49.39 | −178.91 | yes |
| 1.0 | 15.784 | 0.15 | −0.305 | 0.16 | 13.576 | 84.22 | 44.96 | −50.88 | −181.11 | yes |
| 2.0 | 15.940 | 0.59 | −0.590 | 0.13 | 13.537 | 83.98 | 44.19 | −52.32 | −183.25 | yes |
| 3.5 | 16.175 | 1.75 | −0.986 | 0.14 | 13.482 | 83.64 | 43.11 | −54.36 | −186.27 | yes |
| 5.0 | 16.409 | 3.45 | −1.342 | 0.09 | 13.429 | 83.31 | 41.98 | −56.50 | −189.43 | yes |
| 7.0 | 16.722 | 6.49 | −1.755 | 0.08 | 13.362 | 82.89 | 40.48 | −59.36 | −193.66 | yes |
| 9.5 | 17.112 | 11.28 | −2.152 | 0.16i | 13.289 | 82.44 | 38.60 | −62.96 | −199.01 | no |

Modes that are imaginary or under 0.1 THz are left out of the sums, and take their entropy with them. So the fit uses the longest run of volumes round the static one in which a real lowest mode keeps a third of its frequency, the share that is left out changes by under 0.05%, the cell relaxed, and the results lie on smooth curves.

The static energy is fitted by a third-order Birch–Murnaghan curve, which gives the calculated pressures within 0.01 GPa, and the phonons' free energy by a parabola, which misses it at 300 K by at most 0.030 meV per atom. Their sum F is least at the equilibrium volume. There B = V·∂²F/∂V², α = (∂s/∂V)/B with s the entropy, and Cp = Cv + T·V·B·α².

| T (K) | Volume (Å³/atom) | B (GPa) | α volume (10⁻⁶/K) | The same to first order | Cp (J/(K mol of atoms)) |
| --- | --- | --- | --- | --- | --- |
| 0 | 15.7571 | 30.9 | 0.0 | 0.0 | 0.000 |
| 50 | 15.7706 | 30.6 | 40.1 | 38.7 | 5.727 |
| 75 | 15.7895 | 30.3 | 53.6 | 51.8 | 7.942 |
| 100 | 15.8120 | 30.0 | 61.2 | 58.9 | 9.614 |
| 125 | 15.8375 | 29.7 | 66.2 | 63.1 | 11.030 |
| 150 | 15.8641 | 29.4 | 69.6 | 65.9 | 12.279 |
| 200 | 15.9216 | 28.8 | 74.5 | 69.2 | 14.402 |
| 250 | 15.9827 | 28.2 | 78.2 | 71.2 | 16.154 |
| 300 | 16.0467 | 27.5 | 81.2 | 72.5 | 17.633 |
| 350 | 16.1131 | 26.9 | 84.0 | 73.4 | 18.892 |
| 400 | 16.1821 | 26.3 | 86.7 | 74.1 | 19.969 |
| 450 | 16.2534 | 25.6 | 89.3 | 74.6 | 20.894 |
| 500 | 16.3273 | 25.0 | 91.9 | 75.0 | 21.693 |
| 600 | 16.4824 | 23.7 | 97.3 | 75.6 | 23.005 |
| 700 | 16.6481 | 22.4 | 103.0 | 76.0 | 24.054 |

By 800 K the least free energy has left the volumes in the fit, and no value is given.

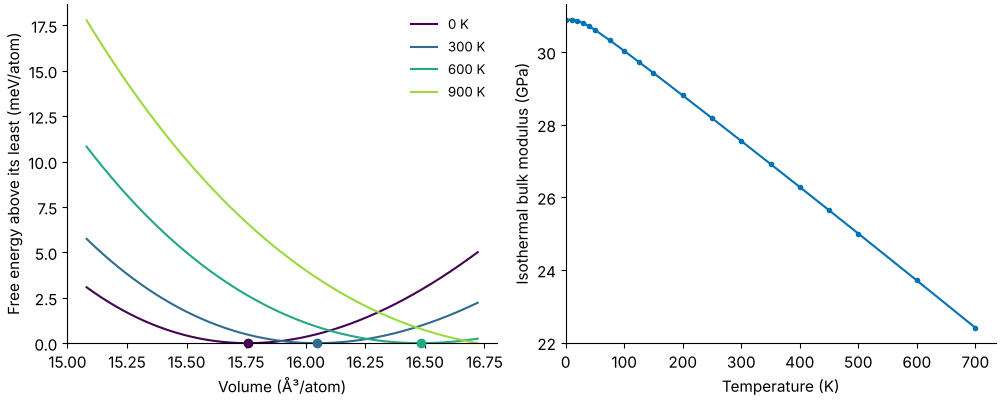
The fitted quasi-harmonic free energy of ordering F1-1250 against volume, each curve measured from its own lowest value, with a dot on each minimum that lies inside the range (left). The bulk modulus is the curvature at the minimum (right).

#### Error bars

The first-order calculation was repeated with a supercell of 1080 atoms, a mesh of 6×4×4 and strains of ±1.0%. Its lowest mode is 0.50i THz. At 300 K the two runs give the following.

| Run | α along a (10⁻⁶/K) | along b | along c | α volume | γ = αBV/Cv | Static B (GPa) | Cp (J/(K mol of atoms)) | Entropy (J/(K mol of atoms)) |
| --- | --- | --- | --- | --- | --- | --- | --- | --- |
| Main | 30.08 | 23.07 | 17.41 | 72.48 | 1.26 | 31.54 | 17.53 | 23.33 |
| Repeated | 28.59 | 24.76 | 18.16 | 73.45 | 1.28 | 31.57 | 17.53 | 23.32 |

The fit over volume was repeated without an outer volume.

| Fit | B (GPa) | α volume (10⁻⁶/K) |
| --- | --- | --- |
| All volumes | 27.55 | 81.24 |
| Without the smallest | 27.73 | 80.80 |
| Without the largest | 27.82 | 80.03 |

The potential was tested against r²SCAN+rVV10 in a cell of 60 atoms of ordering F1-1250, at rest and with every atom moved at random by about 0.06 Å along each axis, one way and then the opposite way. The part of the forces that changes sign is harmonic, and the part that keeps its sign is anharmonic.

| Part | DFT's rms force (eV/Å) | The potential's over DFT's, by least squares | Rms miss |
| --- | --- | --- | --- |
| Harmonic | 3.1552 | 1.01 | 1% |
| Anharmonic | 1.1938 | 1.00 | 1% |

Scaling each set of constants to match DFT gives a further row. The expansion goes as the cubic constants over the square of the harmonic ones, γ as their plain ratio, B as the harmonic ones, and the entropy as −1.5R times their logarithm.

| Value | Source | Arithmetic | Change |
| --- | --- | --- | --- |
| Volume expansion, first order (10⁻⁶/K) | supercell, mesh and strain | 73.45 − 72.48 | 0.97 |
| Volume expansion, first order (10⁻⁶/K) | the two theories | 81.24 − 72.48 | 8.76 |
| Volume expansion, first order (10⁻⁶/K) | the overall force ratio to DFT | 72.48 × (1.01²/1.00 − 1) | 1.46 |
| Volume expansion, quasi-harmonic over volume (10⁻⁶/K) | the two theories | 72.48 − 81.24 | −8.76 |
| Volume expansion, quasi-harmonic over volume (10⁻⁶/K) | the fit's range | 80.03 − 81.24 | −1.21 |
| Volume expansion, quasi-harmonic over volume (10⁻⁶/K) | the overall force ratio to DFT | 81.24 × (1.01²/1.00 − 1) | 1.63 |
| Grüneisen parameter, αBV/Cv | supercell, mesh and strain | 1.28 − 1.26 | 0.02 |
| Grüneisen parameter, αBV/Cv | the two theories | 8.76 × 0.0174, which is BV/Cv in 10⁶ K | 0.15 |
| Grüneisen parameter, αBV/Cv | the overall force ratio to DFT | 1.26 × (1.01/1.00 − 1) | 0.01 |
| Cp (J/(K mol of atoms)) | supercell, mesh and strain | 17.53 − 17.53 | 0.00 |
| Cp (J/(K mol of atoms)) | the expansion's bar | 2 × 8.93/72.48 × 0.47, which is Cp − Cv | 0.12 |
| Vibrational entropy (J/(K mol of atoms)) | supercell, mesh and strain | 23.32 − 23.33 | −0.01 |
| Vibrational entropy (J/(K mol of atoms)) | the overall force ratio to DFT | 1.5R × ln 1.01 | 0.12 |
| Static bulk modulus (GPa) | supercell, mesh and strain | 31.57 − 31.54 | 0.03 |
| Static bulk modulus (GPa) | the overall force ratio to DFT | 31.54 × (1/1.01 − 1) | −0.31 |
| Bulk modulus, quasi-harmonic over volume (GPa) | the fit's range | 27.82 − 27.55 | 0.27 |
| Bulk modulus, quasi-harmonic over volume (GPa) | the overall force ratio to DFT | 27.55 × (1/1.01 − 1) | −0.27 |

A value's bar is the root of the sum of the squares of its changes, and at least one in the last place that is printed.

### Ordering F1-287

The ordering (P1, 60 atoms) was taken from DFT and relaxed again in the learned potential, since phonons need a structure at rest in the forces that are used. Its volume went from 15.487 to 15.623 Å³ per atom, a change of 0.9%, and the furthest that an atom moved within the cell was 0.035 Å. The conventional cell is then a = 7.582, b = 10.453 and c = 11.927 Å, with α = 85.8°, β = 84.6° and γ = 86.7°.

The force constants come from moving each of the 60 atoms of the primitive cell by ±0.02 Å along three axes, in a supercell of 2940 atoms whose shortest repeat is 38.0 Å. On a mesh of 8×6×6 wave vectors, which avoids Γ, the frequencies reach 40.00 THz and average 13.62 THz. The lowest is 0.04 THz, so none on this mesh is imaginary.

The softest interpolated modes were calculated again in supercells that hold their wave vectors, which are given in the conventional cell's reciprocal axes.

| q | Atoms in the supercell | Lowest mode as interpolated (THz) | Calculated directly (THz) |
| --- | --- | --- | --- |
| (−1/15, −1/15, 1/15) | 900 | 0.09i | 0.17 |

The mesh's modes are spread as follows, per atom of the crystal. Each mode is divided among the elements by their shares of its kinetic energy.

| Frequency (THz) | All | Tl | K | Rb | P | O |
| --- | --- | --- | --- | --- | --- | --- |
| 0.00 to 1.33 | 0.1593 | 0.1121 | 0.0040 | 0.0116 | 0.0109 | 0.0207 |
| 1.33 to 2.67 | 0.3772 | 0.0797 | 0.0299 | 0.0993 | 0.0503 | 0.1181 |
| 2.67 to 4.00 | 0.3926 | 0.0072 | 0.1123 | 0.0826 | 0.0526 | 0.1377 |
| 4.00 to 5.33 | 0.2100 | 0.0007 | 0.0520 | 0.0051 | 0.0165 | 0.1357 |
| 5.33 to 6.67 | 0.0610 | 0.0000 | 0.0005 | 0.0006 | 0.0033 | 0.0566 |
| 6.67 to 8.00 | 0.0667 | 0.0001 | 0.0005 | 0.0003 | 0.0053 | 0.0604 |
| 8.00 to 9.33 | 0.1333 | 0.0000 | 0.0002 | 0.0001 | 0.0104 | 0.1226 |
| 9.33 to 10.67 | 0.1686 | 0.0000 | 0.0002 | 0.0001 | 0.0220 | 0.1463 |
| 10.67 to 12.00 | 0.1054 | 0.0000 | 0.0001 | 0.0000 | 0.0181 | 0.0872 |
| 12.00 to 13.33 | 0.1111 | 0.0000 | 0.0001 | 0.0000 | 0.0208 | 0.0902 |
| 13.33 to 14.67 | 0.0472 | 0.0000 | 0.0000 | 0.0000 | 0.0140 | 0.0332 |
| 14.67 to 16.00 | 0.1421 | 0.0000 | 0.0001 | 0.0001 | 0.0529 | 0.0890 |
| 16.00 to 17.33 | 0.0964 | 0.0000 | 0.0000 | 0.0000 | 0.0184 | 0.0780 |
| 17.33 to 18.67 | 0.1291 | 0.0000 | 0.0000 | 0.0000 | 0.0283 | 0.1007 |
| 18.67 to 20.00 | 0.0340 | 0.0000 | 0.0000 | 0.0000 | 0.0133 | 0.0207 |
| 20.00 to 21.33 | 0.0458 | 0.0000 | 0.0000 | 0.0000 | 0.0207 | 0.0251 |
| 21.33 to 22.67 | 0.0370 | 0.0000 | 0.0000 | 0.0000 | 0.0191 | 0.0179 |
| 22.67 to 24.00 | 0.0486 | 0.0000 | 0.0000 | 0.0000 | 0.0274 | 0.0212 |
| 24.00 to 25.33 | 0.0345 | 0.0000 | 0.0000 | 0.0000 | 0.0203 | 0.0141 |
| 26.67 to 28.00 | 0.0425 | 0.0000 | 0.0000 | 0.0000 | 0.0058 | 0.0367 |
| 28.00 to 29.33 | 0.0507 | 0.0000 | 0.0000 | 0.0000 | 0.0091 | 0.0416 |
| 29.33 to 30.67 | 0.0656 | 0.0000 | 0.0000 | 0.0000 | 0.0104 | 0.0553 |
| 30.67 to 32.00 | 0.0412 | 0.0000 | 0.0000 | 0.0000 | 0.0025 | 0.0387 |
| 32.00 to 33.33 | 0.0718 | 0.0000 | 0.0000 | 0.0000 | 0.0187 | 0.0531 |
| 33.33 to 34.67 | 0.1197 | 0.0000 | 0.0000 | 0.0000 | 0.0336 | 0.0860 |
| 34.67 to 36.00 | 0.0086 | 0.0000 | 0.0000 | 0.0000 | 0.0026 | 0.0060 |
| 37.33 to 38.67 | 0.1536 | 0.0000 | 0.0000 | 0.0000 | 0.0711 | 0.0825 |
| 38.67 to 40.00 | 0.0464 | 0.0000 | 0.0000 | 0.0000 | 0.0218 | 0.0246 |

#### Heat capacity and entropy

With x = hν/kT, a mode adds k·x²eˣ/(eˣ − 1)² to the heat capacity, k[x/(eˣ − 1) − ln(1 − e⁻ˣ)] to the entropy, and hν/2 + kT ln(1 − e⁻ˣ) to the free energy. These are averaged over the mesh, and given per atom. The mean square frequency is 325.37 THz², which corresponds to a Debye temperature of (h/k)·√(5⟨ν²⟩/3) = 1118 K.

| T (K) | Free energy (meV) | Energy (meV) | Entropy (k) | Cv (k) | Cv (J/(g K)) |
| --- | --- | --- | --- | --- | --- |
| 0 | 84.49 | 84.49 | 0.0000 | 0.0000 | 0.0000 |
| 30 | 84.35 | 84.83 | 0.1851 | 0.3671 | 0.0809 |
| 40 | 84.13 | 85.22 | 0.3139 | 0.5328 | 0.1174 |
| 50 | 83.81 | 85.74 | 0.4484 | 0.6730 | 0.1483 |
| 75 | 82.48 | 87.49 | 0.7744 | 0.9366 | 0.2064 |
| 100 | 80.49 | 89.73 | 1.0719 | 1.1340 | 0.2499 |
| 125 | 77.88 | 92.35 | 1.3432 | 1.2997 | 0.2865 |
| 150 | 74.72 | 95.31 | 1.5932 | 1.4447 | 0.3184 |
| 200 | 66.86 | 102.08 | 2.0435 | 1.6886 | 0.3722 |
| 250 | 57.18 | 109.80 | 2.4424 | 1.8869 | 0.4159 |
| 300 | 45.87 | 118.29 | 2.8014 | 2.0513 | 0.4521 |
| 350 | 33.09 | 127.44 | 3.1282 | 2.1886 | 0.4824 |
| 400 | 18.95 | 137.12 | 3.4282 | 2.3033 | 0.5077 |
| 450 | 3.58 | 147.26 | 3.7051 | 2.3989 | 0.5287 |
| 500 | −12.95 | 157.77 | 3.9621 | 2.4786 | 0.5463 |
| 600 | −49.13 | 179.69 | 4.4255 | 2.6009 | 0.5732 |
| 700 | −89.06 | 202.49 | 4.8333 | 2.6874 | 0.5923 |
| 800 | −132.30 | 225.93 | 5.1965 | 2.7499 | 0.6061 |
| 900 | −178.51 | 249.84 | 5.5231 | 2.7961 | 0.6163 |
| 1000 | −227.41 | 274.09 | 5.8196 | 2.8309 | 0.6239 |

#### Stiffness

The cell was strained by ±0.6% in each of the six Voigt directions, with shears as engineering strains, and its atoms were relaxed each time. x, y and z are the Cartesian axes in which the conventional cell's unit vectors are a = (1.000, −0.002, −0.001), b = (0.059, 0.998, 0.001), c = (0.095, 0.066, 0.993). Stresses are in GPa, and positive in tension.

| Strain | xx | yy | zz | yz | xz | xy | Energy (meV/atom) | Largest shift (Å) |
| --- | --- | --- | --- | --- | --- | --- | --- | --- |
| +xx | 0.280 | 0.134 | 0.145 | −0.040 | 0.048 | −0.029 | 0.086 | 0.020 |
| −xx | −0.300 | −0.137 | −0.153 | 0.044 | −0.054 | 0.032 | 0.090 | 0.020 |
| +yy | 0.133 | 0.343 | 0.137 | 0.058 | −0.006 | −0.047 | 0.105 | 0.022 |
| −yy | −0.138 | −0.361 | −0.146 | −0.066 | 0.008 | 0.044 | 0.108 | 0.021 |
| +zz | 0.144 | 0.137 | 0.298 | 0.008 | 0.019 | 0.009 | 0.091 | 0.015 |
| −zz | −0.153 | −0.145 | −0.308 | −0.009 | −0.020 | −0.009 | 0.093 | 0.016 |
| +yz | −0.043 | 0.060 | 0.006 | 0.115 | −0.024 | 0.014 | 0.037 | 0.014 |
| −yz | 0.040 | −0.064 | −0.011 | −0.116 | 0.024 | −0.014 | 0.037 | 0.014 |
| +xz | 0.049 | −0.007 | 0.018 | −0.024 | 0.098 | −0.025 | 0.029 | 0.013 |
| −xz | −0.053 | 0.006 | −0.021 | 0.024 | −0.098 | 0.025 | 0.032 | 0.013 |
| +xy | −0.030 | −0.046 | 0.009 | 0.014 | −0.025 | 0.108 | 0.032 | 0.012 |
| −xy | 0.030 | 0.045 | −0.009 | −0.014 | 0.025 | −0.108 | 0.035 | 0.012 |

Each column of the stiffness is the difference between two such stresses over 0.012. So C₁₁ = (0.280 − (−0.300))/0.012 = 48.3 GPa. Making the matrix symmetric and giving it the relaxed structure's symmetry changes no entry by more than 0.1 GPa.

| C (GPa) | xx | yy | zz | yz | xz | xy |
| --- | --- | --- | --- | --- | --- | --- |
| xx | 48.3 | 22.6 | 24.8 | −7.0 | 8.5 | −5.0 |
| yy | 22.6 | 58.7 | 23.5 | 10.3 | −1.1 | −7.6 |
| zz | 24.8 | 23.5 | 50.5 | 1.4 | 3.3 | 1.5 |
| yz | −7.0 | 10.3 | 1.4 | 19.3 | −4.1 | 2.4 |
| xz | 8.5 | −1.1 | 3.3 | −4.1 | 16.3 | −4.1 |
| xy | −5.0 | −7.6 | 1.5 | 2.4 | −4.1 | 18.0 |

Its least eigenvalue is 9.4 GPa, so it resists every strain. Its inverse is the compliance S, and one over the sum of S's upper left nine entries is the static bulk modulus under even pressure, 31.5 GPa.

#### Grüneisen parameters

The force constants were calculated again in each of the twelve strained cells. A mode with eigenvector e and angular frequency ω then has γᵢ = −⟨e|∂D/∂εᵢ|e⟩/(2ω²) = −∂ln ω/∂εᵢ, where D is the dynamical matrix, and its volume parameter is the mean of γ along x, y and z. The optical modes at Γ are these. Modes within 0.005 THz share their mean. No separate long-range electric term is added to the phonons, so the splitting of longitudinal from transverse optical modes is missing at Γ and rough near it.

| Mode | THz | Mostly | γ xx | γ yy | γ zz | γ volume |
| --- | --- | --- | --- | --- | --- | --- |
| 4 | 0.97 | Tl 74% | −0.03 | 0.99 | 0.99 | 0.65 |
| 5 | 1.03 | Tl 58% | −0.18 | 0.25 | 0.10 | 0.06 |
| 6 | 1.10 | Tl 85% | 3.90 | 2.61 | 4.41 | 3.64 |
| 7 | 1.17 | Tl 77% | 2.10 | 1.85 | 2.04 | 1.99 |
| 8 | 1.22 | Tl 64% | 1.69 | 0.96 | 1.07 | 1.24 |
| 9 | 1.24 | Tl 84% | 1.04 | 3.77 | 2.29 | 2.37 |
| 10 | 1.30 | Tl 67% | 1.09 | 0.90 | 1.76 | 1.25 |
| 11 | 1.32 | Tl 49% | 1.06 | 2.36 | 1.22 | 1.55 |
| 12 | 1.43 | Tl 61% | 1.38 | 1.75 | 1.87 | 1.67 |
| 13 | 1.47 | Tl 54% | 1.65 | 1.27 | 1.79 | 1.57 |
| 14 | 1.52 | Tl 58% | 2.00 | 2.48 | 2.93 | 2.47 |
| 15 | 1.57 | Tl 79% | 2.00 | 1.14 | 2.10 | 1.75 |
| 16 | 1.63 | Tl 35% | 1.12 | 1.99 | 2.07 | 1.73 |
| 17 | 1.69 | Tl 33% | 1.92 | 2.33 | 2.65 | 2.30 |
| 18 | 1.74 | Tl 48% | 1.20 | 1.69 | 1.09 | 1.33 |
| 19 | 1.86 | O 35% | 1.87 | 1.57 | 1.59 | 1.68 |
| 20 | 1.90 | O 43% | 2.25 | 0.55 | 1.18 | 1.33 |
| 21 | 1.97 | Tl 27% | 2.29 | 2.10 | 3.05 | 2.48 |
| 22 | 2.03 | O 43% | 1.48 | 1.81 | 1.44 | 1.58 |
| 23 | 2.07 | O 38% | 1.41 | 2.93 | 2.42 | 2.25 |
| 24 | 2.13 | O 42% | 2.88 | 2.05 | 1.97 | 2.30 |
| 25 | 2.16 | Rb 47% | 1.16 | 2.64 | 1.23 | 1.68 |
| 26 | 2.24 | Rb 43% | 2.64 | 2.01 | 2.49 | 2.38 |
| 27 | 2.32 | O 39% | 2.35 | 2.14 | 2.30 | 2.26 |
| 28 | 2.36 | Rb 50% | 2.21 | 1.75 | 1.57 | 1.84 |
| 29 | 2.39 | Rb 34% | 2.10 | 1.32 | 1.76 | 1.72 |
| 30 | 2.44 | O 52% | 2.37 | 1.62 | 1.40 | 1.80 |
| 31 | 2.48 | O 46% | 1.83 | 1.90 | 2.91 | 2.21 |
| 32 | 2.57 | O 42% | 0.90 | 2.07 | 1.61 | 1.53 |
| 33 | 2.62 | O 45% | 2.51 | 1.48 | 1.98 | 1.99 |
| 34 | 2.69 | O 38% | 1.37 | 1.78 | 1.90 | 1.68 |
| 35 | 2.75 | Rb 44% | 2.10 | 2.02 | 2.64 | 2.25 |
| 36 | 2.87 | Rb 38% | 2.49 | 1.83 | 1.93 | 2.08 |
| 37 | 2.90 | K 33% | 2.39 | 2.21 | 1.65 | 2.08 |
| 38 | 2.95 | O 40% | 2.43 | 2.42 | 2.42 | 2.42 |
| 39 | 2.99 | K 34% | 1.83 | 3.35 | 3.24 | 2.81 |
| 40 | 3.05 | Rb 36% | 2.95 | 1.95 | 2.51 | 2.47 |
| 41 | 3.08 | O 45% | 2.00 | 2.33 | 2.84 | 2.39 |
| 42 | 3.10 | O 38% | 1.96 | 2.03 | 2.39 | 2.12 |
| 43 | 3.17 | O 39% | 1.96 | 2.07 | 2.40 | 2.15 |
| 44 | 3.24 | Rb 32% | 2.44 | 2.03 | 2.26 | 2.25 |
| 45 | 3.34 | O 41% | 1.64 | 2.83 | 2.66 | 2.38 |
| 46 | 3.34 | O 40% | 1.64 | 2.83 | 2.66 | 2.38 |
| 47 | 3.36 | K 45% | 2.44 | 3.25 | 2.71 | 2.80 |
| 48 | 3.41 | K 43% | 3.42 | 1.84 | 2.53 | 2.60 |
| 49 | 3.47 | K 35% | 1.76 | 3.02 | 2.53 | 2.43 |
| 50 | 3.58 | K 52% | 1.96 | 3.64 | 2.30 | 2.63 |
| 51 | 3.60 | K 50% | 2.22 | 2.71 | 3.21 | 2.71 |
| 52 | 3.67 | O 47% | 2.20 | 2.03 | 2.21 | 2.15 |
| 53 | 3.78 | K 37% | 1.95 | 2.09 | 2.57 | 2.20 |
| 54 | 3.83 | K 51% | 2.00 | 2.10 | 2.30 | 2.14 |
| 55 | 3.93 | K 46% | 2.45 | 2.63 | 2.96 | 2.68 |
| 56 | 3.95 | K 58% | 2.14 | 1.60 | 2.13 | 1.96 |
| 57 | 4.03 | K 44% | 3.23 | 2.43 | 1.98 | 2.55 |
| 58 | 4.13 | K 50% | 2.57 | 1.33 | 2.06 | 1.99 |
| 59 | 4.27 | K 48% | 2.03 | 1.22 | 2.48 | 1.91 |
| 60 | 4.37 | K 56% | 2.15 | 1.63 | 2.97 | 2.25 |
| 61 | 4.63 | O 73% | 1.82 | 1.88 | 1.76 | 1.82 |
| 62 | 4.64 | O 63% | 1.56 | 1.35 | 1.85 | 1.59 |
| 63 | 4.75 | O 86% | 1.73 | 1.57 | 1.25 | 1.52 |
| 64 | 4.77 | O 80% | 1.77 | 2.04 | 1.28 | 1.69 |
| 65 | 4.85 | O 85% | 1.51 | 1.88 | 1.21 | 1.53 |
| 66 | 4.96 | O 85% | 1.86 | 1.59 | 1.45 | 1.63 |
| 67 | 5.15 | O 92% | 1.67 | 2.45 | 1.07 | 1.73 |
| 68 | 5.25 | O 92% | 1.56 | 2.45 | 1.06 | 1.69 |
| 69 | 5.36 | O 90% | 1.48 | 2.21 | 0.89 | 1.53 |
| 70 | 5.54 | O 90% | 1.28 | 2.36 | 0.98 | 1.54 |
| 71 | 5.67 | O 94% | 1.66 | 2.47 | 0.90 | 1.68 |
| 72 | 5.78 | O 94% | 1.74 | 2.20 | 0.92 | 1.62 |
| 73 | 6.83 | O 92% | 1.03 | 1.39 | 0.72 | 1.05 |
| 74 | 6.88 | O 92% | 0.77 | 1.58 | 0.73 | 1.03 |
| 75 | 7.94 | O 86% | 0.27 | 0.46 | 0.04 | 0.26 |
| 76 | 7.99 | O 85% | 0.34 | 0.54 | 0.00 | 0.29 |
| 77 | 8.02 | O 90% | 0.26 | 0.45 | 0.14 | 0.28 |
| 78 | 8.05 | O 90% | 0.21 | 0.47 | 0.13 | 0.27 |
| 79 | 8.08 | O 89% | 0.29 | 0.45 | 0.10 | 0.28 |
| 80 | 8.14 | O 99% | 0.24 | 0.25 | 0.46 | 0.32 |
| 81 | 8.40 | O 92% | 0.13 | 0.27 | 0.17 | 0.19 |
| 82 | 8.51 | O 92% | 0.22 | 0.25 | 0.33 | 0.27 |
| 83 | 8.63 | O 93% | 0.19 | 0.23 | 0.38 | 0.27 |
| 84 | 8.68 | O 93% | 0.14 | 0.27 | 0.37 | 0.26 |
| 85 | 9.46 | O 87% | 0.16 | 0.24 | 0.25 | 0.22 |
| 86 | 9.52 | O 87% | 0.28 | 0.22 | 0.29 | 0.26 |
| 87 | 9.59 | O 87% | 0.21 | 0.30 | 0.28 | 0.27 |
| 88 | 9.63 | O 87% | 0.22 | 0.29 | 0.36 | 0.29 |
| 89 | 9.89 | O 87% | 0.19 | 0.39 | 0.23 | 0.27 |
| 90 | 9.97 | O 87% | 0.20 | 0.47 | 0.28 | 0.32 |
| 91 | 10.08 | O 89% | 0.41 | 0.33 | 0.46 | 0.40 |
| 92 | 10.17 | O 89% | 0.50 | 0.32 | 0.51 | 0.44 |
| 93 | 10.62 | O 85% | 0.39 | 0.42 | 0.38 | 0.40 |
| 94 | 10.66 | O 86% | 0.42 | 0.43 | 0.39 | 0.41 |
| 95 | 10.76 | O 85% | 0.40 | 0.49 | 0.41 | 0.43 |
| 96 | 10.79 | O 85% | 0.38 | 0.48 | 0.41 | 0.42 |
| 97 | 11.65 | O 77% | 0.25 | 0.24 | 0.21 | 0.23 |
| 98 | 11.70 | O 77% | 0.22 | 0.26 | 0.28 | 0.25 |
| 99 | 11.73 | O 77% | 0.25 | 0.25 | 0.26 | 0.25 |
| 100 | 11.77 | O 78% | 0.26 | 0.22 | 0.29 | 0.26 |
| 101 | 12.20 | O 89% | 0.20 | 0.38 | 0.04 | 0.21 |
| 102 | 12.27 | O 89% | 0.19 | 0.34 | 0.07 | 0.20 |
| 103 | 12.28 | O 89% | 0.22 | 0.37 | 0.07 | 0.22 |
| 104 | 12.29 | O 89% | 0.21 | 0.32 | 0.06 | 0.20 |
| 105 | 12.72 | O 65% | 0.14 | 0.17 | 0.19 | 0.16 |
| 106 | 12.73 | O 66% | 0.17 | 0.18 | 0.19 | 0.18 |
| 107 | 13.14 | O 93% | 0.22 | 0.39 | −0.03 | 0.19 |
| 108 | 13.43 | O 97% | 0.27 | 0.46 | 0.03 | 0.25 |
| 109 | 14.40 | P 50% | 0.03 | 0.07 | 0.07 | 0.06 |
| 110 | 14.45 | O 50% | 0.03 | 0.08 | 0.07 | 0.06 |
| 111 | 14.58 | O 66% | −0.02 | −0.11 | −0.03 | −0.05 |
| 112 | 14.65 | O 67% | −0.02 | −0.10 | −0.01 | −0.05 |
| 113 | 14.72 | O 67% | −0.02 | −0.07 | −0.01 | −0.03 |
| 114 | 14.76 | O 66% | −0.01 | −0.08 | 0.00 | −0.03 |
| 115 | 15.16 | O 60% | 0.01 | 0.08 | −0.01 | 0.03 |
| 116 | 15.22 | O 61% | 0.04 | 0.06 | 0.02 | 0.04 |
| 117 | 15.40 | O 62% | 0.06 | 0.03 | 0.03 | 0.04 |
| 118 | 15.45 | O 63% | 0.07 | 0.05 | 0.04 | 0.05 |
| 119 | 16.39 | O 86% | 0.24 | 0.38 | 0.13 | 0.25 |
| 120 | 16.44 | O 85% | 0.24 | 0.35 | 0.08 | 0.22 |
| 121 | 16.44 | O 80% | 0.12 | 0.29 | −0.04 | 0.12 |
| 122 | 16.90 | O 75% | 0.04 | 0.11 | 0.00 | 0.05 |
| 123 | 17.13 | O 64% | −0.01 | −0.14 | 0.11 | −0.01 |
| 124 | 17.19 | O 67% | 0.00 | −0.05 | 0.06 | 0.00 |
| 125 | 17.37 | O 85% | 0.23 | 0.34 | 0.18 | 0.25 |
| 126 | 17.40 | O 86% | 0.24 | 0.35 | 0.13 | 0.24 |
| 127 | 17.47 | O 84% | 0.22 | 0.35 | 0.14 | 0.24 |
| 128 | 17.47 | O 84% | 0.22 | 0.34 | 0.17 | 0.24 |
| 129 | 18.12 | O 77% | 0.15 | 0.20 | 0.08 | 0.14 |
| 130 | 18.17 | O 77% | 0.15 | 0.23 | 0.09 | 0.16 |
| 131 | 18.20 | O 78% | 0.14 | 0.23 | 0.09 | 0.16 |
| 132 | 18.24 | O 77% | 0.14 | 0.25 | 0.11 | 0.16 |
| 133 | 19.63 | O 62% | 0.26 | 0.46 | 0.19 | 0.30 |
| 134 | 19.68 | O 61% | 0.27 | 0.46 | 0.18 | 0.30 |
| 135 | 20.77 | O 52% | 0.21 | 0.32 | 0.19 | 0.24 |
| 136 | 20.84 | O 53% | 0.25 | 0.33 | 0.16 | 0.25 |
| 137 | 20.92 | O 53% | 0.24 | 0.36 | 0.18 | 0.26 |
| 138 | 20.95 | O 53% | 0.23 | 0.35 | 0.19 | 0.26 |
| 139 | 23.13 | P 56% | 0.17 | 0.30 | 0.21 | 0.23 |
| 140 | 23.16 | P 56% | 0.21 | 0.31 | 0.20 | 0.24 |
| 141 | 23.22 | P 55% | 0.23 | 0.30 | 0.21 | 0.25 |
| 142 | 23.27 | P 55% | 0.19 | 0.33 | 0.22 | 0.25 |
| 143 | 24.21 | P 61% | 0.23 | 0.31 | 0.22 | 0.25 |
| 144 | 24.36 | P 60% | 0.22 | 0.33 | 0.22 | 0.26 |
| 145 | 26.72 | O 88% | 0.06 | 0.10 | 0.10 | 0.09 |
| 146 | 26.83 | O 88% | 0.06 | 0.10 | 0.12 | 0.09 |
| 147 | 28.46 | O 83% | 0.03 | 0.08 | 0.05 | 0.05 |
| 148 | 28.56 | O 82% | 0.05 | 0.06 | 0.03 | 0.05 |
| 149 | 28.77 | O 82% | 0.04 | 0.04 | 0.10 | 0.06 |
| 150 | 28.85 | O 82% | 0.06 | 0.05 | 0.06 | 0.06 |
| 151 | 30.15 | O 84% | 0.01 | 0.03 | −0.02 | 0.01 |
| 152 | 30.28 | O 85% | −0.02 | 0.07 | −0.03 | 0.01 |
| 153 | 30.35 | O 85% | 0.00 | 0.04 | 0.01 | 0.02 |
| 154 | 30.38 | O 85% | −0.02 | 0.04 | −0.01 | 0.01 |
| 155 | 30.76 | O 91% | −0.01 | 0.05 | −0.03 | 0.01 |
| 156 | 31.05 | O 98% | 0.01 | 0.05 | 0.04 | 0.03 |
| 157 | 32.41 | O 75% | 0.16 | 0.20 | 0.14 | 0.17 |
| 158 | 32.94 | O 76% | 0.16 | 0.17 | 0.17 | 0.17 |
| 159 | 33.04 | O 76% | 0.16 | 0.19 | 0.14 | 0.16 |
| 160 | 33.10 | O 75% | 0.17 | 0.17 | 0.15 | 0.16 |
| 161 | 33.23 | O 75% | 0.18 | 0.17 | 0.15 | 0.17 |
| 162 | 33.62 | O 67% | 0.18 | 0.20 | 0.12 | 0.16 |
| 163 | 33.91 | O 73% | 0.14 | 0.17 | 0.15 | 0.15 |
| 164 | 34.07 | O 73% | 0.16 | 0.15 | 0.13 | 0.15 |
| 165 | 34.10 | O 73% | 0.14 | 0.17 | 0.12 | 0.14 |
| 166 | 34.14 | O 73% | 0.17 | 0.15 | 0.12 | 0.15 |
| 167 | 34.56 | O 70% | 0.15 | 0.17 | 0.12 | 0.15 |
| 168 | 34.67 | O 70% | 0.17 | 0.16 | 0.11 | 0.15 |
| 169 | 37.61 | O 54% | 0.10 | 0.11 | 0.20 | 0.14 |
| 170 | 37.88 | O 54% | 0.14 | 0.11 | 0.17 | 0.14 |
| 171 | 37.98 | O 54% | 0.13 | 0.15 | 0.18 | 0.15 |
| 172 | 38.10 | O 54% | 0.14 | 0.11 | 0.15 | 0.14 |
| 173 | 38.14 | O 54% | 0.17 | 0.10 | 0.17 | 0.15 |
| 174 | 38.27 | O 53% | 0.14 | 0.12 | 0.17 | 0.14 |
| 175 | 38.34 | O 54% | 0.11 | 0.12 | 0.20 | 0.14 |
| 176 | 38.44 | O 53% | 0.14 | 0.09 | 0.20 | 0.14 |
| 177 | 38.52 | O 53% | 0.11 | 0.13 | 0.16 | 0.13 |
| 178 | 38.64 | O 53% | 0.13 | 0.13 | 0.17 | 0.15 |
| 179 | 38.69 | O 53% | 0.15 | 0.10 | 0.15 | 0.13 |
| 180 | 38.94 | O 53% | 0.14 | 0.11 | 0.20 | 0.15 |

Over the whole mesh, with the branches numbered by frequency at each wave vector:

| Branch | Range (THz) | Mean γ | Its standard deviation | Heat capacity at 300 K (k) | Mostly |
| --- | --- | --- | --- | --- | --- |
| 1 | 0.04 to 1.01 | 1.11 | 0.94 | 0.985 | Tl 52% |
| 2 | 0.21 to 1.05 | 1.71 | 0.96 | 0.998 | Tl 63% |
| 3 | 0.45 to 1.07 | 1.61 | 0.71 | 0.998 | Tl 70% |
| 4 | 0.95 to 1.12 | 1.76 | 0.66 | 0.998 | Tl 75% |
| 5 | 1.00 to 1.17 | 1.84 | 0.68 | 0.997 | Tl 75% |
| 6 | 1.06 to 1.21 | 2.07 | 0.60 | 0.997 | Tl 76% |
| 7 | 1.15 to 1.24 | 1.91 | 0.37 | 0.997 | Tl 77% |
| 8 | 1.18 to 1.29 | 1.87 | 0.40 | 0.997 | Tl 74% |
| 9 | 1.23 to 1.33 | 1.77 | 0.30 | 0.997 | Tl 72% |
| 10 | 1.27 to 1.39 | 1.96 | 0.36 | 0.996 | Tl 74% |
| 11 | 1.32 to 1.47 | 1.71 | 0.38 | 0.996 | Tl 65% |
| 12 | 1.37 to 1.55 | 1.62 | 0.32 | 0.995 | Tl 55% |
| 13 | 1.44 to 1.63 | 1.63 | 0.28 | 0.995 | Tl 46% |
| 14 | 1.47 to 1.68 | 1.65 | 0.30 | 0.995 | Tl 38% |
| 15 | 1.55 to 1.70 | 1.62 | 0.28 | 0.994 | Tl 34% |
| 16 | 1.60 to 1.75 | 1.53 | 0.26 | 0.994 | Rb 28% |
| 17 | 1.65 to 1.81 | 1.58 | 0.21 | 0.994 | Rb 30% |
| 18 | 1.73 to 1.89 | 1.60 | 0.23 | 0.993 | O 29% |
| 19 | 1.75 to 1.94 | 1.57 | 0.23 | 0.993 | Rb 31% |
| 20 | 1.82 to 1.98 | 1.68 | 0.26 | 0.992 | Rb 31% |
| 21 | 1.85 to 2.06 | 1.75 | 0.30 | 0.992 | O 32% |
| 22 | 1.92 to 2.10 | 1.78 | 0.27 | 0.991 | O 34% |
| 23 | 1.99 to 2.17 | 1.86 | 0.26 | 0.991 | O 36% |
| 24 | 2.08 to 2.23 | 1.84 | 0.24 | 0.990 | O 39% |
| 25 | 2.13 to 2.32 | 1.87 | 0.20 | 0.990 | O 38% |
| 26 | 2.17 to 2.36 | 1.89 | 0.21 | 0.989 | O 38% |
| 27 | 2.25 to 2.42 | 1.91 | 0.20 | 0.988 | O 40% |
| 28 | 2.32 to 2.48 | 1.92 | 0.22 | 0.988 | O 41% |
| 29 | 2.37 to 2.54 | 2.05 | 0.24 | 0.987 | O 39% |
| 30 | 2.41 to 2.61 | 2.10 | 0.20 | 0.987 | O 40% |
| 31 | 2.46 to 2.65 | 2.06 | 0.22 | 0.986 | O 42% |
| 32 | 2.53 to 2.71 | 2.12 | 0.22 | 0.985 | O 41% |
| 33 | 2.59 to 2.76 | 2.16 | 0.19 | 0.985 | O 39% |
| 34 | 2.65 to 2.82 | 2.14 | 0.21 | 0.984 | O 38% |
| 35 | 2.68 to 2.88 | 2.18 | 0.17 | 0.984 | O 36% |
| 36 | 2.80 to 2.91 | 2.26 | 0.19 | 0.983 | O 33% |
| 37 | 2.85 to 2.95 | 2.27 | 0.18 | 0.982 | Rb 33% |
| 38 | 2.89 to 3.00 | 2.30 | 0.16 | 0.982 | Rb 33% |
| 39 | 2.95 to 3.04 | 2.30 | 0.20 | 0.981 | O 32% |
| 40 | 3.00 to 3.09 | 2.31 | 0.18 | 0.980 | O 34% |
| 41 | 3.04 to 3.16 | 2.36 | 0.21 | 0.980 | O 34% |
| 42 | 3.09 to 3.19 | 2.38 | 0.19 | 0.979 | O 33% |
| 43 | 3.13 to 3.25 | 2.26 | 0.16 | 0.979 | O 36% |
| 44 | 3.20 to 3.28 | 2.35 | 0.18 | 0.978 | O 34% |
| 45 | 3.24 to 3.35 | 2.36 | 0.17 | 0.977 | O 37% |
| 46 | 3.29 to 3.38 | 2.38 | 0.20 | 0.976 | O 37% |
| 47 | 3.35 to 3.44 | 2.48 | 0.22 | 0.976 | O 34% |
| 48 | 3.39 to 3.51 | 2.52 | 0.23 | 0.975 | O 35% |
| 49 | 3.47 to 3.57 | 2.55 | 0.24 | 0.974 | O 36% |
| 50 | 3.51 to 3.62 | 2.47 | 0.21 | 0.973 | O 38% |
| 51 | 3.56 to 3.70 | 2.33 | 0.20 | 0.972 | O 39% |
| 52 | 3.63 to 3.81 | 2.33 | 0.16 | 0.971 | O 40% |
| 53 | 3.70 to 3.86 | 2.29 | 0.18 | 0.970 | K 42% |
| 54 | 3.76 to 3.91 | 2.26 | 0.13 | 0.969 | K 51% |
| 55 | 3.81 to 3.99 | 2.22 | 0.14 | 0.968 | K 49% |
| 56 | 3.88 to 4.05 | 2.12 | 0.14 | 0.967 | K 50% |
| 57 | 3.99 to 4.17 | 2.08 | 0.11 | 0.966 | K 50% |
| 58 | 4.09 to 4.25 | 1.98 | 0.12 | 0.964 | K 47% |
| 59 | 4.17 to 4.35 | 2.01 | 0.21 | 0.962 | K 54% |
| 60 | 4.25 to 4.51 | 1.95 | 0.17 | 0.960 | K 51% |
| 61 | 4.36 to 4.64 | 1.83 | 0.12 | 0.958 | O 60% |
| 62 | 4.49 to 4.70 | 1.70 | 0.08 | 0.956 | O 69% |
| 63 | 4.59 to 4.80 | 1.62 | 0.07 | 0.954 | O 76% |
| 64 | 4.73 to 4.89 | 1.57 | 0.06 | 0.952 | O 82% |
| 65 | 4.80 to 4.96 | 1.60 | 0.07 | 0.951 | O 80% |
| 66 | 4.92 to 5.10 | 1.63 | 0.05 | 0.948 | O 83% |
| 67 | 5.03 to 5.20 | 1.67 | 0.05 | 0.946 | O 90% |
| 68 | 5.15 to 5.31 | 1.64 | 0.04 | 0.944 | O 90% |
| 69 | 5.28 to 5.38 | 1.59 | 0.04 | 0.941 | O 91% |
| 70 | 5.41 to 5.54 | 1.58 | 0.03 | 0.938 | O 91% |
| 71 | 5.64 to 5.71 | 1.66 | 0.03 | 0.934 | O 94% |
| 72 | 5.72 to 5.86 | 1.65 | 0.03 | 0.932 | O 94% |
| 73 | 6.80 to 6.89 | 0.93 | 0.08 | 0.906 | O 92% |
| 74 | 6.87 to 6.97 | 0.95 | 0.08 | 0.904 | O 92% |
| 75 | 7.05 to 7.91 | 0.56 | 0.18 | 0.891 | O 89% |
| 76 | 7.13 to 8.00 | 0.55 | 0.17 | 0.889 | O 90% |
| 77 | 8.04 to 8.20 | 0.28 | 0.02 | 0.871 | O 98% |
| 78 | 8.07 to 8.24 | 0.29 | 0.02 | 0.869 | O 98% |
| 79 | 8.08 to 8.40 | 0.27 | 0.03 | 0.866 | O 93% |
| 80 | 8.14 to 8.55 | 0.28 | 0.05 | 0.863 | O 93% |
| 81 | 8.37 to 8.82 | 0.20 | 0.02 | 0.856 | O 89% |
| 82 | 8.44 to 8.86 | 0.20 | 0.03 | 0.854 | O 88% |
| 83 | 8.53 to 9.04 | 0.22 | 0.04 | 0.852 | O 88% |
| 84 | 8.61 to 9.07 | 0.22 | 0.03 | 0.849 | O 89% |
| 85 | 9.46 to 9.77 | 0.24 | 0.01 | 0.825 | O 87% |
| 86 | 9.52 to 9.86 | 0.27 | 0.01 | 0.822 | O 87% |
| 87 | 9.55 to 9.92 | 0.28 | 0.01 | 0.821 | O 87% |
| 88 | 9.61 to 10.05 | 0.29 | 0.01 | 0.818 | O 86% |
| 89 | 9.88 to 10.21 | 0.28 | 0.03 | 0.812 | O 87% |
| 90 | 9.96 to 10.26 | 0.33 | 0.04 | 0.809 | O 87% |
| 91 | 10.08 to 10.31 | 0.39 | 0.04 | 0.806 | O 88% |
| 92 | 10.16 to 10.37 | 0.39 | 0.04 | 0.802 | O 88% |
| 93 | 10.33 to 10.61 | 0.40 | 0.02 | 0.797 | O 86% |
| 94 | 10.43 to 10.72 | 0.42 | 0.04 | 0.792 | O 86% |
| 95 | 10.46 to 10.90 | 0.36 | 0.07 | 0.786 | O 82% |
| 96 | 10.51 to 11.02 | 0.37 | 0.07 | 0.783 | O 82% |
| 97 | 10.97 to 11.66 | 0.25 | 0.04 | 0.767 | O 84% |
| 98 | 11.08 to 11.70 | 0.27 | 0.05 | 0.764 | O 84% |
| 99 | 11.18 to 11.82 | 0.25 | 0.05 | 0.761 | O 83% |
| 100 | 11.27 to 11.85 | 0.27 | 0.05 | 0.758 | O 83% |
| 101 | 11.91 to 12.30 | 0.20 | 0.01 | 0.739 | O 76% |
| 102 | 11.96 to 12.36 | 0.22 | 0.01 | 0.737 | O 76% |
| 103 | 12.30 to 12.65 | 0.19 | 0.02 | 0.723 | O 75% |
| 104 | 12.33 to 12.67 | 0.20 | 0.01 | 0.723 | O 75% |
| 105 | 12.68 to 13.00 | 0.20 | 0.03 | 0.713 | O 84% |
| 106 | 12.71 to 13.11 | 0.22 | 0.03 | 0.710 | O 85% |
| 107 | 13.15 to 13.39 | 0.23 | 0.01 | 0.698 | O 94% |
| 108 | 13.29 to 13.48 | 0.26 | 0.01 | 0.692 | O 96% |
| 109 | 14.36 to 14.74 | 0.02 | 0.03 | 0.649 | O 57% |
| 110 | 14.41 to 14.82 | 0.02 | 0.03 | 0.646 | O 58% |
| 111 | 14.52 to 14.99 | 0.00 | 0.04 | 0.642 | O 62% |
| 112 | 14.57 to 15.03 | −0.02 | 0.04 | 0.639 | O 64% |
| 113 | 14.68 to 15.06 | −0.01 | 0.04 | 0.636 | O 64% |
| 114 | 14.76 to 15.12 | 0.00 | 0.03 | 0.633 | O 63% |
| 115 | 14.96 to 15.29 | 0.01 | 0.03 | 0.628 | O 61% |
| 116 | 15.10 to 15.45 | 0.02 | 0.03 | 0.623 | O 62% |
| 117 | 15.21 to 15.62 | 0.02 | 0.04 | 0.617 | O 63% |
| 118 | 15.39 to 15.99 | 0.03 | 0.04 | 0.610 | O 63% |
| 119 | 15.62 to 16.43 | 0.07 | 0.10 | 0.591 | O 74% |
| 120 | 15.72 to 16.49 | 0.10 | 0.11 | 0.585 | O 75% |
| 121 | 16.45 to 16.84 | 0.21 | 0.07 | 0.574 | O 84% |
| 122 | 16.55 to 17.04 | 0.17 | 0.10 | 0.569 | O 82% |
| 123 | 16.86 to 17.21 | 0.18 | 0.11 | 0.557 | O 81% |
| 124 | 16.88 to 17.29 | 0.21 | 0.09 | 0.555 | O 83% |
| 125 | 17.28 to 17.74 | 0.10 | 0.07 | 0.541 | O 74% |
| 126 | 17.33 to 17.83 | 0.11 | 0.07 | 0.538 | O 76% |
| 127 | 17.45 to 17.88 | 0.21 | 0.02 | 0.534 | O 82% |
| 128 | 17.47 to 17.91 | 0.22 | 0.03 | 0.533 | O 82% |
| 129 | 17.91 to 18.11 | 0.14 | 0.01 | 0.522 | O 77% |
| 130 | 17.98 to 18.17 | 0.16 | 0.01 | 0.520 | O 78% |
| 131 | 18.02 to 18.22 | 0.16 | 0.02 | 0.518 | O 78% |
| 132 | 18.06 to 18.26 | 0.16 | 0.02 | 0.517 | O 77% |
| 133 | 19.63 to 19.90 | 0.30 | 0.01 | 0.462 | O 61% |
| 134 | 19.69 to 19.97 | 0.30 | 0.01 | 0.460 | O 61% |
| 135 | 19.98 to 20.79 | 0.27 | 0.01 | 0.442 | O 56% |
| 136 | 20.06 to 20.91 | 0.27 | 0.01 | 0.439 | O 56% |
| 137 | 20.91 to 21.98 | 0.24 | 0.01 | 0.407 | O 50% |
| 138 | 20.95 to 22.03 | 0.24 | 0.01 | 0.405 | O 50% |
| 139 | 22.11 to 23.11 | 0.23 | 0.00 | 0.371 | P 54% |
| 140 | 22.19 to 23.15 | 0.24 | 0.00 | 0.369 | P 53% |
| 141 | 23.21 to 23.97 | 0.24 | 0.00 | 0.342 | P 58% |
| 142 | 23.28 to 24.06 | 0.25 | 0.00 | 0.340 | P 57% |
| 143 | 24.04 to 24.43 | 0.26 | 0.00 | 0.325 | P 59% |
| 144 | 24.13 to 24.63 | 0.27 | 0.01 | 0.321 | P 58% |
| 145 | 26.71 to 27.47 | 0.08 | 0.01 | 0.255 | O 87% |
| 146 | 26.82 to 27.91 | 0.08 | 0.01 | 0.250 | O 87% |
| 147 | 27.54 to 28.58 | 0.06 | 0.01 | 0.231 | O 84% |
| 148 | 27.71 to 29.08 | 0.06 | 0.01 | 0.224 | O 83% |
| 149 | 28.69 to 29.35 | 0.04 | 0.01 | 0.211 | O 82% |
| 150 | 28.76 to 29.59 | 0.04 | 0.01 | 0.207 | O 81% |
| 151 | 29.64 to 30.21 | 0.02 | 0.01 | 0.194 | O 82% |
| 152 | 29.75 to 30.32 | 0.02 | 0.01 | 0.192 | O 83% |
| 153 | 30.28 to 30.65 | 0.00 | 0.00 | 0.185 | O 87% |
| 154 | 30.38 to 30.83 | 0.01 | 0.00 | 0.181 | O 89% |
| 155 | 30.77 to 31.04 | 0.02 | 0.00 | 0.177 | O 93% |
| 156 | 30.97 to 31.12 | 0.03 | 0.01 | 0.174 | O 96% |
| 157 | 32.43 to 32.89 | 0.16 | 0.00 | 0.149 | O 75% |
| 158 | 32.74 to 33.10 | 0.16 | 0.00 | 0.145 | O 74% |
| 159 | 32.98 to 33.34 | 0.16 | 0.00 | 0.142 | O 73% |
| 160 | 33.07 to 33.45 | 0.16 | 0.00 | 0.140 | O 74% |
| 161 | 33.17 to 33.47 | 0.16 | 0.00 | 0.139 | O 74% |
| 162 | 33.25 to 33.90 | 0.15 | 0.00 | 0.135 | O 71% |
| 163 | 33.53 to 34.06 | 0.15 | 0.00 | 0.133 | O 73% |
| 164 | 33.60 to 34.18 | 0.15 | 0.00 | 0.132 | O 73% |
| 165 | 34.07 to 34.36 | 0.15 | 0.00 | 0.127 | O 72% |
| 166 | 34.13 to 34.47 | 0.15 | 0.00 | 0.125 | O 72% |
| 167 | 34.47 to 34.64 | 0.15 | 0.00 | 0.122 | O 70% |
| 168 | 34.57 to 34.82 | 0.15 | 0.00 | 0.121 | O 70% |
| 169 | 37.61 to 37.71 | 0.14 | 0.00 | 0.088 | O 54% |
| 170 | 37.78 to 37.96 | 0.14 | 0.00 | 0.086 | O 54% |
| 171 | 37.92 to 38.07 | 0.15 | 0.00 | 0.085 | O 54% |
| 172 | 38.01 to 38.16 | 0.15 | 0.00 | 0.084 | O 54% |
| 173 | 38.10 to 38.24 | 0.15 | 0.00 | 0.083 | O 54% |
| 174 | 38.19 to 38.33 | 0.14 | 0.00 | 0.083 | O 54% |
| 175 | 38.26 to 38.40 | 0.15 | 0.00 | 0.082 | O 53% |
| 176 | 38.34 to 38.54 | 0.14 | 0.00 | 0.081 | O 53% |
| 177 | 38.40 to 38.82 | 0.14 | 0.00 | 0.080 | O 53% |
| 178 | 38.51 to 39.05 | 0.14 | 0.01 | 0.078 | O 53% |
| 179 | 38.73 to 39.39 | 0.14 | 0.01 | 0.076 | O 53% |
| 180 | 38.95 to 40.00 | 0.14 | 0.01 | 0.072 | O 53% |

#### Expansion to first order

Warming at a fixed cell builds up a thermal pressure, positive in compression, whose slope with temperature is Σ c·γᵢ/V over the modes, where c is a mode's heat capacity. Letting the cell yield turns that into α = S·Σ c·γ/V. At 300 K, Cv = 2.0513 k per atom and V = 15.623 Å³ per atom, so Cv/V = 1.8128 MPa/K.

| Direction | γ, weighted by heat capacity | Thermal pressure's slope (MPa/K) | α (10⁻⁶/K) |
| --- | --- | --- | --- |
| xx | 1.219 | 2.211 | 28.74 |
| yy | 1.244 | 2.255 | 20.48 |
| zz | 1.189 | 2.155 | 20.34 |
| yz | 0.006 | 0.011 | −6.17 |
| xz | −0.013 | −0.024 | −19.55 |
| xy | −0.068 | −0.122 | 4.47 |

The first three add up to a volume coefficient of 69.6×10⁻⁶/K, and the shears are engineering strains. The tensor's principal values are 13.6, 20.0, 36.0×10⁻⁶/K. Zero-point motion alone swells the static cell by 0.82% in volume. The heat capacity at constant pressure adds T·V·α·C·α, which is 0.0521 k per atom at 300 K.

| T (K) | γ = αBV/Cv | α along a (10⁻⁶/K) | along b | along c | α volume | Volume over the static one (%) | Cp (J/(K mol of atoms)) |
| --- | --- | --- | --- | --- | --- | --- | --- |
| 30 | 1.875 | 9.20 | 4.99 | 4.82 | 19.32 | 0.842 | 3.056 |
| 40 | 1.919 | 13.20 | 7.57 | 7.43 | 28.70 | 0.866 | 4.440 |
| 50 | 1.929 | 16.38 | 9.78 | 9.59 | 36.44 | 0.899 | 5.615 |
| 75 | 1.871 | 21.38 | 13.64 | 13.08 | 49.18 | 1.008 | 7.841 |
| 100 | 1.764 | 24.02 | 15.89 | 14.92 | 56.16 | 1.140 | 9.522 |
| 125 | 1.654 | 25.55 | 17.31 | 15.99 | 60.34 | 1.286 | 10.942 |
| 150 | 1.555 | 26.53 | 18.26 | 16.67 | 63.07 | 1.441 | 12.189 |
| 200 | 1.400 | 27.68 | 19.49 | 17.45 | 66.37 | 1.765 | 14.302 |
| 250 | 1.290 | 28.33 | 20.25 | 17.90 | 68.30 | 2.102 | 16.036 |
| 300 | 1.208 | 28.75 | 20.76 | 18.19 | 69.57 | 2.447 | 17.488 |
| 350 | 1.147 | 29.04 | 21.14 | 18.41 | 70.47 | 2.797 | 18.716 |
| 400 | 1.101 | 29.26 | 21.42 | 18.58 | 71.15 | 3.151 | 19.755 |
| 450 | 1.064 | 29.42 | 21.63 | 18.72 | 71.67 | 3.508 | 20.636 |
| 500 | 1.036 | 29.55 | 21.80 | 18.84 | 72.09 | 3.868 | 21.385 |
| 600 | 0.996 | 29.74 | 22.04 | 19.01 | 72.69 | 4.592 | 22.572 |
| 700 | 0.969 | 29.87 | 22.21 | 19.13 | 73.10 | 5.321 | 23.462 |

Under 30 K the mesh is too coarse for the few modes that count. By 800 K the strain from warming has passed 1.7% in the mean or 3% in one direction, and a theory of first order gives no value.

#### The quasi-harmonic approximation over volume

At each of these volumes the cell's shape and the atoms were relaxed in the static potential, and the phonons were calculated again. Energies are in meV per atom, the static one being measured from the static minimum.

| Change (%) | Volume (Å³/atom) | Static energy | Static pressure (GPa) | Lowest mode (THz) | Mean (THz) | Phonons' free energy at 0 K | 300 K | 600 K | 900 K | In the fit |
| --- | --- | --- | --- | --- | --- | --- | --- | --- | --- | --- |
| −3.5 | 15.076 | 2.02 | 1.228 | 0.09 | 13.769 | 85.42 | 48.51 | −44.20 | −171.23 | no |
| −2.0 | 15.310 | 0.64 | 0.670 | 0.07 | 13.704 | 85.01 | 47.39 | −46.29 | −174.32 | no |
| −1.0 | 15.467 | 0.16 | 0.325 | 0.08 | 13.661 | 84.75 | 46.63 | −47.70 | −176.40 | no |
| 0.0 | 15.623 | 0.00 | 0.000 | 0.07 | 13.620 | 84.49 | 45.88 | −49.11 | −178.49 | no |
| 1.0 | 15.779 | 0.15 | −0.305 | 0.06i | 13.580 | 84.24 | 45.12 | −50.54 | −180.60 | no |
| 2.0 | 15.935 | 0.59 | −0.590 | 0.00i | 13.541 | 84.00 | 44.37 | −51.95 | −182.68 | no |
| 3.5 | 16.170 | 1.74 | −0.983 | 0.08i | 13.483 | 83.64 | 43.17 | −54.23 | −186.06 | no |
| 5.0 | 16.404 | 3.44 | −1.335 | 0.10i | 13.431 | 83.32 | 42.09 | −56.27 | −189.09 | no |
| 7.0 | 16.716 | 6.46 | −1.740 | 0.16i | 13.365 | 82.91 | 40.64 | −59.04 | −193.20 | no |
| 9.5 | 17.107 | 11.20 | −2.129 | 0.20i | 13.294 | 82.47 | 38.86 | −62.44 | −198.24 | no |

Modes that are imaginary or under 0.1 THz are left out of the sums, and take their entropy with them. So the fit uses the longest run of volumes round the static one in which a real lowest mode keeps a third of its frequency, the share that is left out changes by under 0.05%, the cell relaxed, and the results lie on smooth curves.

Fewer than five volumes remain, or the least free energy lies outside them even at 0 K, so this route gives no value.

#### Error bars

The first-order calculation was repeated with a supercell of 1140 atoms, a mesh of 6×4×4 and strains of ±1.0%. Its lowest mode is 0.59i THz. At 300 K the two runs give the following.

| Run | α along a (10⁻⁶/K) | along b | along c | α volume | γ = αBV/Cv | Static B (GPa) | Cp (J/(K mol of atoms)) | Entropy (J/(K mol of atoms)) |
| --- | --- | --- | --- | --- | --- | --- | --- | --- |
| Main | 28.75 | 20.76 | 18.19 | 69.57 | 1.21 | 31.49 | 17.49 | 23.29 |
| Repeated | 27.79 | 22.35 | 18.11 | 70.25 | 1.22 | 31.45 | 17.49 | 23.29 |

The potential was tested against r²SCAN+rVV10 in a cell of 60 atoms of ordering F1-287, at rest and with every atom moved at random by about 0.06 Å along each axis, one way and then the opposite way. The part of the forces that changes sign is harmonic, and the part that keeps its sign is anharmonic.

| Part | DFT's rms force (eV/Å) | The potential's over DFT's, by least squares | Rms miss |
| --- | --- | --- | --- |
| Harmonic | 3.1614 | 1.01 | 1% |
| Anharmonic | 1.2138 | 1.00 | 1% |

Scaling each set of constants to match DFT gives a further row. The expansion goes as the cubic constants over the square of the harmonic ones, γ as their plain ratio, B as the harmonic ones, and the entropy as −1.5R times their logarithm.

| Value | Source | Arithmetic | Change |
| --- | --- | --- | --- |
| Volume expansion, first order (10⁻⁶/K) | supercell, mesh and strain | 70.25 − 69.57 | 0.68 |
| Volume expansion, first order (10⁻⁶/K) | the overall force ratio to DFT | 69.57 × (1.01²/1.00 − 1) | 1.40 |
| Grüneisen parameter, αBV/Cv | supercell, mesh and strain | 1.22 − 1.21 | 0.01 |
| Grüneisen parameter, αBV/Cv | the overall force ratio to DFT | 1.21 × (1.01/1.00 − 1) | 0.01 |
| Cp (J/(K mol of atoms)) | supercell, mesh and strain | 17.49 − 17.49 | 0.00 |
| Cp (J/(K mol of atoms)) | the expansion's bar | 2 × 1.56/69.57 × 0.43, which is Cp − Cv | 0.02 |
| Vibrational entropy (J/(K mol of atoms)) | supercell, mesh and strain | 23.29 − 23.29 | 0.00 |
| Vibrational entropy (J/(K mol of atoms)) | the overall force ratio to DFT | 1.5R × ln 1.01 | 0.12 |
| Static bulk modulus (GPa) | supercell, mesh and strain | 31.45 − 31.49 | −0.04 |
| Static bulk modulus (GPa) | the overall force ratio to DFT | 31.49 × (1/1.01 − 1) | −0.31 |

A value's bar is the root of the sum of the squares of its changes, and at least one in the last place that is printed.

### Ordering F1-2576

The ordering (P1, 60 atoms) was taken from DFT and relaxed again in the learned potential, since phonons need a structure at rest in the forces that are used. Its volume went from 15.509 to 15.641 Å³ per atom, a change of 0.9%, and the furthest that an atom moved within the cell was 0.037 Å. The conventional cell is then a = 7.533, b = 10.529 and c = 11.935 Å, with α = 86.4°, β = 84.3° and γ = 86.4°.

The force constants come from moving each of the 60 atoms of the primitive cell by ±0.02 Å along three axes, in a supercell of 2940 atoms whose shortest repeat is 38.4 Å. On a mesh of 8×6×6 wave vectors, which avoids Γ, the frequencies reach 39.97 THz and average 13.61 THz. The lowest is 0.06 THz, so none on this mesh is imaginary.

The softest interpolated modes were calculated again in supercells that hold their wave vectors, which are given in the conventional cell's reciprocal axes.

| q | Atoms in the supercell | Lowest mode as interpolated (THz) | Calculated directly (THz) |
| --- | --- | --- | --- |
| (−1/15, −1/15, 1/15) | 900 | 0.11i | 0.17 |

The mesh's modes are spread as follows, per atom of the crystal. Each mode is divided among the elements by their shares of its kinetic energy.

| Frequency (THz) | All | Rb | Tl | K | P | O |
| --- | --- | --- | --- | --- | --- | --- |
| 0.00 to 1.33 | 0.1561 | 0.0111 | 0.1102 | 0.0041 | 0.0106 | 0.0202 |
| 1.33 to 2.67 | 0.3872 | 0.0956 | 0.0821 | 0.0341 | 0.0521 | 0.1233 |
| 2.67 to 4.00 | 0.4037 | 0.0847 | 0.0066 | 0.1255 | 0.0518 | 0.1351 |
| 4.00 to 5.33 | 0.1855 | 0.0071 | 0.0008 | 0.0345 | 0.0157 | 0.1274 |
| 5.33 to 6.66 | 0.0675 | 0.0006 | 0.0001 | 0.0006 | 0.0034 | 0.0628 |
| 6.66 to 8.00 | 0.0667 | 0.0004 | 0.0001 | 0.0005 | 0.0052 | 0.0606 |
| 8.00 to 9.33 | 0.1333 | 0.0002 | 0.0000 | 0.0002 | 0.0105 | 0.1225 |
| 9.33 to 10.66 | 0.1689 | 0.0002 | 0.0000 | 0.0002 | 0.0219 | 0.1466 |
| 10.66 to 11.99 | 0.1058 | 0.0001 | 0.0000 | 0.0001 | 0.0182 | 0.0874 |
| 11.99 to 13.33 | 0.1125 | 0.0000 | 0.0000 | 0.0001 | 0.0207 | 0.0916 |
| 13.33 to 14.66 | 0.0444 | 0.0000 | 0.0000 | 0.0000 | 0.0135 | 0.0309 |
| 14.66 to 15.99 | 0.1425 | 0.0001 | 0.0000 | 0.0001 | 0.0531 | 0.0891 |
| 15.99 to 17.32 | 0.0966 | 0.0000 | 0.0000 | 0.0000 | 0.0185 | 0.0781 |
| 17.32 to 18.66 | 0.1293 | 0.0000 | 0.0000 | 0.0000 | 0.0283 | 0.1009 |
| 18.66 to 19.99 | 0.0333 | 0.0000 | 0.0000 | 0.0000 | 0.0131 | 0.0202 |
| 19.99 to 21.32 | 0.0463 | 0.0000 | 0.0000 | 0.0000 | 0.0208 | 0.0255 |
| 21.32 to 22.65 | 0.0370 | 0.0000 | 0.0000 | 0.0000 | 0.0191 | 0.0180 |
| 22.65 to 23.99 | 0.0491 | 0.0000 | 0.0000 | 0.0000 | 0.0277 | 0.0213 |
| 23.99 to 25.32 | 0.0343 | 0.0000 | 0.0000 | 0.0000 | 0.0202 | 0.0141 |
| 26.65 to 27.98 | 0.0416 | 0.0000 | 0.0000 | 0.0000 | 0.0056 | 0.0359 |
| 27.98 to 29.32 | 0.0454 | 0.0000 | 0.0000 | 0.0000 | 0.0081 | 0.0372 |
| 29.32 to 30.65 | 0.0690 | 0.0000 | 0.0000 | 0.0000 | 0.0112 | 0.0578 |
| 30.65 to 31.98 | 0.0441 | 0.0000 | 0.0000 | 0.0000 | 0.0028 | 0.0413 |
| 31.98 to 33.31 | 0.0701 | 0.0000 | 0.0000 | 0.0000 | 0.0183 | 0.0518 |
| 33.31 to 34.65 | 0.1196 | 0.0000 | 0.0000 | 0.0000 | 0.0335 | 0.0860 |
| 34.65 to 35.98 | 0.0103 | 0.0000 | 0.0000 | 0.0000 | 0.0031 | 0.0072 |
| 37.31 to 38.64 | 0.1542 | 0.0000 | 0.0000 | 0.0000 | 0.0714 | 0.0828 |
| 38.64 to 39.98 | 0.0458 | 0.0000 | 0.0000 | 0.0000 | 0.0216 | 0.0243 |

#### Heat capacity and entropy

With x = hν/kT, a mode adds k·x²eˣ/(eˣ − 1)² to the heat capacity, k[x/(eˣ − 1) − ln(1 − e⁻ˣ)] to the entropy, and hν/2 + kT ln(1 − e⁻ˣ) to the free energy. These are averaged over the mesh, and given per atom. The mean square frequency is 325.28 THz², which corresponds to a Debye temperature of (h/k)·√(5⟨ν²⟩/3) = 1117 K.

| T (K) | Free energy (meV) | Energy (meV) | Entropy (k) | Cv (k) | Cv (J/(g K)) |
| --- | --- | --- | --- | --- | --- |
| 0 | 84.46 | 84.46 | 0.0000 | 0.0000 | 0.0000 |
| 30 | 84.31 | 84.79 | 0.1860 | 0.3691 | 0.0814 |
| 40 | 84.10 | 85.18 | 0.3155 | 0.5353 | 0.1180 |
| 50 | 83.77 | 85.71 | 0.4505 | 0.6756 | 0.1489 |
| 75 | 82.44 | 87.46 | 0.7775 | 0.9387 | 0.2069 |
| 100 | 80.44 | 89.71 | 1.0756 | 1.1356 | 0.2503 |
| 125 | 77.82 | 92.33 | 1.3472 | 1.3009 | 0.2867 |
| 150 | 74.65 | 95.30 | 1.5974 | 1.4457 | 0.3186 |
| 200 | 66.77 | 102.07 | 2.0480 | 1.6893 | 0.3723 |
| 250 | 57.07 | 109.79 | 2.4469 | 1.8874 | 0.4160 |
| 300 | 45.74 | 118.29 | 2.8060 | 2.0517 | 0.4522 |
| 350 | 32.94 | 127.43 | 3.1329 | 2.1890 | 0.4825 |
| 400 | 18.79 | 137.12 | 3.4329 | 2.3036 | 0.5077 |
| 450 | 3.39 | 147.25 | 3.7099 | 2.3992 | 0.5288 |
| 500 | −13.15 | 157.77 | 3.9669 | 2.4788 | 0.5463 |
| 600 | −49.38 | 179.69 | 4.4304 | 2.6011 | 0.5733 |
| 700 | −89.35 | 202.49 | 4.8382 | 2.6876 | 0.5923 |
| 800 | −132.64 | 225.94 | 5.2013 | 2.7500 | 0.6061 |
| 900 | −178.89 | 249.84 | 5.5281 | 2.7962 | 0.6163 |
| 1000 | −227.82 | 274.10 | 5.8246 | 2.8311 | 0.6240 |

#### Stiffness

The cell was strained by ±0.6% in each of the six Voigt directions, with shears as engineering strains, and its atoms were relaxed each time. x, y and z are the Cartesian axes in which the conventional cell's unit vectors are a = (1.000, 0.002, 0.002), b = (0.061, 0.998, −0.004), c = (0.097, 0.061, 0.993). Stresses are in GPa, and positive in tension.

| Strain | xx | yy | zz | yz | xz | xy | Energy (meV/atom) | Largest shift (Å) |
| --- | --- | --- | --- | --- | --- | --- | --- | --- |
| +xx | 0.275 | 0.131 | 0.143 | −0.035 | 0.041 | −0.026 | 0.085 | 0.025 |
| −xx | −0.297 | −0.134 | −0.153 | 0.040 | −0.047 | 0.029 | 0.090 | 0.025 |
| +yy | 0.130 | 0.345 | 0.136 | 0.065 | −0.008 | −0.048 | 0.105 | 0.021 |
| −yy | −0.136 | −0.364 | −0.147 | −0.072 | 0.011 | 0.045 | 0.109 | 0.020 |
| +zz | 0.144 | 0.136 | 0.299 | 0.014 | 0.016 | 0.009 | 0.088 | 0.013 |
| −zz | −0.153 | −0.146 | −0.312 | −0.014 | −0.017 | −0.008 | 0.094 | 0.013 |
| +yz | −0.039 | 0.066 | 0.011 | 0.115 | −0.024 | 0.013 | 0.037 | 0.013 |
| −yz | 0.036 | −0.070 | −0.017 | −0.116 | 0.024 | −0.014 | 0.037 | 0.013 |
| +xz | 0.043 | −0.010 | 0.015 | −0.024 | 0.096 | −0.026 | 0.028 | 0.017 |
| −xz | −0.046 | 0.008 | −0.018 | 0.024 | −0.097 | 0.026 | 0.032 | 0.017 |
| +xy | −0.028 | −0.047 | 0.008 | 0.014 | −0.026 | 0.108 | 0.035 | 0.010 |
| −xy | 0.027 | 0.046 | −0.009 | −0.013 | 0.026 | −0.109 | 0.035 | 0.010 |

Each column of the stiffness is the difference between two such stresses over 0.012. So C₁₁ = (0.275 − (−0.297))/0.012 = 47.7 GPa. Making the matrix symmetric and giving it the relaxed structure's symmetry changes no entry by more than 0.1 GPa.

| C (GPa) | xx | yy | zz | yz | xz | xy |
| --- | --- | --- | --- | --- | --- | --- |
| xx | 47.7 | 22.2 | 24.7 | −6.3 | 7.4 | −4.6 |
| yy | 22.2 | 59.0 | 23.5 | 11.4 | −1.6 | −7.7 |
| zz | 24.7 | 23.5 | 50.9 | 2.3 | 2.7 | 1.4 |
| yz | −6.3 | 11.4 | 2.3 | 19.3 | −4.0 | 2.3 |
| xz | 7.4 | −1.6 | 2.7 | −4.0 | 16.1 | −4.3 |
| xy | −4.6 | −7.7 | 1.4 | 2.3 | −4.3 | 18.1 |

Its least eigenvalue is 9.3 GPa, so it resists every strain. Its inverse is the compliance S, and one over the sum of S's upper left nine entries is the static bulk modulus under even pressure, 31.5 GPa.

#### Grüneisen parameters

The force constants were calculated again in each of the twelve strained cells. A mode with eigenvector e and angular frequency ω then has γᵢ = −⟨e|∂D/∂εᵢ|e⟩/(2ω²) = −∂ln ω/∂εᵢ, where D is the dynamical matrix, and its volume parameter is the mean of γ along x, y and z. The optical modes at Γ are these. Modes within 0.005 THz share their mean. No separate long-range electric term is added to the phonons, so the splitting of longitudinal from transverse optical modes is missing at Γ and rough near it.

| Mode | THz | Mostly | γ xx | γ yy | γ zz | γ volume |
| --- | --- | --- | --- | --- | --- | --- |
| 4 | 0.95 | Tl 60% | 0.41 | 0.21 | 0.54 | 0.39 |
| 5 | 1.08 | Tl 84% | 3.07 | 2.73 | 2.86 | 2.89 |
| 6 | 1.12 | Tl 84% | 3.42 | 2.72 | 2.86 | 3.00 |
| 7 | 1.17 | Tl 73% | 2.06 | 2.17 | 1.24 | 1.82 |
| 8 | 1.21 | Tl 56% | 1.39 | 0.52 | 0.86 | 0.92 |
| 9 | 1.25 | Tl 84% | 3.02 | 1.92 | 2.07 | 2.34 |
| 10 | 1.28 | Tl 73% | 3.23 | 1.47 | 2.22 | 2.31 |
| 11 | 1.36 | Tl 46% | 0.64 | 0.20 | 0.96 | 0.60 |
| 12 | 1.43 | Tl 52% | 0.30 | 0.53 | 1.78 | 0.87 |
| 13 | 1.47 | Tl 63% | 0.89 | 2.91 | 2.30 | 2.03 |
| 14 | 1.57 | Tl 64% | 2.75 | 2.14 | 2.63 | 2.51 |
| 15 | 1.59 | Tl 76% | 1.17 | 2.66 | 2.02 | 1.95 |
| 16 | 1.62 | Tl 46% | 2.60 | 2.07 | 1.99 | 2.22 |
| 17 | 1.71 | Tl 40% | 1.00 | 1.36 | 1.42 | 1.26 |
| 18 | 1.77 | O 30% | 2.76 | 1.70 | 0.94 | 1.80 |
| 19 | 1.82 | Rb 39% | 2.27 | 0.79 | 1.83 | 1.63 |
| 20 | 1.84 | Rb 33% | 2.34 | 0.98 | 1.57 | 1.63 |
| 21 | 1.95 | Rb 37% | 1.19 | 1.30 | 1.34 | 1.28 |
| 22 | 2.00 | O 48% | 2.40 | 2.21 | 3.74 | 2.78 |
| 23 | 2.02 | O 41% | 2.51 | 1.45 | 1.71 | 1.89 |
| 24 | 2.12 | O 41% | 2.54 | 1.54 | 2.67 | 2.25 |
| 25 | 2.13 | O 37% | 2.47 | 1.62 | 1.56 | 1.88 |
| 26 | 2.23 | O 45% | 1.94 | 1.00 | 2.50 | 1.82 |
| 27 | 2.26 | O 41% | 2.12 | 2.52 | 2.24 | 2.30 |
| 28 | 2.34 | O 50% | 2.41 | 1.76 | 2.18 | 2.12 |
| 29 | 2.43 | Rb 45% | 2.24 | 1.93 | 2.36 | 2.18 |
| 30 | 2.45 | Rb 39% | 1.90 | 2.59 | 1.57 | 2.02 |
| 31 | 2.50 | Rb 44% | 1.71 | 1.74 | 1.81 | 1.75 |
| 32 | 2.55 | Rb 37% | 2.09 | 2.32 | 2.08 | 2.17 |
| 33 | 2.61 | O 40% | 2.61 | 1.56 | 2.35 | 2.17 |
| 34 | 2.69 | Rb 33% | 1.55 | 2.65 | 1.76 | 1.99 |
| 35 | 2.76 | Rb 38% | 2.85 | 1.74 | 1.96 | 2.18 |
| 36 | 2.78 | Rb 36% | 2.06 | 1.65 | 2.10 | 1.93 |
| 37 | 2.82 | O 39% | 2.61 | 1.70 | 2.83 | 2.38 |
| 38 | 2.87 | K 46% | 2.37 | 2.29 | 2.43 | 2.36 |
| 39 | 2.90 | O 36% | 1.54 | 2.71 | 2.06 | 2.10 |
| 40 | 2.96 | Rb 42% | 1.80 | 3.09 | 2.53 | 2.48 |
| 41 | 3.03 | O 32% | 2.80 | 2.97 | 3.30 | 3.02 |
| 42 | 3.08 | K 39% | 1.64 | 3.25 | 2.52 | 2.47 |
| 43 | 3.14 | O 31% | 2.10 | 1.93 | 2.78 | 2.27 |
| 44 | 3.21 | O 37% | 2.48 | 2.69 | 2.52 | 2.56 |
| 45 | 3.25 | K 47% | 3.31 | 1.95 | 2.67 | 2.64 |
| 46 | 3.28 | O 37% | 2.79 | 2.46 | 2.64 | 2.63 |
| 47 | 3.49 | O 42% | 1.51 | 2.51 | 1.99 | 2.00 |
| 48 | 3.54 | K 43% | 2.86 | 1.86 | 2.96 | 2.56 |
| 49 | 3.57 | K 47% | 3.00 | 1.65 | 2.69 | 2.45 |
| 50 | 3.60 | K 39% | 2.53 | 1.90 | 2.56 | 2.33 |
| 51 | 3.62 | O 40% | 1.75 | 2.23 | 1.69 | 1.89 |
| 52 | 3.71 | K 38% | 2.46 | 2.38 | 3.12 | 2.66 |
| 53 | 3.74 | K 49% | 2.93 | 1.40 | 2.75 | 2.36 |
| 54 | 3.84 | K 48% | 2.17 | 1.52 | 2.14 | 1.94 |
| 55 | 3.91 | K 46% | 2.46 | 1.70 | 1.96 | 2.04 |
| 56 | 3.93 | K 49% | 1.86 | 2.29 | 3.31 | 2.49 |
| 57 | 3.97 | K 45% | 3.29 | 2.65 | 2.56 | 2.83 |
| 58 | 4.05 | K 41% | 2.80 | 2.25 | 2.28 | 2.44 |
| 59 | 4.16 | K 43% | 1.54 | 2.80 | 2.60 | 2.31 |
| 60 | 4.21 | K 48% | 2.32 | 1.99 | 2.41 | 2.24 |
| 61 | 4.54 | O 69% | 1.39 | 2.10 | 1.01 | 1.50 |
| 62 | 4.66 | O 83% | 1.55 | 1.66 | 1.26 | 1.49 |
| 63 | 4.71 | O 80% | 1.44 | 2.44 | 1.24 | 1.70 |
| 64 | 4.83 | O 89% | 1.44 | 1.65 | 1.35 | 1.48 |
| 65 | 4.85 | O 84% | 1.23 | 2.26 | 1.32 | 1.60 |
| 66 | 5.01 | O 84% | 1.80 | 1.91 | 1.34 | 1.68 |
| 67 | 5.21 | O 92% | 1.38 | 2.49 | 1.04 | 1.64 |
| 68 | 5.39 | O 92% | 1.66 | 2.10 | 0.98 | 1.58 |
| 69 | 5.39 | O 90% | 1.66 | 2.10 | 0.98 | 1.58 |
| 70 | 5.46 | O 91% | 1.80 | 2.19 | 0.95 | 1.65 |
| 71 | 5.54 | O 92% | 1.67 | 2.46 | 0.81 | 1.65 |
| 72 | 5.70 | O 95% | 1.55 | 2.54 | 1.07 | 1.72 |
| 73 | 6.85 | O 92% | 0.97 | 1.53 | 0.73 | 1.08 |
| 74 | 6.88 | O 92% | 0.95 | 1.43 | 0.72 | 1.03 |
| 75 | 7.93 | O 87% | 0.26 | 0.51 | −0.01 | 0.25 |
| 76 | 7.94 | O 89% | 0.29 | 0.45 | 0.06 | 0.27 |
| 77 | 8.03 | O 88% | 0.31 | 0.50 | 0.06 | 0.29 |
| 78 | 8.07 | O 93% | 0.26 | 0.43 | 0.19 | 0.29 |
| 79 | 8.10 | O 87% | 0.32 | 0.44 | 0.08 | 0.28 |
| 80 | 8.14 | O 97% | 0.22 | 0.31 | 0.38 | 0.30 |
| 81 | 8.39 | O 92% | 0.16 | 0.24 | 0.20 | 0.20 |
| 82 | 8.48 | O 92% | 0.18 | 0.29 | 0.32 | 0.26 |
| 83 | 8.62 | O 93% | 0.13 | 0.27 | 0.34 | 0.25 |
| 84 | 8.66 | O 92% | 0.19 | 0.29 | 0.35 | 0.27 |
| 85 | 9.46 | O 88% | 0.19 | 0.18 | 0.25 | 0.21 |
| 86 | 9.51 | O 87% | 0.28 | 0.22 | 0.27 | 0.25 |
| 87 | 9.60 | O 87% | 0.18 | 0.31 | 0.36 | 0.28 |
| 88 | 9.65 | O 88% | 0.22 | 0.31 | 0.35 | 0.29 |
| 89 | 9.87 | O 87% | 0.23 | 0.34 | 0.25 | 0.27 |
| 90 | 9.96 | O 87% | 0.38 | 0.39 | 0.30 | 0.36 |
| 91 | 10.07 | O 89% | 0.30 | 0.44 | 0.43 | 0.39 |
| 92 | 10.16 | O 90% | 0.35 | 0.45 | 0.51 | 0.44 |
| 93 | 10.61 | O 86% | 0.38 | 0.46 | 0.41 | 0.42 |
| 94 | 10.64 | O 86% | 0.36 | 0.46 | 0.36 | 0.39 |
| 95 | 10.76 | O 84% | 0.38 | 0.51 | 0.41 | 0.44 |
| 96 | 10.83 | O 85% | 0.37 | 0.53 | 0.46 | 0.45 |
| 97 | 11.67 | O 77% | 0.26 | 0.21 | 0.25 | 0.24 |
| 98 | 11.70 | O 77% | 0.25 | 0.22 | 0.26 | 0.24 |
| 99 | 11.73 | O 77% | 0.24 | 0.25 | 0.29 | 0.26 |
| 100 | 11.75 | O 77% | 0.27 | 0.26 | 0.28 | 0.27 |
| 101 | 12.19 | O 88% | 0.20 | 0.35 | 0.01 | 0.19 |
| 102 | 12.20 | O 88% | 0.23 | 0.37 | 0.06 | 0.22 |
| 103 | 12.31 | O 90% | 0.19 | 0.33 | 0.07 | 0.20 |
| 104 | 12.34 | O 90% | 0.21 | 0.34 | 0.07 | 0.21 |
| 105 | 12.72 | O 65% | 0.16 | 0.15 | 0.21 | 0.17 |
| 106 | 12.74 | O 66% | 0.18 | 0.16 | 0.19 | 0.18 |
| 107 | 13.13 | O 94% | 0.21 | 0.40 | −0.04 | 0.19 |
| 108 | 13.43 | O 97% | 0.26 | 0.48 | 0.03 | 0.26 |
| 109 | 14.40 | O 50% | 0.03 | 0.06 | 0.05 | 0.05 |
| 110 | 14.45 | P 50% | 0.05 | 0.05 | 0.09 | 0.06 |
| 111 | 14.59 | O 66% | −0.04 | −0.12 | −0.04 | −0.07 |
| 112 | 14.62 | O 66% | −0.02 | −0.09 | −0.03 | −0.05 |
| 113 | 14.73 | O 67% | −0.03 | −0.09 | −0.02 | −0.04 |
| 114 | 14.75 | O 66% | −0.01 | −0.06 | −0.02 | −0.03 |
| 115 | 15.15 | O 61% | 0.00 | 0.07 | −0.01 | 0.02 |
| 116 | 15.18 | O 61% | 0.02 | 0.08 | −0.01 | 0.03 |
| 117 | 15.41 | O 62% | 0.06 | 0.05 | 0.03 | 0.05 |
| 118 | 15.47 | O 62% | 0.07 | 0.03 | 0.05 | 0.05 |
| 119 | 16.41 | O 86% | 0.23 | 0.38 | 0.13 | 0.25 |
| 120 | 16.44 | O 80% | 0.12 | 0.30 | −0.02 | 0.13 |
| 121 | 16.46 | O 85% | 0.21 | 0.37 | 0.09 | 0.22 |
| 122 | 16.90 | O 75% | 0.04 | 0.10 | −0.01 | 0.05 |
| 123 | 17.14 | O 63% | −0.03 | −0.18 | 0.12 | −0.03 |
| 124 | 17.20 | O 67% | 0.02 | −0.08 | 0.07 | 0.00 |
| 125 | 17.38 | O 85% | 0.23 | 0.31 | 0.14 | 0.23 |
| 126 | 17.41 | O 85% | 0.22 | 0.34 | 0.15 | 0.24 |
| 127 | 17.43 | O 85% | 0.25 | 0.37 | 0.18 | 0.27 |
| 128 | 17.47 | O 85% | 0.24 | 0.37 | 0.15 | 0.25 |
| 129 | 18.12 | O 77% | 0.13 | 0.20 | 0.07 | 0.14 |
| 130 | 18.15 | O 77% | 0.14 | 0.20 | 0.09 | 0.14 |
| 131 | 18.20 | O 77% | 0.17 | 0.23 | 0.08 | 0.16 |
| 132 | 18.22 | O 78% | 0.16 | 0.24 | 0.12 | 0.17 |
| 133 | 19.63 | O 61% | 0.28 | 0.45 | 0.19 | 0.31 |
| 134 | 19.66 | O 61% | 0.28 | 0.45 | 0.17 | 0.30 |
| 135 | 20.81 | O 53% | 0.21 | 0.34 | 0.18 | 0.24 |
| 136 | 20.83 | O 53% | 0.23 | 0.34 | 0.19 | 0.25 |
| 137 | 20.91 | O 53% | 0.25 | 0.34 | 0.17 | 0.25 |
| 138 | 20.94 | O 53% | 0.24 | 0.34 | 0.17 | 0.25 |
| 139 | 23.13 | P 56% | 0.20 | 0.28 | 0.19 | 0.22 |
| 140 | 23.16 | P 56% | 0.20 | 0.28 | 0.21 | 0.23 |
| 141 | 23.20 | P 56% | 0.23 | 0.33 | 0.21 | 0.26 |
| 142 | 23.24 | P 56% | 0.20 | 0.32 | 0.22 | 0.25 |
| 143 | 24.22 | P 61% | 0.22 | 0.32 | 0.21 | 0.25 |
| 144 | 24.36 | P 60% | 0.23 | 0.33 | 0.22 | 0.26 |
| 145 | 26.72 | O 88% | 0.08 | 0.08 | 0.11 | 0.09 |
| 146 | 26.88 | O 88% | 0.08 | 0.07 | 0.12 | 0.09 |
| 147 | 28.50 | O 82% | 0.05 | 0.06 | 0.05 | 0.05 |
| 148 | 28.53 | O 82% | 0.07 | 0.05 | 0.03 | 0.05 |
| 149 | 28.79 | O 82% | 0.06 | 0.01 | 0.06 | 0.04 |
| 150 | 28.91 | O 82% | 0.09 | 0.00 | 0.10 | 0.06 |
| 151 | 30.17 | O 85% | −0.01 | 0.04 | −0.04 | 0.00 |
| 152 | 30.21 | O 85% | −0.01 | 0.05 | −0.02 | 0.01 |
| 153 | 30.35 | O 85% | 0.00 | 0.02 | −0.01 | 0.00 |
| 154 | 30.45 | O 85% | 0.01 | 0.02 | −0.01 | 0.01 |
| 155 | 30.72 | O 91% | 0.01 | 0.03 | −0.02 | 0.01 |
| 156 | 31.04 | O 98% | 0.02 | 0.02 | 0.04 | 0.03 |
| 157 | 32.42 | O 75% | 0.16 | 0.19 | 0.13 | 0.16 |
| 158 | 32.93 | O 76% | 0.15 | 0.18 | 0.16 | 0.16 |
| 159 | 33.01 | O 76% | 0.16 | 0.18 | 0.15 | 0.16 |
| 160 | 33.15 | O 75% | 0.16 | 0.18 | 0.16 | 0.16 |
| 161 | 33.22 | O 75% | 0.17 | 0.17 | 0.15 | 0.16 |
| 162 | 33.62 | O 67% | 0.18 | 0.21 | 0.11 | 0.16 |
| 163 | 33.93 | O 73% | 0.14 | 0.16 | 0.13 | 0.14 |
| 164 | 34.04 | O 73% | 0.16 | 0.15 | 0.13 | 0.14 |
| 165 | 34.11 | O 73% | 0.16 | 0.16 | 0.13 | 0.15 |
| 166 | 34.14 | O 73% | 0.14 | 0.17 | 0.13 | 0.15 |
| 167 | 34.52 | O 70% | 0.14 | 0.17 | 0.11 | 0.14 |
| 168 | 34.68 | O 70% | 0.16 | 0.18 | 0.11 | 0.15 |
| 169 | 37.68 | O 54% | 0.11 | 0.13 | 0.15 | 0.13 |
| 170 | 37.90 | O 54% | 0.11 | 0.13 | 0.18 | 0.14 |
| 171 | 37.98 | O 54% | 0.10 | 0.12 | 0.19 | 0.14 |
| 172 | 38.09 | O 54% | 0.14 | 0.11 | 0.18 | 0.14 |
| 173 | 38.13 | O 54% | 0.12 | 0.14 | 0.19 | 0.15 |
| 174 | 38.20 | O 53% | 0.16 | 0.11 | 0.17 | 0.15 |
| 175 | 38.34 | O 54% | 0.13 | 0.11 | 0.20 | 0.15 |
| 176 | 38.48 | O 53% | 0.15 | 0.11 | 0.19 | 0.15 |
| 177 | 38.56 | O 53% | 0.13 | 0.11 | 0.16 | 0.14 |
| 178 | 38.62 | O 53% | 0.14 | 0.11 | 0.18 | 0.14 |
| 179 | 38.62 | O 53% | 0.14 | 0.11 | 0.18 | 0.14 |
| 180 | 38.83 | O 53% | 0.12 | 0.13 | 0.18 | 0.14 |

Over the whole mesh, with the branches numbered by frequency at each wave vector:

| Branch | Range (THz) | Mean γ | Its standard deviation | Heat capacity at 300 K (k) | Mostly |
| --- | --- | --- | --- | --- | --- |
| 1 | 0.06 to 1.00 | 1.46 | 1.40 | 0.992 | Tl 54% |
| 2 | 0.23 to 1.03 | 2.01 | 0.90 | 0.998 | Tl 65% |
| 3 | 0.44 to 1.09 | 1.99 | 0.64 | 0.998 | Tl 68% |
| 4 | 0.92 to 1.15 | 1.94 | 0.71 | 0.998 | Tl 73% |
| 5 | 1.03 to 1.18 | 1.86 | 0.42 | 0.997 | Tl 76% |
| 6 | 1.09 to 1.23 | 2.18 | 0.41 | 0.997 | Tl 77% |
| 7 | 1.13 to 1.26 | 2.10 | 0.37 | 0.997 | Tl 76% |
| 8 | 1.19 to 1.31 | 2.02 | 0.32 | 0.997 | Tl 74% |
| 9 | 1.20 to 1.34 | 1.92 | 0.29 | 0.996 | Tl 74% |
| 10 | 1.25 to 1.40 | 1.91 | 0.36 | 0.996 | Tl 67% |
| 11 | 1.33 to 1.46 | 1.62 | 0.40 | 0.996 | Tl 60% |
| 12 | 1.39 to 1.50 | 1.74 | 0.37 | 0.996 | Tl 53% |
| 13 | 1.42 to 1.55 | 1.86 | 0.37 | 0.995 | Tl 54% |
| 14 | 1.47 to 1.66 | 1.75 | 0.33 | 0.995 | Tl 44% |
| 15 | 1.54 to 1.72 | 1.78 | 0.37 | 0.994 | Tl 37% |
| 16 | 1.61 to 1.76 | 1.66 | 0.25 | 0.994 | Tl 30% |
| 17 | 1.65 to 1.83 | 1.59 | 0.22 | 0.994 | O 29% |
| 18 | 1.68 to 1.87 | 1.61 | 0.26 | 0.993 | O 32% |
| 19 | 1.76 to 1.94 | 1.62 | 0.23 | 0.993 | O 34% |
| 20 | 1.81 to 1.99 | 1.73 | 0.25 | 0.992 | O 34% |
| 21 | 1.88 to 2.06 | 1.77 | 0.23 | 0.992 | O 34% |
| 22 | 1.91 to 2.11 | 1.76 | 0.24 | 0.991 | O 35% |
| 23 | 1.98 to 2.17 | 1.81 | 0.26 | 0.991 | O 37% |
| 24 | 2.03 to 2.22 | 1.84 | 0.28 | 0.990 | O 38% |
| 25 | 2.09 to 2.30 | 1.90 | 0.23 | 0.990 | O 39% |
| 26 | 2.17 to 2.33 | 1.93 | 0.23 | 0.989 | O 40% |
| 27 | 2.22 to 2.41 | 2.04 | 0.23 | 0.989 | O 41% |
| 28 | 2.28 to 2.47 | 2.05 | 0.20 | 0.988 | O 41% |
| 29 | 2.35 to 2.54 | 2.17 | 0.21 | 0.987 | O 42% |
| 30 | 2.41 to 2.59 | 2.14 | 0.20 | 0.987 | O 40% |
| 31 | 2.45 to 2.63 | 2.22 | 0.22 | 0.986 | O 38% |
| 32 | 2.53 to 2.67 | 2.22 | 0.20 | 0.986 | O 38% |
| 33 | 2.59 to 2.73 | 2.26 | 0.20 | 0.985 | O 34% |
| 34 | 2.62 to 2.77 | 2.32 | 0.18 | 0.984 | Rb 35% |
| 35 | 2.71 to 2.83 | 2.35 | 0.17 | 0.984 | Rb 36% |
| 36 | 2.76 to 2.89 | 2.34 | 0.16 | 0.983 | Rb 36% |
| 37 | 2.82 to 2.93 | 2.41 | 0.19 | 0.983 | Rb 34% |
| 38 | 2.87 to 2.97 | 2.34 | 0.20 | 0.982 | Rb 33% |
| 39 | 2.91 to 3.03 | 2.38 | 0.21 | 0.982 | Rb 32% |
| 40 | 2.95 to 3.08 | 2.45 | 0.21 | 0.981 | O 33% |
| 41 | 3.00 to 3.12 | 2.54 | 0.22 | 0.980 | O 32% |
| 42 | 3.07 to 3.19 | 2.52 | 0.20 | 0.979 | O 32% |
| 43 | 3.13 to 3.24 | 2.45 | 0.20 | 0.979 | O 34% |
| 44 | 3.17 to 3.28 | 2.45 | 0.20 | 0.978 | O 34% |
| 45 | 3.26 to 3.34 | 2.44 | 0.22 | 0.977 | O 35% |
| 46 | 3.31 to 3.41 | 2.40 | 0.19 | 0.976 | O 38% |
| 47 | 3.37 to 3.48 | 2.30 | 0.21 | 0.975 | O 37% |
| 48 | 3.42 to 3.56 | 2.40 | 0.22 | 0.975 | O 37% |
| 49 | 3.49 to 3.63 | 2.39 | 0.20 | 0.974 | O 36% |
| 50 | 3.54 to 3.67 | 2.37 | 0.14 | 0.973 | O 37% |
| 51 | 3.60 to 3.73 | 2.39 | 0.16 | 0.972 | O 36% |
| 52 | 3.65 to 3.80 | 2.37 | 0.14 | 0.971 | K 41% |
| 53 | 3.69 to 3.85 | 2.32 | 0.15 | 0.970 | K 41% |
| 54 | 3.75 to 3.88 | 2.24 | 0.17 | 0.970 | K 42% |
| 55 | 3.79 to 3.93 | 2.25 | 0.15 | 0.969 | K 48% |
| 56 | 3.83 to 3.98 | 2.19 | 0.15 | 0.968 | K 50% |
| 57 | 3.90 to 4.08 | 2.20 | 0.18 | 0.967 | K 46% |
| 58 | 3.95 to 4.19 | 2.12 | 0.14 | 0.965 | K 44% |
| 59 | 4.05 to 4.27 | 2.14 | 0.14 | 0.964 | K 46% |
| 60 | 4.14 to 4.48 | 1.88 | 0.14 | 0.962 | K 49% |
| 61 | 4.29 to 4.63 | 1.76 | 0.17 | 0.959 | O 64% |
| 62 | 4.49 to 4.74 | 1.65 | 0.08 | 0.956 | O 78% |
| 63 | 4.62 to 4.81 | 1.59 | 0.07 | 0.954 | O 80% |
| 64 | 4.68 to 4.89 | 1.55 | 0.07 | 0.952 | O 83% |
| 65 | 4.82 to 5.00 | 1.54 | 0.07 | 0.951 | O 84% |
| 66 | 4.94 to 5.13 | 1.61 | 0.04 | 0.948 | O 87% |
| 67 | 5.03 to 5.26 | 1.58 | 0.04 | 0.945 | O 89% |
| 68 | 5.14 to 5.38 | 1.59 | 0.04 | 0.943 | O 90% |
| 69 | 5.30 to 5.43 | 1.63 | 0.05 | 0.941 | O 92% |
| 70 | 5.36 to 5.48 | 1.60 | 0.05 | 0.940 | O 92% |
| 71 | 5.53 to 5.58 | 1.75 | 0.03 | 0.937 | O 94% |
| 72 | 5.65 to 5.78 | 1.71 | 0.03 | 0.934 | O 95% |
| 73 | 6.83 to 6.93 | 0.96 | 0.09 | 0.905 | O 92% |
| 74 | 6.87 to 6.98 | 0.96 | 0.07 | 0.904 | O 92% |
| 75 | 7.00 to 7.91 | 0.56 | 0.18 | 0.892 | O 89% |
| 76 | 7.14 to 7.96 | 0.56 | 0.17 | 0.889 | O 90% |
| 77 | 8.02 to 8.19 | 0.28 | 0.01 | 0.871 | O 97% |
| 78 | 8.07 to 8.23 | 0.30 | 0.02 | 0.869 | O 97% |
| 79 | 8.12 to 8.39 | 0.26 | 0.03 | 0.866 | O 94% |
| 80 | 8.15 to 8.53 | 0.27 | 0.04 | 0.863 | O 93% |
| 81 | 8.35 to 8.82 | 0.20 | 0.02 | 0.856 | O 89% |
| 82 | 8.43 to 8.86 | 0.20 | 0.04 | 0.854 | O 88% |
| 83 | 8.52 to 9.01 | 0.21 | 0.03 | 0.852 | O 88% |
| 84 | 8.61 to 9.08 | 0.23 | 0.03 | 0.849 | O 89% |
| 85 | 9.45 to 9.79 | 0.23 | 0.01 | 0.825 | O 87% |
| 86 | 9.51 to 9.84 | 0.26 | 0.01 | 0.822 | O 87% |
| 87 | 9.59 to 9.94 | 0.28 | 0.01 | 0.820 | O 87% |
| 88 | 9.63 to 10.08 | 0.29 | 0.02 | 0.818 | O 87% |
| 89 | 9.86 to 10.22 | 0.29 | 0.03 | 0.813 | O 86% |
| 90 | 9.94 to 10.27 | 0.33 | 0.04 | 0.809 | O 87% |
| 91 | 10.08 to 10.30 | 0.40 | 0.03 | 0.806 | O 88% |
| 92 | 10.15 to 10.36 | 0.40 | 0.05 | 0.803 | O 88% |
| 93 | 10.32 to 10.60 | 0.41 | 0.02 | 0.797 | O 87% |
| 94 | 10.41 to 10.71 | 0.42 | 0.04 | 0.792 | O 86% |
| 95 | 10.44 to 10.89 | 0.36 | 0.07 | 0.787 | O 82% |
| 96 | 10.50 to 11.01 | 0.38 | 0.07 | 0.783 | O 81% |
| 97 | 11.00 to 11.66 | 0.25 | 0.04 | 0.766 | O 84% |
| 98 | 11.11 to 11.72 | 0.27 | 0.04 | 0.764 | O 84% |
| 99 | 11.18 to 11.80 | 0.25 | 0.06 | 0.761 | O 83% |
| 100 | 11.22 to 11.86 | 0.27 | 0.06 | 0.759 | O 83% |
| 101 | 11.91 to 12.34 | 0.20 | 0.01 | 0.738 | O 76% |
| 102 | 11.94 to 12.36 | 0.21 | 0.02 | 0.738 | O 76% |
| 103 | 12.32 to 12.62 | 0.18 | 0.02 | 0.724 | O 75% |
| 104 | 12.35 to 12.65 | 0.20 | 0.01 | 0.723 | O 75% |
| 105 | 12.70 to 13.07 | 0.21 | 0.03 | 0.711 | O 84% |
| 106 | 12.72 to 13.14 | 0.22 | 0.03 | 0.709 | O 85% |
| 107 | 13.12 to 13.36 | 0.23 | 0.02 | 0.699 | O 95% |
| 108 | 13.26 to 13.49 | 0.27 | 0.01 | 0.692 | O 96% |
| 109 | 14.36 to 14.76 | 0.01 | 0.03 | 0.649 | O 58% |
| 110 | 14.41 to 14.81 | 0.02 | 0.03 | 0.646 | O 58% |
| 111 | 14.52 to 14.95 | 0.00 | 0.04 | 0.642 | O 61% |
| 112 | 14.57 to 15.02 | −0.02 | 0.04 | 0.640 | O 64% |
| 113 | 14.68 to 15.07 | −0.01 | 0.03 | 0.636 | O 64% |
| 114 | 14.75 to 15.12 | 0.00 | 0.03 | 0.634 | O 63% |
| 115 | 14.95 to 15.30 | 0.01 | 0.02 | 0.629 | O 61% |
| 116 | 15.10 to 15.43 | 0.02 | 0.03 | 0.623 | O 62% |
| 117 | 15.18 to 15.63 | 0.02 | 0.04 | 0.618 | O 63% |
| 118 | 15.39 to 15.99 | 0.03 | 0.04 | 0.610 | O 62% |
| 119 | 15.64 to 16.45 | 0.07 | 0.11 | 0.590 | O 73% |
| 120 | 15.66 to 16.49 | 0.10 | 0.12 | 0.585 | O 75% |
| 121 | 16.46 to 16.84 | 0.21 | 0.07 | 0.573 | O 84% |
| 122 | 16.54 to 17.05 | 0.18 | 0.11 | 0.569 | O 82% |
| 123 | 16.83 to 17.23 | 0.19 | 0.12 | 0.557 | O 81% |
| 124 | 16.88 to 17.31 | 0.21 | 0.09 | 0.555 | O 83% |
| 125 | 17.27 to 17.78 | 0.10 | 0.07 | 0.541 | O 74% |
| 126 | 17.32 to 17.84 | 0.12 | 0.07 | 0.538 | O 76% |
| 127 | 17.43 to 17.90 | 0.20 | 0.04 | 0.534 | O 82% |
| 128 | 17.47 to 17.92 | 0.22 | 0.03 | 0.533 | O 83% |
| 129 | 17.91 to 18.11 | 0.14 | 0.02 | 0.522 | O 77% |
| 130 | 17.96 to 18.16 | 0.16 | 0.01 | 0.520 | O 78% |
| 131 | 17.98 to 18.22 | 0.16 | 0.01 | 0.518 | O 78% |
| 132 | 18.03 to 18.25 | 0.16 | 0.01 | 0.517 | O 77% |
| 133 | 19.63 to 19.88 | 0.30 | 0.01 | 0.462 | O 61% |
| 134 | 19.67 to 19.96 | 0.30 | 0.01 | 0.460 | O 61% |
| 135 | 20.00 to 20.83 | 0.27 | 0.02 | 0.442 | O 56% |
| 136 | 20.05 to 20.89 | 0.27 | 0.02 | 0.439 | O 56% |
| 137 | 20.89 to 22.01 | 0.24 | 0.01 | 0.407 | O 51% |
| 138 | 20.94 to 22.07 | 0.24 | 0.01 | 0.405 | O 51% |
| 139 | 22.09 to 23.12 | 0.23 | 0.00 | 0.371 | P 54% |
| 140 | 22.12 to 23.15 | 0.23 | 0.00 | 0.370 | P 54% |
| 141 | 23.21 to 23.95 | 0.24 | 0.00 | 0.342 | P 58% |
| 142 | 23.25 to 24.04 | 0.25 | 0.00 | 0.341 | P 57% |
| 143 | 24.05 to 24.43 | 0.26 | 0.00 | 0.325 | P 59% |
| 144 | 24.13 to 24.64 | 0.27 | 0.01 | 0.321 | P 59% |
| 145 | 26.71 to 27.54 | 0.08 | 0.00 | 0.255 | O 87% |
| 146 | 26.87 to 27.91 | 0.08 | 0.01 | 0.250 | O 87% |
| 147 | 27.55 to 28.63 | 0.06 | 0.01 | 0.231 | O 83% |
| 148 | 27.78 to 29.15 | 0.06 | 0.01 | 0.223 | O 83% |
| 149 | 28.67 to 29.44 | 0.04 | 0.01 | 0.210 | O 82% |
| 150 | 28.85 to 29.63 | 0.04 | 0.01 | 0.206 | O 81% |
| 151 | 29.57 to 30.17 | 0.02 | 0.01 | 0.195 | O 83% |
| 152 | 29.65 to 30.28 | 0.02 | 0.01 | 0.193 | O 83% |
| 153 | 30.28 to 30.69 | 0.00 | 0.00 | 0.184 | O 87% |
| 154 | 30.45 to 30.84 | 0.01 | 0.00 | 0.181 | O 89% |
| 155 | 30.73 to 30.99 | 0.01 | 0.00 | 0.177 | O 93% |
| 156 | 30.98 to 31.13 | 0.03 | 0.00 | 0.174 | O 96% |
| 157 | 32.44 to 32.91 | 0.16 | 0.00 | 0.148 | O 74% |
| 158 | 32.69 to 33.14 | 0.16 | 0.00 | 0.145 | O 74% |
| 159 | 32.99 to 33.39 | 0.16 | 0.00 | 0.142 | O 73% |
| 160 | 33.09 to 33.44 | 0.16 | 0.00 | 0.140 | O 74% |
| 161 | 33.15 to 33.47 | 0.16 | 0.00 | 0.139 | O 74% |
| 162 | 33.26 to 33.92 | 0.15 | 0.01 | 0.135 | O 72% |
| 163 | 33.53 to 34.04 | 0.15 | 0.00 | 0.133 | O 73% |
| 164 | 33.61 to 34.15 | 0.15 | 0.00 | 0.131 | O 73% |
| 165 | 34.06 to 34.36 | 0.15 | 0.00 | 0.127 | O 72% |
| 166 | 34.13 to 34.47 | 0.15 | 0.00 | 0.125 | O 71% |
| 167 | 34.46 to 34.63 | 0.15 | 0.00 | 0.123 | O 70% |
| 168 | 34.57 to 34.82 | 0.15 | 0.00 | 0.121 | O 70% |
| 169 | 37.63 to 37.78 | 0.13 | 0.00 | 0.088 | O 54% |
| 170 | 37.79 to 37.95 | 0.14 | 0.00 | 0.086 | O 54% |
| 171 | 37.89 to 38.03 | 0.14 | 0.00 | 0.085 | O 54% |
| 172 | 38.01 to 38.14 | 0.14 | 0.00 | 0.084 | O 54% |
| 173 | 38.12 to 38.24 | 0.15 | 0.00 | 0.083 | O 54% |
| 174 | 38.19 to 38.30 | 0.15 | 0.00 | 0.083 | O 54% |
| 175 | 38.24 to 38.40 | 0.15 | 0.00 | 0.082 | O 53% |
| 176 | 38.32 to 38.53 | 0.15 | 0.01 | 0.081 | O 53% |
| 177 | 38.40 to 38.71 | 0.15 | 0.01 | 0.080 | O 53% |
| 178 | 38.48 to 39.09 | 0.15 | 0.01 | 0.079 | O 53% |
| 179 | 38.66 to 39.39 | 0.15 | 0.01 | 0.076 | O 53% |
| 180 | 38.89 to 39.97 | 0.14 | 0.01 | 0.072 | O 53% |

#### Expansion to first order

Warming at a fixed cell builds up a thermal pressure, positive in compression, whose slope with temperature is Σ c·γᵢ/V over the modes, where c is a mode's heat capacity. Letting the cell yield turns that into α = S·Σ c·γ/V. At 300 K, Cv = 2.0517 k per atom and V = 15.641 Å³ per atom, so Cv/V = 1.8110 MPa/K.

| Direction | γ, weighted by heat capacity | Thermal pressure's slope (MPa/K) | α (10⁻⁶/K) |
| --- | --- | --- | --- |
| xx | 1.303 | 2.359 | 31.53 |
| yy | 1.255 | 2.273 | 21.52 |
| zz | 1.209 | 2.190 | 19.48 |
| yz | −0.038 | −0.069 | −13.66 |
| xz | −0.044 | −0.080 | −22.84 |
| xy | −0.074 | −0.135 | 4.56 |

The first three add up to a volume coefficient of 72.5×10⁻⁶/K, and the shears are engineering strains. The tensor's principal values are 10.4, 22.0, 40.1×10⁻⁶/K. Zero-point motion alone swells the static cell by 0.84% in volume. The heat capacity at constant pressure adds T·V·α·C·α, which is 0.0571 k per atom at 300 K.

| T (K) | γ = αBV/Cv | α along a (10⁻⁶/K) | along b | along c | α volume | Volume over the static one (%) | Cp (J/(K mol of atoms)) |
| --- | --- | --- | --- | --- | --- | --- | --- |
| 30 | 2.008 | 11.05 | 4.97 | 4.16 | 20.80 | 0.859 | 3.073 |
| 40 | 2.038 | 15.29 | 7.79 | 6.63 | 30.61 | 0.885 | 4.462 |
| 50 | 2.038 | 18.62 | 10.20 | 8.67 | 38.64 | 0.920 | 5.640 |
| 75 | 1.965 | 23.84 | 14.36 | 11.92 | 51.75 | 1.034 | 7.866 |
| 100 | 1.848 | 26.56 | 16.79 | 13.62 | 58.90 | 1.174 | 9.546 |
| 125 | 1.730 | 28.14 | 18.30 | 14.60 | 63.16 | 1.327 | 10.966 |
| 150 | 1.626 | 29.15 | 19.33 | 15.21 | 65.94 | 1.488 | 12.216 |
| 200 | 1.462 | 30.34 | 20.61 | 15.92 | 69.30 | 1.827 | 14.334 |
| 250 | 1.345 | 31.03 | 21.39 | 16.32 | 71.25 | 2.179 | 16.074 |
| 300 | 1.260 | 31.49 | 21.90 | 16.59 | 72.53 | 2.539 | 17.534 |
| 350 | 1.196 | 31.82 | 22.25 | 16.79 | 73.45 | 2.904 | 18.769 |
| 400 | 1.147 | 32.06 | 22.52 | 16.95 | 74.13 | 3.273 | 19.815 |
| 450 | 1.109 | 32.25 | 22.72 | 17.08 | 74.66 | 3.645 | 20.703 |
| 500 | 1.079 | 32.40 | 22.87 | 17.19 | 75.08 | 4.019 | 21.459 |
| 600 | 1.037 | 32.62 | 23.10 | 17.35 | 75.69 | 4.773 | 22.662 |
| 700 | 1.009 | 32.77 | 23.24 | 17.46 | 76.10 | 5.532 | 23.566 |

Under 30 K the mesh is too coarse for the few modes that count. By 800 K the strain from warming has passed 1.7% in the mean or 3% in one direction, and a theory of first order gives no value.

#### The quasi-harmonic approximation over volume

At each of these volumes the cell's shape and the atoms were relaxed in the static potential, and the phonons were calculated again. Energies are in meV per atom, the static one being measured from the static minimum.

| Change (%) | Volume (Å³/atom) | Static energy | Static pressure (GPa) | Lowest mode (THz) | Mean (THz) | Phonons' free energy at 0 K | 300 K | 600 K | 900 K | In the fit |
| --- | --- | --- | --- | --- | --- | --- | --- | --- | --- | --- |
| −3.5 | 15.094 | 2.03 | 1.230 | 0.08 | 13.764 | 85.38 | 48.39 | −44.43 | −171.57 | no |
| −2.0 | 15.329 | 0.64 | 0.671 | 0.06 | 13.699 | 84.98 | 47.28 | −46.50 | −174.63 | no |
| −1.0 | 15.485 | 0.16 | 0.325 | 0.05 | 13.656 | 84.72 | 46.53 | −47.91 | −176.72 | no |
| 0.0 | 15.641 | 0.00 | 0.000 | 0.07 | 13.614 | 84.46 | 45.75 | −49.38 | −178.89 | no |
| 1.0 | 15.798 | 0.15 | −0.304 | 0.02i | 13.574 | 84.20 | 44.98 | −50.81 | −181.01 | no |
| 2.0 | 15.954 | 0.59 | −0.589 | 0.03 | 13.535 | 83.96 | 44.22 | −52.24 | −183.12 | no |
| 3.5 | 16.189 | 1.74 | −0.981 | 0.06i | 13.479 | 83.62 | 43.09 | −54.39 | −186.29 | no |
| 5.0 | 16.424 | 3.44 | −1.332 | 0.09i | 13.426 | 83.29 | 41.98 | −56.50 | −189.43 | no |
| 7.0 | 16.736 | 6.45 | −1.733 | 0.11i | 13.360 | 82.88 | 40.42 | −59.47 | −193.84 | no |
| 9.5 | 17.127 | 11.16 | −2.114 | 0.15i | 13.292 | 82.46 | 38.75 | −62.67 | −198.59 | no |

Modes that are imaginary or under 0.1 THz are left out of the sums, and take their entropy with them. So the fit uses the longest run of volumes round the static one in which a real lowest mode keeps a third of its frequency, the share that is left out changes by under 0.05%, the cell relaxed, and the results lie on smooth curves.

Fewer than five volumes remain, or the least free energy lies outside them even at 0 K, so this route gives no value.

#### Error bars

The first-order calculation was repeated with a supercell of 1140 atoms, a mesh of 6×4×4 and strains of ±1.0%. Its lowest mode is 0.54i THz. At 300 K the two runs give the following.

| Run | α along a (10⁻⁶/K) | along b | along c | α volume | γ = αBV/Cv | Static B (GPa) | Cp (J/(K mol of atoms)) | Entropy (J/(K mol of atoms)) |
| --- | --- | --- | --- | --- | --- | --- | --- | --- |
| Main | 31.49 | 21.90 | 16.59 | 72.53 | 1.26 | 31.46 | 17.53 | 23.33 |
| Repeated | 30.21 | 22.13 | 17.42 | 72.19 | 1.25 | 31.47 | 17.52 | 23.33 |

The potential was tested against r²SCAN+rVV10 in a cell of 60 atoms of ordering F1-2576, at rest and with every atom moved at random by about 0.06 Å along each axis, one way and then the opposite way. The part of the forces that changes sign is harmonic, and the part that keeps its sign is anharmonic.

| Part | DFT's rms force (eV/Å) | The potential's over DFT's, by least squares | Rms miss |
| --- | --- | --- | --- |
| Harmonic | 3.1574 | 1.01 | 1% |
| Anharmonic | 1.2288 | 1.00 | 1% |

Scaling each set of constants to match DFT gives a further row. The expansion goes as the cubic constants over the square of the harmonic ones, γ as their plain ratio, B as the harmonic ones, and the entropy as −1.5R times their logarithm.

| Value | Source | Arithmetic | Change |
| --- | --- | --- | --- |
| Volume expansion, first order (10⁻⁶/K) | supercell, mesh and strain | 72.19 − 72.53 | −0.34 |
| Volume expansion, first order (10⁻⁶/K) | the overall force ratio to DFT | 72.53 × (1.01²/1.00 − 1) | 1.46 |
| Grüneisen parameter, αBV/Cv | supercell, mesh and strain | 1.25 − 1.26 | −0.01 |
| Grüneisen parameter, αBV/Cv | the overall force ratio to DFT | 1.26 × (1.01/1.00 − 1) | 0.01 |
| Cp (J/(K mol of atoms)) | supercell, mesh and strain | 17.52 − 17.53 | −0.01 |
| Cp (J/(K mol of atoms)) | the expansion's bar | 2 × 1.50/72.53 × 0.48, which is Cp − Cv | 0.02 |
| Vibrational entropy (J/(K mol of atoms)) | supercell, mesh and strain | 23.33 − 23.33 | 0.00 |
| Vibrational entropy (J/(K mol of atoms)) | the overall force ratio to DFT | 1.5R × ln 1.01 | 0.12 |
| Static bulk modulus (GPa) | supercell, mesh and strain | 31.47 − 31.46 | 0.01 |
| Static bulk modulus (GPa) | the overall force ratio to DFT | 31.46 × (1/1.01 − 1) | −0.31 |

A value's bar is the root of the sum of the squares of its changes, and at least one in the last place that is printed.

### Ordering F1-1

The ordering (P1, 60 atoms) was taken from DFT and relaxed again in the learned potential, since phonons need a structure at rest in the forces that are used. Its volume went from 15.485 to 15.608 Å³ per atom, a change of 0.8%, and the furthest that an atom moved within the cell was 0.045 Å. The conventional cell is then a = 7.614, b = 10.397 and c = 11.933 Å, with α = 85.5°, β = 84.6° and γ = 86.9°.

The force constants come from moving each of the 60 atoms of the primitive cell by ±0.02 Å along three axes, in a supercell of 2940 atoms whose shortest repeat is 38.1 Å. On a mesh of 8×6×6 wave vectors, which avoids Γ, the frequencies reach 40.13 THz and average 13.63 THz. The lowest is 0.13 THz, so none on this mesh is imaginary.

The softest interpolated modes were calculated again in supercells that hold their wave vectors, which are given in the conventional cell's reciprocal axes.

| q | Atoms in the supercell | Lowest mode as interpolated (THz) | Calculated directly (THz) |
| --- | --- | --- | --- |
| (−1/18, −1/18, 2/9) | 1080 | 0.21i | 0.38 |
| (0, 0, 1/8) | 480 | 0.20i | 0.19 |

The mesh's modes are spread as follows, per atom of the crystal. Each mode is divided among the elements by their shares of its kinetic energy.

| Frequency (THz) | All | O | P | K | Rb | Tl |
| --- | --- | --- | --- | --- | --- | --- |
| 0.00 to 1.34 | 0.1681 | 0.0205 | 0.0108 | 0.0037 | 0.0114 | 0.1217 |
| 1.34 to 2.68 | 0.3860 | 0.1227 | 0.0516 | 0.0289 | 0.1115 | 0.0713 |
| 2.68 to 4.01 | 0.3617 | 0.1315 | 0.0512 | 0.1021 | 0.0707 | 0.0062 |
| 4.01 to 5.35 | 0.2313 | 0.1450 | 0.0173 | 0.0630 | 0.0053 | 0.0006 |
| 5.35 to 6.69 | 0.0530 | 0.0493 | 0.0027 | 0.0007 | 0.0003 | 0.0000 |
| 6.69 to 8.03 | 0.0667 | 0.0604 | 0.0053 | 0.0006 | 0.0003 | 0.0001 |
| 8.03 to 9.37 | 0.1333 | 0.1224 | 0.0105 | 0.0003 | 0.0001 | 0.0000 |
| 9.37 to 10.70 | 0.1703 | 0.1477 | 0.0221 | 0.0003 | 0.0001 | 0.0000 |
| 10.70 to 12.04 | 0.1069 | 0.0882 | 0.0186 | 0.0001 | 0.0000 | 0.0000 |
| 12.04 to 13.38 | 0.1133 | 0.0929 | 0.0203 | 0.0001 | 0.0000 | 0.0000 |
| 13.38 to 14.72 | 0.0498 | 0.0331 | 0.0166 | 0.0000 | 0.0000 | 0.0000 |
| 14.72 to 16.05 | 0.1358 | 0.0851 | 0.0505 | 0.0001 | 0.0001 | 0.0000 |
| 16.05 to 17.39 | 0.1012 | 0.0818 | 0.0193 | 0.0000 | 0.0000 | 0.0000 |
| 17.39 to 18.73 | 0.1228 | 0.0959 | 0.0268 | 0.0000 | 0.0000 | 0.0000 |
| 18.73 to 20.07 | 0.0375 | 0.0228 | 0.0147 | 0.0000 | 0.0000 | 0.0000 |
| 20.07 to 21.41 | 0.0433 | 0.0236 | 0.0197 | 0.0000 | 0.0000 | 0.0000 |
| 21.41 to 22.74 | 0.0387 | 0.0187 | 0.0200 | 0.0000 | 0.0000 | 0.0000 |
| 22.74 to 24.08 | 0.0483 | 0.0209 | 0.0274 | 0.0000 | 0.0000 | 0.0000 |
| 24.08 to 25.42 | 0.0323 | 0.0132 | 0.0191 | 0.0000 | 0.0000 | 0.0000 |
| 26.76 to 28.10 | 0.0453 | 0.0390 | 0.0062 | 0.0000 | 0.0000 | 0.0000 |
| 28.10 to 29.43 | 0.0478 | 0.0391 | 0.0087 | 0.0000 | 0.0000 | 0.0000 |
| 29.43 to 30.77 | 0.0716 | 0.0606 | 0.0110 | 0.0000 | 0.0000 | 0.0000 |
| 30.77 to 32.11 | 0.0353 | 0.0335 | 0.0018 | 0.0000 | 0.0000 | 0.0000 |
| 32.11 to 33.45 | 0.0837 | 0.0618 | 0.0218 | 0.0000 | 0.0000 | 0.0000 |
| 33.45 to 34.79 | 0.1163 | 0.0833 | 0.0330 | 0.0000 | 0.0000 | 0.0000 |
| 37.46 to 38.80 | 0.1597 | 0.0857 | 0.0740 | 0.0000 | 0.0000 | 0.0000 |
| 38.80 to 40.14 | 0.0403 | 0.0213 | 0.0189 | 0.0000 | 0.0000 | 0.0000 |

#### Heat capacity and entropy

With x = hν/kT, a mode adds k·x²eˣ/(eˣ − 1)² to the heat capacity, k[x/(eˣ − 1) − ln(1 − e⁻ˣ)] to the entropy, and hν/2 + kT ln(1 − e⁻ˣ) to the free energy. These are averaged over the mesh, and given per atom. The mean square frequency is 325.61 THz², which corresponds to a Debye temperature of (h/k)·√(5⟨ν²⟩/3) = 1118 K.

| T (K) | Free energy (meV) | Energy (meV) | Entropy (k) | Cv (k) | Cv (J/(g K)) |
| --- | --- | --- | --- | --- | --- |
| 0 | 84.55 | 84.55 | 0.0000 | 0.0000 | 0.0000 |
| 30 | 84.40 | 84.89 | 0.1880 | 0.3676 | 0.0810 |
| 40 | 84.19 | 85.28 | 0.3168 | 0.5315 | 0.1171 |
| 50 | 83.86 | 85.80 | 0.4508 | 0.6707 | 0.1478 |
| 75 | 82.53 | 87.54 | 0.7758 | 0.9341 | 0.2059 |
| 100 | 80.53 | 89.78 | 1.0726 | 1.1320 | 0.2495 |
| 125 | 77.93 | 92.40 | 1.3435 | 1.2981 | 0.2861 |
| 150 | 74.76 | 95.36 | 1.5933 | 1.4434 | 0.3181 |
| 200 | 66.91 | 102.12 | 2.0433 | 1.6878 | 0.3720 |
| 250 | 57.23 | 109.83 | 2.4419 | 1.8863 | 0.4157 |
| 300 | 45.92 | 118.33 | 2.8009 | 2.0509 | 0.4520 |
| 350 | 33.14 | 127.47 | 3.1276 | 2.1883 | 0.4823 |
| 400 | 19.01 | 137.15 | 3.4276 | 2.3031 | 0.5076 |
| 450 | 3.63 | 147.29 | 3.7045 | 2.3987 | 0.5287 |
| 500 | −12.89 | 157.80 | 3.9615 | 2.4785 | 0.5463 |
| 600 | −49.07 | 179.72 | 4.4249 | 2.6008 | 0.5732 |
| 700 | −88.99 | 202.52 | 4.8327 | 2.6874 | 0.5923 |
| 800 | −132.23 | 225.96 | 5.1958 | 2.7499 | 0.6061 |
| 900 | −178.43 | 249.87 | 5.5225 | 2.7961 | 0.6163 |
| 1000 | −227.32 | 274.12 | 5.8190 | 2.8310 | 0.6240 |

#### Stiffness

The cell was strained by ±0.6% in each of the six Voigt directions, with shears as engineering strains, and its atoms were relaxed each time. x, y and z are the Cartesian axes in which the conventional cell's unit vectors are a = (1.000, 0.000, 0.000), b = (0.054, 0.999, 0.000), c = (0.094, 0.074, 0.993). Stresses are in GPa, and positive in tension.

| Strain | xx | yy | zz | yz | xz | xy | Energy (meV/atom) | Largest shift (Å) |
| --- | --- | --- | --- | --- | --- | --- | --- | --- |
| +xx | 0.277 | 0.136 | 0.147 | −0.037 | 0.050 | −0.029 | 0.085 | 0.023 |
| −xx | −0.295 | −0.139 | −0.155 | 0.041 | −0.056 | 0.033 | 0.089 | 0.023 |
| +yy | 0.135 | 0.342 | 0.134 | 0.061 | −0.007 | −0.046 | 0.104 | 0.020 |
| −yy | −0.141 | −0.361 | −0.144 | −0.068 | 0.010 | 0.043 | 0.105 | 0.020 |
| +zz | 0.147 | 0.134 | 0.298 | 0.007 | 0.021 | 0.010 | 0.091 | 0.013 |
| −zz | −0.155 | −0.143 | −0.307 | −0.007 | −0.021 | −0.008 | 0.093 | 0.014 |
| +yz | −0.040 | 0.062 | 0.004 | 0.119 | −0.022 | 0.014 | 0.035 | 0.012 |
| −yz | 0.038 | −0.067 | −0.009 | −0.119 | 0.022 | −0.014 | 0.038 | 0.012 |
| +xz | 0.052 | −0.009 | 0.021 | −0.022 | 0.092 | −0.027 | 0.030 | 0.018 |
| −xz | −0.054 | 0.008 | −0.022 | 0.022 | −0.092 | 0.027 | 0.027 | 0.018 |
| +xy | −0.031 | −0.047 | 0.008 | 0.014 | −0.027 | 0.110 | 0.036 | 0.012 |
| −xy | 0.031 | 0.045 | −0.009 | −0.014 | 0.027 | −0.111 | 0.036 | 0.012 |

Each column of the stiffness is the difference between two such stresses over 0.012. So C₁₁ = (0.277 − (−0.295))/0.012 = 47.7 GPa. Making the matrix symmetric and giving it the relaxed structure's symmetry changes no entry by more than 0.1 GPa.

| C (GPa) | xx | yy | zz | yz | xz | xy |
| --- | --- | --- | --- | --- | --- | --- |
| xx | 47.7 | 22.9 | 25.2 | −6.5 | 8.8 | −5.2 |
| yy | 22.9 | 58.6 | 23.1 | 10.8 | −1.4 | −7.5 |
| zz | 25.2 | 23.1 | 50.4 | 1.1 | 3.5 | 1.5 |
| yz | −6.5 | 10.8 | 1.1 | 19.9 | −3.6 | 2.3 |
| xz | 8.8 | −1.4 | 3.5 | −3.6 | 15.4 | −4.5 |
| xy | −5.2 | −7.5 | 1.5 | 2.3 | −4.5 | 18.4 |

Its least eigenvalue is 8.6 GPa, so it resists every strain. Its inverse is the compliance S, and one over the sum of S's upper left nine entries is the static bulk modulus under even pressure, 31.3 GPa.

#### Grüneisen parameters

The force constants were calculated again in each of the twelve strained cells. A mode with eigenvector e and angular frequency ω then has γᵢ = −⟨e|∂D/∂εᵢ|e⟩/(2ω²) = −∂ln ω/∂εᵢ, where D is the dynamical matrix, and its volume parameter is the mean of γ along x, y and z. The optical modes at Γ are these. Modes within 0.005 THz share their mean. No separate long-range electric term is added to the phonons, so the splitting of longitudinal from transverse optical modes is missing at Γ and rough near it.

| Mode | THz | Mostly | γ xx | γ yy | γ zz | γ volume |
| --- | --- | --- | --- | --- | --- | --- |
| 4 | 0.98 | Tl 75% | 0.34 | 1.68 | −0.08 | 0.65 |
| 5 | 1.07 | Tl 89% | 4.99 | 2.68 | 4.84 | 4.17 |
| 6 | 1.11 | Tl 65% | 0.89 | 0.37 | 0.90 | 0.72 |
| 7 | 1.14 | Tl 79% | 2.59 | 0.90 | 1.61 | 1.70 |
| 8 | 1.17 | Tl 66% | 0.26 | 0.64 | 0.27 | 0.39 |
| 9 | 1.19 | Tl 86% | 2.17 | 1.78 | 2.78 | 2.24 |
| 10 | 1.29 | Tl 68% | 1.05 | 1.28 | 1.31 | 1.21 |
| 11 | 1.35 | Tl 64% | 0.75 | 2.03 | 2.11 | 1.63 |
| 12 | 1.39 | Tl 69% | 1.93 | 3.03 | 2.16 | 2.37 |
| 13 | 1.43 | Tl 39% | 0.91 | 1.07 | 1.15 | 1.04 |
| 14 | 1.57 | Tl 69% | 0.60 | 2.22 | 2.09 | 1.64 |
| 15 | 1.58 | Tl 66% | 1.34 | 2.81 | 2.73 | 2.29 |
| 16 | 1.62 | Tl 45% | 2.21 | 1.77 | 2.79 | 2.26 |
| 17 | 1.66 | Tl 41% | 2.40 | 1.29 | 1.44 | 1.71 |
| 18 | 1.79 | O 37% | 2.07 | 1.62 | 2.07 | 1.92 |
| 19 | 1.82 | O 33% | 1.07 | 0.88 | 1.51 | 1.15 |
| 20 | 1.90 | O 40% | 1.99 | 1.28 | 1.67 | 1.64 |
| 21 | 1.96 | Rb 29% | 1.76 | 1.39 | 1.70 | 1.62 |
| 22 | 1.99 | O 36% | 2.20 | 2.03 | 1.87 | 2.03 |
| 23 | 2.07 | O 48% | 2.67 | 2.48 | 2.42 | 2.52 |
| 24 | 2.13 | O 36% | 3.00 | 1.77 | 2.06 | 2.28 |
| 25 | 2.22 | O 44% | 1.80 | 1.38 | 1.44 | 1.54 |
| 26 | 2.23 | O 42% | 1.84 | 1.47 | 1.43 | 1.58 |
| 27 | 2.26 | O 44% | 1.00 | 1.26 | 1.08 | 1.12 |
| 28 | 2.31 | Rb 49% | 2.43 | 1.73 | 2.09 | 2.08 |
| 29 | 2.34 | Rb 41% | 1.81 | 2.00 | 1.34 | 1.72 |
| 30 | 2.48 | Rb 53% | 1.64 | 1.94 | 1.36 | 1.65 |
| 31 | 2.50 | O 36% | 1.89 | 2.21 | 1.59 | 1.90 |
| 32 | 2.53 | O 38% | 1.94 | 2.25 | 2.11 | 2.10 |
| 33 | 2.59 | O 39% | 1.98 | 1.49 | 2.26 | 1.91 |
| 34 | 2.65 | Rb 45% | 2.14 | 2.27 | 2.16 | 2.19 |
| 35 | 2.71 | Rb 39% | 2.39 | 1.97 | 2.25 | 2.20 |
| 36 | 2.85 | O 39% | 1.92 | 1.87 | 2.14 | 1.98 |
| 37 | 2.87 | O 40% | 1.79 | 1.82 | 1.95 | 1.85 |
| 38 | 2.94 | O 36% | 2.29 | 1.18 | 1.41 | 1.63 |
| 39 | 3.02 | O 40% | 2.06 | 2.70 | 2.44 | 2.40 |
| 40 | 3.05 | O 36% | 2.30 | 2.59 | 2.62 | 2.51 |
| 41 | 3.13 | O 46% | 1.99 | 1.92 | 2.74 | 2.22 |
| 42 | 3.16 | O 36% | 1.22 | 2.55 | 2.76 | 2.17 |
| 43 | 3.24 | Rb 32% | 2.18 | 2.48 | 2.61 | 2.42 |
| 44 | 3.30 | K 48% | 2.15 | 3.06 | 2.53 | 2.58 |
| 45 | 3.32 | O 37% | 2.51 | 2.14 | 2.19 | 2.28 |
| 46 | 3.38 | K 46% | 1.57 | 3.91 | 2.37 | 2.61 |
| 47 | 3.40 | K 42% | 3.29 | 2.14 | 2.45 | 2.63 |
| 48 | 3.46 | K 41% | 1.75 | 3.28 | 2.41 | 2.48 |
| 49 | 3.51 | O 43% | 2.50 | 2.39 | 2.00 | 2.30 |
| 50 | 3.55 | O 38% | 1.72 | 2.18 | 1.49 | 1.80 |
| 51 | 3.67 | O 38% | 1.97 | 2.28 | 1.97 | 2.08 |
| 52 | 3.73 | K 42% | 1.62 | 4.10 | 2.84 | 2.85 |
| 53 | 3.74 | K 50% | 2.29 | 3.23 | 2.72 | 2.75 |
| 54 | 3.85 | O 41% | 2.02 | 2.79 | 2.43 | 2.42 |
| 55 | 3.93 | K 56% | 2.52 | 1.71 | 2.49 | 2.24 |
| 56 | 3.97 | K 48% | 2.29 | 1.87 | 2.09 | 2.08 |
| 57 | 4.20 | K 55% | 2.07 | 1.76 | 1.99 | 1.94 |
| 58 | 4.29 | K 47% | 1.90 | 1.14 | 2.58 | 1.87 |
| 59 | 4.38 | K 50% | 1.68 | 1.25 | 2.15 | 1.69 |
| 60 | 4.47 | K 55% | 1.92 | 1.64 | 2.83 | 2.13 |
| 61 | 4.70 | O 61% | 1.63 | 1.29 | 1.68 | 1.53 |
| 62 | 4.81 | O 81% | 1.56 | 1.99 | 1.40 | 1.65 |
| 63 | 4.82 | O 67% | 2.36 | 1.26 | 1.97 | 1.86 |
| 64 | 4.85 | O 81% | 1.53 | 1.48 | 1.39 | 1.47 |
| 65 | 4.90 | O 79% | 1.48 | 2.01 | 1.49 | 1.66 |
| 66 | 4.94 | O 85% | 1.51 | 2.14 | 1.44 | 1.70 |
| 67 | 5.14 | O 90% | 1.60 | 2.57 | 1.24 | 1.80 |
| 68 | 5.21 | O 90% | 1.60 | 2.47 | 1.21 | 1.76 |
| 69 | 5.42 | O 88% | 1.61 | 1.97 | 1.12 | 1.57 |
| 70 | 5.46 | O 90% | 1.68 | 2.07 | 0.82 | 1.52 |
| 71 | 5.68 | O 94% | 1.75 | 2.33 | 0.86 | 1.64 |
| 72 | 5.77 | O 94% | 1.69 | 2.51 | 0.71 | 1.63 |
| 73 | 6.85 | O 91% | 0.92 | 1.47 | 0.70 | 1.03 |
| 74 | 6.86 | O 92% | 0.87 | 1.51 | 0.85 | 1.08 |
| 75 | 7.96 | O 85% | 0.24 | 0.57 | 0.01 | 0.27 |
| 76 | 8.01 | O 86% | 0.25 | 0.56 | −0.02 | 0.26 |
| 77 | 8.04 | O 86% | 0.25 | 0.51 | 0.04 | 0.27 |
| 78 | 8.06 | O 96% | 0.26 | 0.36 | 0.29 | 0.30 |
| 79 | 8.07 | O 87% | 0.24 | 0.49 | 0.08 | 0.27 |
| 80 | 8.16 | O 99% | 0.23 | 0.26 | 0.44 | 0.31 |
| 81 | 8.38 | O 92% | 0.13 | 0.25 | 0.18 | 0.19 |
| 82 | 8.50 | O 92% | 0.21 | 0.29 | 0.27 | 0.26 |
| 83 | 8.64 | O 92% | 0.21 | 0.26 | 0.34 | 0.27 |
| 84 | 8.67 | O 93% | 0.14 | 0.26 | 0.35 | 0.25 |
| 85 | 9.48 | O 87% | 0.23 | 0.24 | 0.31 | 0.26 |
| 86 | 9.56 | O 87% | 0.26 | 0.27 | 0.32 | 0.28 |
| 87 | 9.57 | O 87% | 0.20 | 0.30 | 0.28 | 0.26 |
| 88 | 9.66 | O 88% | 0.21 | 0.29 | 0.31 | 0.27 |
| 89 | 9.89 | O 87% | 0.15 | 0.48 | 0.25 | 0.30 |
| 90 | 9.93 | O 87% | 0.18 | 0.46 | 0.25 | 0.30 |
| 91 | 10.09 | O 89% | 0.52 | 0.29 | 0.46 | 0.42 |
| 92 | 10.18 | O 90% | 0.52 | 0.32 | 0.52 | 0.45 |
| 93 | 10.61 | O 85% | 0.42 | 0.41 | 0.35 | 0.39 |
| 94 | 10.69 | O 86% | 0.46 | 0.45 | 0.44 | 0.45 |
| 95 | 10.77 | O 85% | 0.42 | 0.47 | 0.44 | 0.44 |
| 96 | 10.80 | O 85% | 0.41 | 0.47 | 0.41 | 0.43 |
| 97 | 11.68 | O 77% | 0.25 | 0.24 | 0.27 | 0.25 |
| 98 | 11.71 | O 77% | 0.26 | 0.26 | 0.26 | 0.26 |
| 99 | 11.72 | O 77% | 0.25 | 0.24 | 0.28 | 0.25 |
| 100 | 11.79 | O 78% | 0.25 | 0.24 | 0.30 | 0.26 |
| 101 | 12.21 | O 89% | 0.21 | 0.33 | 0.06 | 0.20 |
| 102 | 12.25 | O 89% | 0.23 | 0.29 | 0.03 | 0.18 |
| 103 | 12.26 | O 90% | 0.19 | 0.39 | 0.05 | 0.21 |
| 104 | 12.29 | O 89% | 0.16 | 0.39 | 0.09 | 0.21 |
| 105 | 12.73 | O 65% | 0.15 | 0.15 | 0.19 | 0.17 |
| 106 | 12.74 | O 65% | 0.18 | 0.16 | 0.19 | 0.18 |
| 107 | 13.15 | O 94% | 0.25 | 0.42 | −0.03 | 0.21 |
| 108 | 13.44 | O 97% | 0.26 | 0.44 | 0.03 | 0.25 |
| 109 | 14.40 | P 50% | 0.02 | 0.05 | 0.07 | 0.05 |
| 110 | 14.44 | P 50% | 0.05 | 0.06 | 0.07 | 0.06 |
| 111 | 14.58 | O 66% | −0.03 | −0.11 | −0.05 | −0.06 |
| 112 | 14.65 | O 66% | −0.05 | −0.08 | −0.02 | −0.05 |
| 113 | 14.72 | O 67% | −0.02 | −0.08 | −0.02 | −0.04 |
| 114 | 14.79 | O 66% | −0.03 | −0.06 | 0.01 | −0.03 |
| 115 | 15.15 | O 60% | 0.00 | 0.08 | 0.00 | 0.03 |
| 116 | 15.23 | O 61% | 0.06 | 0.06 | 0.03 | 0.05 |
| 117 | 15.41 | O 62% | 0.06 | 0.06 | 0.04 | 0.05 |
| 118 | 15.43 | O 62% | 0.05 | 0.04 | 0.06 | 0.05 |
| 119 | 16.42 | O 84% | 0.22 | 0.33 | 0.06 | 0.20 |
| 120 | 16.44 | O 87% | 0.27 | 0.39 | 0.15 | 0.27 |
| 121 | 16.45 | O 80% | 0.12 | 0.30 | −0.02 | 0.13 |
| 122 | 16.90 | O 75% | 0.04 | 0.13 | 0.00 | 0.06 |
| 123 | 17.14 | O 62% | −0.03 | −0.14 | 0.13 | −0.01 |
| 124 | 17.20 | O 66% | −0.01 | −0.06 | 0.06 | 0.00 |
| 125 | 17.40 | O 85% | 0.24 | 0.36 | 0.16 | 0.25 |
| 126 | 17.41 | O 85% | 0.26 | 0.33 | 0.13 | 0.24 |
| 127 | 17.45 | O 86% | 0.23 | 0.38 | 0.17 | 0.26 |
| 128 | 17.47 | O 85% | 0.21 | 0.33 | 0.16 | 0.24 |
| 129 | 18.14 | O 77% | 0.14 | 0.22 | 0.08 | 0.15 |
| 130 | 18.15 | O 77% | 0.13 | 0.23 | 0.08 | 0.15 |
| 131 | 18.21 | O 77% | 0.14 | 0.25 | 0.10 | 0.16 |
| 132 | 18.22 | O 78% | 0.14 | 0.23 | 0.09 | 0.16 |
| 133 | 19.66 | O 62% | 0.28 | 0.46 | 0.20 | 0.32 |
| 134 | 19.68 | O 62% | 0.28 | 0.46 | 0.19 | 0.31 |
| 135 | 20.83 | O 53% | 0.23 | 0.35 | 0.18 | 0.25 |
| 136 | 20.86 | O 53% | 0.24 | 0.35 | 0.17 | 0.25 |
| 137 | 20.90 | O 53% | 0.24 | 0.34 | 0.21 | 0.26 |
| 138 | 20.94 | O 53% | 0.24 | 0.34 | 0.20 | 0.26 |
| 139 | 23.11 | P 56% | 0.20 | 0.30 | 0.22 | 0.24 |
| 140 | 23.16 | P 56% | 0.21 | 0.32 | 0.20 | 0.24 |
| 141 | 23.23 | P 56% | 0.18 | 0.31 | 0.21 | 0.24 |
| 142 | 23.30 | P 55% | 0.21 | 0.30 | 0.21 | 0.24 |
| 143 | 24.22 | P 61% | 0.22 | 0.31 | 0.22 | 0.25 |
| 144 | 24.36 | P 60% | 0.23 | 0.31 | 0.23 | 0.26 |
| 145 | 26.80 | O 88% | 0.05 | 0.10 | 0.12 | 0.09 |
| 146 | 26.81 | O 88% | 0.05 | 0.11 | 0.13 | 0.10 |
| 147 | 28.45 | O 83% | 0.05 | 0.07 | 0.06 | 0.06 |
| 148 | 28.64 | O 82% | 0.01 | 0.11 | 0.05 | 0.06 |
| 149 | 28.71 | O 82% | 0.06 | 0.02 | 0.07 | 0.05 |
| 150 | 28.95 | O 82% | 0.04 | 0.07 | 0.07 | 0.06 |
| 151 | 30.18 | O 84% | −0.03 | 0.07 | −0.02 | 0.01 |
| 152 | 30.27 | O 84% | −0.04 | 0.09 | −0.01 | 0.01 |
| 153 | 30.36 | O 85% | −0.04 | 0.05 | −0.01 | 0.00 |
| 154 | 30.39 | O 85% | 0.00 | 0.01 | −0.01 | 0.00 |
| 155 | 30.71 | O 92% | −0.01 | 0.06 | −0.05 | 0.00 |
| 156 | 31.03 | O 98% | 0.01 | 0.05 | 0.02 | 0.03 |
| 157 | 32.42 | O 75% | 0.17 | 0.18 | 0.14 | 0.16 |
| 158 | 32.96 | O 76% | 0.19 | 0.16 | 0.16 | 0.17 |
| 159 | 33.01 | O 76% | 0.17 | 0.17 | 0.16 | 0.17 |
| 160 | 33.15 | O 76% | 0.15 | 0.18 | 0.15 | 0.16 |
| 161 | 33.26 | O 74% | 0.16 | 0.18 | 0.15 | 0.16 |
| 162 | 33.59 | O 67% | 0.19 | 0.22 | 0.13 | 0.18 |
| 163 | 33.98 | O 73% | 0.16 | 0.16 | 0.14 | 0.15 |
| 164 | 34.02 | O 73% | 0.17 | 0.16 | 0.14 | 0.16 |
| 165 | 34.14 | O 73% | 0.13 | 0.18 | 0.13 | 0.15 |
| 166 | 34.17 | O 73% | 0.14 | 0.18 | 0.13 | 0.15 |
| 167 | 34.61 | O 70% | 0.16 | 0.18 | 0.12 | 0.15 |
| 168 | 34.63 | O 70% | 0.16 | 0.18 | 0.12 | 0.15 |
| 169 | 37.53 | O 54% | 0.14 | 0.06 | 0.16 | 0.12 |
| 170 | 37.84 | O 53% | 0.13 | 0.09 | 0.11 | 0.11 |
| 171 | 37.87 | O 54% | 0.12 | 0.09 | 0.14 | 0.12 |
| 172 | 38.01 | O 54% | 0.12 | 0.10 | 0.17 | 0.13 |
| 173 | 38.14 | O 54% | 0.17 | 0.10 | 0.18 | 0.15 |
| 174 | 38.20 | O 54% | 0.13 | 0.12 | 0.17 | 0.14 |
| 175 | 38.35 | O 53% | 0.13 | 0.16 | 0.16 | 0.15 |
| 176 | 38.50 | O 53% | 0.12 | 0.14 | 0.21 | 0.15 |
| 177 | 38.59 | O 53% | 0.14 | 0.11 | 0.19 | 0.15 |
| 178 | 38.67 | O 53% | 0.14 | 0.11 | 0.15 | 0.13 |
| 179 | 38.86 | O 53% | 0.10 | 0.17 | 0.23 | 0.17 |
| 180 | 39.04 | O 53% | 0.13 | 0.16 | 0.21 | 0.17 |

Over the whole mesh, with the branches numbered by frequency at each wave vector:

| Branch | Range (THz) | Mean γ | Its standard deviation | Heat capacity at 300 K (k) | Mostly |
| --- | --- | --- | --- | --- | --- |
| 1 | 0.13 to 0.98 | 1.66 | 2.65 | 0.999 | Tl 53% |
| 2 | 0.20 to 1.05 | 2.15 | 1.15 | 0.998 | Tl 65% |
| 3 | 0.44 to 1.08 | 1.83 | 0.72 | 0.998 | Tl 71% |
| 4 | 0.86 to 1.12 | 1.73 | 0.62 | 0.998 | Tl 75% |
| 5 | 0.99 to 1.15 | 1.88 | 0.70 | 0.997 | Tl 76% |
| 6 | 1.05 to 1.21 | 1.77 | 0.61 | 0.997 | Tl 76% |
| 7 | 1.13 to 1.23 | 1.87 | 0.48 | 0.997 | Tl 79% |
| 8 | 1.16 to 1.27 | 1.82 | 0.50 | 0.997 | Tl 79% |
| 9 | 1.19 to 1.30 | 1.71 | 0.44 | 0.997 | Tl 78% |
| 10 | 1.22 to 1.37 | 1.73 | 0.32 | 0.996 | Tl 75% |
| 11 | 1.30 to 1.42 | 1.67 | 0.31 | 0.996 | Tl 72% |
| 12 | 1.35 to 1.49 | 1.48 | 0.33 | 0.996 | Tl 63% |
| 13 | 1.45 to 1.61 | 1.59 | 0.27 | 0.995 | Tl 43% |
| 14 | 1.52 to 1.65 | 1.63 | 0.27 | 0.995 | Tl 35% |
| 15 | 1.56 to 1.71 | 1.66 | 0.26 | 0.994 | Tl 33% |
| 16 | 1.61 to 1.78 | 1.66 | 0.25 | 0.994 | Rb 28% |
| 17 | 1.66 to 1.87 | 1.74 | 0.23 | 0.993 | O 29% |
| 18 | 1.73 to 1.92 | 1.60 | 0.25 | 0.993 | O 32% |
| 19 | 1.80 to 1.96 | 1.61 | 0.29 | 0.992 | O 33% |
| 20 | 1.84 to 2.02 | 1.67 | 0.33 | 0.992 | O 35% |
| 21 | 1.90 to 2.08 | 1.67 | 0.27 | 0.992 | O 36% |
| 22 | 1.94 to 2.14 | 1.72 | 0.31 | 0.991 | O 36% |
| 23 | 2.01 to 2.20 | 1.75 | 0.26 | 0.991 | O 36% |
| 24 | 2.04 to 2.23 | 1.81 | 0.27 | 0.990 | O 38% |
| 25 | 2.14 to 2.28 | 1.76 | 0.22 | 0.990 | O 38% |
| 26 | 2.18 to 2.37 | 1.82 | 0.24 | 0.989 | O 38% |
| 27 | 2.25 to 2.40 | 1.85 | 0.24 | 0.989 | O 39% |
| 28 | 2.29 to 2.45 | 1.87 | 0.21 | 0.988 | O 38% |
| 29 | 2.35 to 2.50 | 1.89 | 0.20 | 0.988 | O 37% |
| 30 | 2.38 to 2.57 | 1.95 | 0.18 | 0.987 | O 36% |
| 31 | 2.44 to 2.60 | 1.87 | 0.21 | 0.987 | Rb 37% |
| 32 | 2.49 to 2.64 | 1.86 | 0.20 | 0.986 | Rb 39% |
| 33 | 2.57 to 2.69 | 1.94 | 0.23 | 0.985 | O 36% |
| 34 | 2.64 to 2.79 | 1.92 | 0.20 | 0.985 | O 37% |
| 35 | 2.68 to 2.84 | 1.99 | 0.20 | 0.984 | O 39% |
| 36 | 2.73 to 2.91 | 2.07 | 0.23 | 0.983 | O 39% |
| 37 | 2.80 to 2.95 | 2.18 | 0.26 | 0.982 | O 38% |
| 38 | 2.87 to 3.02 | 2.20 | 0.24 | 0.982 | O 37% |
| 39 | 2.93 to 3.08 | 2.25 | 0.18 | 0.981 | O 38% |
| 40 | 3.00 to 3.12 | 2.32 | 0.20 | 0.980 | O 37% |
| 41 | 3.06 to 3.18 | 2.45 | 0.21 | 0.979 | O 35% |
| 42 | 3.13 to 3.23 | 2.30 | 0.20 | 0.979 | O 37% |
| 43 | 3.18 to 3.29 | 2.34 | 0.17 | 0.978 | O 34% |
| 44 | 3.22 to 3.32 | 2.35 | 0.18 | 0.977 | O 35% |
| 45 | 3.28 to 3.38 | 2.38 | 0.19 | 0.977 | O 36% |
| 46 | 3.33 to 3.44 | 2.45 | 0.26 | 0.976 | O 36% |
| 47 | 3.38 to 3.50 | 2.57 | 0.23 | 0.975 | K 35% |
| 48 | 3.42 to 3.58 | 2.47 | 0.19 | 0.974 | K 38% |
| 49 | 3.48 to 3.61 | 2.43 | 0.22 | 0.974 | K 38% |
| 50 | 3.53 to 3.68 | 2.42 | 0.21 | 0.973 | K 38% |
| 51 | 3.59 to 3.76 | 2.33 | 0.20 | 0.972 | K 39% |
| 52 | 3.64 to 3.83 | 2.27 | 0.16 | 0.971 | O 38% |
| 53 | 3.73 to 3.88 | 2.20 | 0.16 | 0.970 | O 38% |
| 54 | 3.78 to 3.98 | 2.10 | 0.18 | 0.969 | O 40% |
| 55 | 3.87 to 4.06 | 1.99 | 0.15 | 0.967 | K 45% |
| 56 | 3.98 to 4.20 | 2.05 | 0.16 | 0.965 | K 50% |
| 57 | 4.10 to 4.28 | 2.04 | 0.14 | 0.964 | K 57% |
| 58 | 4.20 to 4.40 | 1.94 | 0.09 | 0.962 | K 56% |
| 59 | 4.31 to 4.48 | 1.98 | 0.14 | 0.960 | K 53% |
| 60 | 4.38 to 4.56 | 1.79 | 0.12 | 0.959 | K 47% |
| 61 | 4.44 to 4.71 | 1.74 | 0.10 | 0.956 | O 60% |
| 62 | 4.54 to 4.82 | 1.73 | 0.11 | 0.955 | O 69% |
| 63 | 4.60 to 4.86 | 1.64 | 0.10 | 0.953 | O 73% |
| 64 | 4.77 to 4.94 | 1.60 | 0.09 | 0.951 | O 78% |
| 65 | 4.86 to 5.03 | 1.66 | 0.07 | 0.949 | O 80% |
| 66 | 4.92 to 5.15 | 1.66 | 0.06 | 0.948 | O 83% |
| 67 | 5.04 to 5.21 | 1.67 | 0.06 | 0.946 | O 87% |
| 68 | 5.10 to 5.28 | 1.66 | 0.06 | 0.944 | O 87% |
| 69 | 5.27 to 5.41 | 1.64 | 0.04 | 0.942 | O 91% |
| 70 | 5.36 to 5.49 | 1.58 | 0.04 | 0.940 | O 90% |
| 71 | 5.62 to 5.71 | 1.62 | 0.02 | 0.934 | O 95% |
| 72 | 5.72 to 5.84 | 1.64 | 0.02 | 0.932 | O 95% |
| 73 | 6.82 to 6.91 | 0.96 | 0.06 | 0.905 | O 92% |
| 74 | 6.86 to 6.98 | 0.96 | 0.08 | 0.904 | O 92% |
| 75 | 7.07 to 7.93 | 0.55 | 0.17 | 0.891 | O 89% |
| 76 | 7.13 to 7.99 | 0.56 | 0.17 | 0.889 | O 90% |
| 77 | 8.05 to 8.22 | 0.29 | 0.02 | 0.871 | O 97% |
| 78 | 8.07 to 8.28 | 0.31 | 0.03 | 0.868 | O 97% |
| 79 | 8.10 to 8.42 | 0.27 | 0.04 | 0.865 | O 93% |
| 80 | 8.15 to 8.56 | 0.29 | 0.05 | 0.863 | O 93% |
| 81 | 8.36 to 8.83 | 0.20 | 0.03 | 0.856 | O 88% |
| 82 | 8.45 to 8.87 | 0.20 | 0.04 | 0.854 | O 88% |
| 83 | 8.52 to 9.03 | 0.22 | 0.04 | 0.852 | O 88% |
| 84 | 8.62 to 9.09 | 0.23 | 0.04 | 0.849 | O 89% |
| 85 | 9.47 to 9.77 | 0.26 | 0.01 | 0.825 | O 87% |
| 86 | 9.52 to 9.84 | 0.27 | 0.01 | 0.822 | O 87% |
| 87 | 9.57 to 9.93 | 0.27 | 0.01 | 0.820 | O 87% |
| 88 | 9.66 to 10.07 | 0.29 | 0.02 | 0.817 | O 87% |
| 89 | 9.84 to 10.23 | 0.29 | 0.03 | 0.812 | O 86% |
| 90 | 9.93 to 10.26 | 0.33 | 0.04 | 0.809 | O 87% |
| 91 | 10.10 to 10.31 | 0.41 | 0.03 | 0.805 | O 88% |
| 92 | 10.17 to 10.37 | 0.40 | 0.04 | 0.802 | O 88% |
| 93 | 10.35 to 10.61 | 0.41 | 0.02 | 0.796 | O 87% |
| 94 | 10.43 to 10.73 | 0.42 | 0.04 | 0.791 | O 86% |
| 95 | 10.49 to 10.91 | 0.36 | 0.07 | 0.786 | O 82% |
| 96 | 10.51 to 11.02 | 0.37 | 0.08 | 0.782 | O 82% |
| 97 | 10.99 to 11.67 | 0.25 | 0.05 | 0.766 | O 84% |
| 98 | 11.10 to 11.71 | 0.26 | 0.05 | 0.764 | O 84% |
| 99 | 11.18 to 11.83 | 0.26 | 0.06 | 0.761 | O 83% |
| 100 | 11.21 to 11.86 | 0.28 | 0.06 | 0.759 | O 82% |
| 101 | 11.91 to 12.32 | 0.20 | 0.01 | 0.739 | O 76% |
| 102 | 11.94 to 12.33 | 0.21 | 0.02 | 0.738 | O 76% |
| 103 | 12.29 to 12.65 | 0.19 | 0.02 | 0.723 | O 76% |
| 104 | 12.31 to 12.67 | 0.19 | 0.01 | 0.723 | O 75% |
| 105 | 12.70 to 13.01 | 0.20 | 0.03 | 0.712 | O 84% |
| 106 | 12.71 to 13.10 | 0.21 | 0.03 | 0.710 | O 85% |
| 107 | 13.15 to 13.39 | 0.23 | 0.01 | 0.697 | O 94% |
| 108 | 13.31 to 13.48 | 0.26 | 0.01 | 0.692 | O 96% |
| 109 | 14.37 to 14.76 | 0.01 | 0.03 | 0.648 | O 57% |
| 110 | 14.41 to 14.82 | 0.01 | 0.03 | 0.646 | O 58% |
| 111 | 14.53 to 15.00 | 0.00 | 0.04 | 0.642 | O 62% |
| 112 | 14.59 to 15.03 | −0.01 | 0.04 | 0.639 | O 64% |
| 113 | 14.67 to 15.07 | −0.01 | 0.04 | 0.636 | O 63% |
| 114 | 14.77 to 15.12 | −0.01 | 0.03 | 0.633 | O 63% |
| 115 | 14.94 to 15.33 | 0.01 | 0.03 | 0.628 | O 61% |
| 116 | 15.09 to 15.44 | 0.02 | 0.03 | 0.623 | O 62% |
| 117 | 15.19 to 15.59 | 0.02 | 0.04 | 0.617 | O 63% |
| 118 | 15.39 to 16.04 | 0.03 | 0.04 | 0.610 | O 63% |
| 119 | 15.64 to 16.46 | 0.06 | 0.11 | 0.590 | O 73% |
| 120 | 15.73 to 16.49 | 0.11 | 0.12 | 0.585 | O 75% |
| 121 | 16.46 to 16.85 | 0.22 | 0.08 | 0.573 | O 85% |
| 122 | 16.53 to 17.04 | 0.17 | 0.11 | 0.570 | O 82% |
| 123 | 16.87 to 17.24 | 0.19 | 0.12 | 0.556 | O 81% |
| 124 | 16.90 to 17.30 | 0.21 | 0.10 | 0.555 | O 83% |
| 125 | 17.26 to 17.76 | 0.11 | 0.08 | 0.541 | O 74% |
| 126 | 17.31 to 17.86 | 0.11 | 0.07 | 0.538 | O 75% |
| 127 | 17.44 to 17.91 | 0.22 | 0.02 | 0.534 | O 83% |
| 128 | 17.47 to 17.93 | 0.22 | 0.02 | 0.533 | O 83% |
| 129 | 17.94 to 18.13 | 0.14 | 0.03 | 0.521 | O 77% |
| 130 | 17.97 to 18.18 | 0.17 | 0.02 | 0.520 | O 78% |
| 131 | 17.99 to 18.23 | 0.17 | 0.02 | 0.518 | O 79% |
| 132 | 18.03 to 18.25 | 0.14 | 0.02 | 0.517 | O 77% |
| 133 | 19.65 to 19.96 | 0.31 | 0.01 | 0.462 | O 61% |
| 134 | 19.67 to 20.00 | 0.31 | 0.01 | 0.459 | O 61% |
| 135 | 19.97 to 20.83 | 0.27 | 0.01 | 0.442 | O 56% |
| 136 | 20.02 to 20.91 | 0.27 | 0.01 | 0.439 | O 56% |
| 137 | 20.90 to 22.02 | 0.24 | 0.01 | 0.407 | O 51% |
| 138 | 20.94 to 22.09 | 0.24 | 0.01 | 0.405 | O 51% |
| 139 | 22.10 to 23.11 | 0.24 | 0.00 | 0.371 | P 54% |
| 140 | 22.12 to 23.15 | 0.24 | 0.00 | 0.370 | P 54% |
| 141 | 23.23 to 24.00 | 0.24 | 0.00 | 0.342 | P 58% |
| 142 | 23.29 to 24.05 | 0.25 | 0.01 | 0.340 | P 57% |
| 143 | 24.02 to 24.43 | 0.26 | 0.00 | 0.325 | P 60% |
| 144 | 24.10 to 24.66 | 0.26 | 0.01 | 0.321 | P 59% |
| 145 | 26.77 to 27.60 | 0.09 | 0.01 | 0.254 | O 87% |
| 146 | 26.80 to 27.89 | 0.09 | 0.01 | 0.250 | O 87% |
| 147 | 27.52 to 28.65 | 0.07 | 0.01 | 0.231 | O 84% |
| 148 | 27.71 to 29.22 | 0.06 | 0.01 | 0.224 | O 83% |
| 149 | 28.69 to 29.48 | 0.04 | 0.01 | 0.209 | O 82% |
| 150 | 28.85 to 29.60 | 0.04 | 0.01 | 0.206 | O 81% |
| 151 | 29.57 to 30.20 | 0.02 | 0.01 | 0.195 | O 82% |
| 152 | 29.64 to 30.31 | 0.02 | 0.01 | 0.192 | O 83% |
| 153 | 30.27 to 30.70 | 0.00 | 0.00 | 0.184 | O 87% |
| 154 | 30.39 to 30.88 | 0.00 | 0.00 | 0.181 | O 89% |
| 155 | 30.72 to 31.02 | 0.01 | 0.01 | 0.177 | O 94% |
| 156 | 30.91 to 31.09 | 0.02 | 0.01 | 0.175 | O 97% |
| 157 | 32.44 to 32.92 | 0.16 | 0.01 | 0.148 | O 75% |
| 158 | 32.72 to 33.16 | 0.17 | 0.00 | 0.145 | O 74% |
| 159 | 32.95 to 33.33 | 0.17 | 0.00 | 0.143 | O 73% |
| 160 | 33.04 to 33.39 | 0.16 | 0.01 | 0.140 | O 74% |
| 161 | 33.20 to 33.59 | 0.16 | 0.01 | 0.138 | O 74% |
| 162 | 33.28 to 33.96 | 0.16 | 0.01 | 0.136 | O 71% |
| 163 | 33.58 to 34.01 | 0.15 | 0.00 | 0.132 | O 74% |
| 164 | 33.64 to 34.21 | 0.16 | 0.00 | 0.131 | O 73% |
| 165 | 34.12 to 34.42 | 0.15 | 0.00 | 0.126 | O 72% |
| 166 | 34.16 to 34.46 | 0.15 | 0.00 | 0.125 | O 72% |
| 167 | 34.49 to 34.68 | 0.16 | 0.00 | 0.122 | O 70% |
| 168 | 34.55 to 34.77 | 0.16 | 0.00 | 0.121 | O 70% |
| 169 | 37.54 to 37.69 | 0.12 | 0.00 | 0.089 | O 54% |
| 170 | 37.84 to 37.90 | 0.13 | 0.01 | 0.086 | O 54% |
| 171 | 37.88 to 38.06 | 0.12 | 0.01 | 0.086 | O 54% |
| 172 | 38.00 to 38.20 | 0.13 | 0.01 | 0.084 | O 54% |
| 173 | 38.08 to 38.25 | 0.14 | 0.01 | 0.083 | O 54% |
| 174 | 38.18 to 38.33 | 0.15 | 0.01 | 0.083 | O 54% |
| 175 | 38.29 to 38.43 | 0.15 | 0.01 | 0.082 | O 53% |
| 176 | 38.36 to 38.63 | 0.15 | 0.01 | 0.081 | O 53% |
| 177 | 38.44 to 38.94 | 0.15 | 0.01 | 0.080 | O 53% |
| 178 | 38.64 to 39.07 | 0.15 | 0.01 | 0.078 | O 53% |
| 179 | 38.75 to 39.41 | 0.15 | 0.01 | 0.076 | O 53% |
| 180 | 39.04 to 40.13 | 0.15 | 0.01 | 0.072 | O 53% |

#### Expansion to first order

Warming at a fixed cell builds up a thermal pressure, positive in compression, whose slope with temperature is Σ c·γᵢ/V over the modes, where c is a mode's heat capacity. Letting the cell yield turns that into α = S·Σ c·γ/V. At 300 K, Cv = 2.0509 k per atom and V = 15.608 Å³ per atom, so Cv/V = 1.8141 MPa/K.

| Direction | γ, weighted by heat capacity | Thermal pressure's slope (MPa/K) | α (10⁻⁶/K) |
| --- | --- | --- | --- |
| xx | 1.186 | 2.151 | 27.52 |
| yy | 1.260 | 2.286 | 22.72 |
| zz | 1.152 | 2.090 | 18.78 |
| yz | −0.002 | −0.003 | −8.95 |
| xz | −0.019 | −0.035 | −20.67 |
| xy | −0.060 | −0.109 | 5.71 |

The first three add up to a volume coefficient of 69.0×10⁻⁶/K, and the shears are engineering strains. The tensor's principal values are 11.5, 21.4, 36.1×10⁻⁶/K. Zero-point motion alone swells the static cell by 0.82% in volume. The heat capacity at constant pressure adds T·V·α·C·α, which is 0.0510 k per atom at 300 K.

| T (K) | γ = αBV/Cv | α along a (10⁻⁶/K) | along b | along c | α volume | Volume over the static one (%) | Cp (J/(K mol of atoms)) |
| --- | --- | --- | --- | --- | --- | --- | --- |
| 30 | 1.856 | 9.38 | 5.23 | 4.33 | 19.25 | 0.844 | 3.059 |
| 40 | 1.892 | 13.23 | 8.06 | 6.56 | 28.38 | 0.868 | 4.429 |
| 50 | 1.900 | 16.17 | 10.58 | 8.44 | 35.95 | 0.900 | 5.596 |
| 75 | 1.842 | 20.75 | 15.02 | 11.55 | 48.54 | 1.008 | 7.818 |
| 100 | 1.738 | 23.16 | 17.60 | 13.24 | 55.51 | 1.139 | 9.503 |
| 125 | 1.630 | 24.57 | 19.20 | 14.24 | 59.71 | 1.283 | 10.925 |
| 150 | 1.533 | 25.48 | 20.27 | 14.87 | 62.46 | 1.436 | 12.175 |
| 200 | 1.381 | 26.55 | 21.63 | 15.62 | 65.79 | 1.757 | 14.290 |
| 250 | 1.273 | 27.14 | 22.47 | 16.05 | 67.73 | 2.092 | 16.024 |
| 300 | 1.193 | 27.52 | 23.04 | 16.34 | 69.02 | 2.434 | 17.476 |
| 350 | 1.133 | 27.78 | 23.46 | 16.55 | 69.93 | 2.781 | 18.703 |
| 400 | 1.087 | 27.97 | 23.77 | 16.72 | 70.62 | 3.133 | 19.742 |
| 450 | 1.051 | 28.11 | 24.02 | 16.86 | 71.15 | 3.487 | 20.622 |
| 500 | 1.023 | 28.22 | 24.21 | 16.97 | 71.56 | 3.844 | 21.369 |
| 600 | 0.983 | 28.38 | 24.49 | 17.14 | 72.17 | 4.563 | 22.555 |
| 700 | 0.957 | 28.49 | 24.67 | 17.25 | 72.58 | 5.287 | 23.442 |

Under 30 K the mesh is too coarse for the few modes that count. By 800 K the strain from warming has passed 1.7% in the mean or 3% in one direction, and a theory of first order gives no value.

#### The quasi-harmonic approximation over volume

At each of these volumes the cell's shape and the atoms were relaxed in the static potential, and the phonons were calculated again. Energies are in meV per atom, the static one being measured from the static minimum.

| Change (%) | Volume (Å³/atom) | Static energy | Static pressure (GPa) | Lowest mode (THz) | Mean (THz) | Phonons' free energy at 0 K | 300 K | 600 K | 900 K | In the fit |
| --- | --- | --- | --- | --- | --- | --- | --- | --- | --- | --- |
| −3.5 | 15.062 | 2.01 | 1.223 | 0.14 | 13.781 | 85.49 | 48.60 | −44.06 | −171.03 | yes |
| −2.0 | 15.296 | 0.64 | 0.667 | 0.14 | 13.715 | 85.08 | 47.46 | −46.19 | −174.18 | yes |
| −1.0 | 15.452 | 0.16 | 0.323 | 0.10 | 13.672 | 84.81 | 46.67 | −47.65 | −176.35 | yes |
| 0.0 | 15.608 | 0.00 | 0.000 | 0.12 | 13.630 | 84.55 | 45.92 | −49.07 | −178.44 | yes |
| 1.0 | 15.764 | 0.15 | −0.304 | 0.14 | 13.590 | 84.31 | 45.18 | −50.46 | −180.49 | yes |
| 2.0 | 15.920 | 0.59 | −0.590 | 0.10i | 13.552 | 84.07 | 44.45 | −51.82 | −182.51 | no |
| 3.5 | 16.155 | 1.74 | −0.981 | 0.10i | 13.496 | 83.72 | 43.32 | −53.96 | −185.66 | no |
| 5.0 | 16.389 | 3.44 | −1.336 | 0.12i | 13.443 | 83.40 | 42.26 | −55.95 | −188.62 | no |
| 7.0 | 16.701 | 6.45 | −1.746 | 0.16i | 13.375 | 82.97 | 40.73 | −58.88 | −192.95 | no |
| 9.5 | 17.091 | 11.22 | −2.154 | 0.31i | 13.301 | 82.51 | 38.97 | −62.21 | −197.90 | no |

Modes that are imaginary or under 0.1 THz are left out of the sums, and take their entropy with them. So the fit uses the longest run of volumes round the static one in which a real lowest mode keeps a third of its frequency, the share that is left out changes by under 0.05%, the cell relaxed, and the results lie on smooth curves.

The static energy is fitted by a third-order Birch–Murnaghan curve, which gives the calculated pressures within 0.01 GPa, and the phonons' free energy by a parabola, which misses it at 300 K by at most 0.012 meV per atom. Their sum F is least at the equilibrium volume. There B = V·∂²F/∂V², α = (∂s/∂V)/B with s the entropy, and Cp = Cv + T·V·B·α².

| T (K) | Volume (Å³/atom) | B (GPa) | α volume (10⁻⁶/K) | The same to first order | Cp (J/(K mol of atoms)) |
| --- | --- | --- | --- | --- | --- |
| 0 | 15.7378 | 30.9 | 0.0 | 0.0 | 0.000 |
| 50 | 15.7506 | 30.7 | 38.0 | 36.0 | 5.688 |

By 75 K the least free energy has left the volumes in the fit, and no value is given.

#### Error bars

The first-order calculation was repeated with a supercell of 1140 atoms, a mesh of 6×4×4 and strains of ±1.0%. Its lowest mode is 0.56i THz. At 300 K the two runs give the following.

| Run | α along a (10⁻⁶/K) | along b | along c | α volume | γ = αBV/Cv | Static B (GPa) | Cp (J/(K mol of atoms)) | Entropy (J/(K mol of atoms)) |
| --- | --- | --- | --- | --- | --- | --- | --- | --- |
| Main | 27.52 | 23.04 | 16.34 | 69.02 | 1.19 | 31.35 | 17.48 | 23.29 |
| Repeated | 26.69 | 23.70 | 17.56 | 69.99 | 1.21 | 31.38 | 17.48 | 23.27 |

The potential was tested against r²SCAN+rVV10 in a cell of 60 atoms of ordering F1-1, at rest and with every atom moved at random by about 0.06 Å along each axis, one way and then the opposite way. The part of the forces that changes sign is harmonic, and the part that keeps its sign is anharmonic.

| Part | DFT's rms force (eV/Å) | The potential's over DFT's, by least squares | Rms miss |
| --- | --- | --- | --- |
| Harmonic | 2.6151 | 1.01 | 2% |
| Anharmonic | 0.7551 | 1.00 | 1% |

Scaling each set of constants to match DFT gives a further row. The expansion goes as the cubic constants over the square of the harmonic ones, γ as their plain ratio, B as the harmonic ones, and the entropy as −1.5R times their logarithm.

| Value | Source | Arithmetic | Change |
| --- | --- | --- | --- |
| Volume expansion, first order (10⁻⁶/K) | supercell, mesh and strain | 69.99 − 69.02 | 0.97 |
| Volume expansion, first order (10⁻⁶/K) | the overall force ratio to DFT | 69.02 × (1.01²/1.00 − 1) | 1.39 |
| Grüneisen parameter, αBV/Cv | supercell, mesh and strain | 1.21 − 1.19 | 0.02 |
| Grüneisen parameter, αBV/Cv | the overall force ratio to DFT | 1.19 × (1.01/1.00 − 1) | 0.01 |
| Cp (J/(K mol of atoms)) | supercell, mesh and strain | 17.48 − 17.48 | 0.00 |
| Cp (J/(K mol of atoms)) | the expansion's bar | 2 × 1.69/69.02 × 0.42, which is Cp − Cv | 0.02 |
| Vibrational entropy (J/(K mol of atoms)) | supercell, mesh and strain | 23.27 − 23.29 | −0.02 |
| Vibrational entropy (J/(K mol of atoms)) | the overall force ratio to DFT | 1.5R × ln 1.01 | 0.12 |
| Static bulk modulus (GPa) | supercell, mesh and strain | 31.38 − 31.35 | 0.03 |
| Static bulk modulus (GPa) | the overall force ratio to DFT | 31.35 × (1/1.01 − 1) | −0.31 |

A value's bar is the root of the sum of the squares of its changes, and at least one in the last place that is printed.

### The polymorph's values

| At 300 K | Value | Error bar | The bar covers | Spread among orderings |
| --- | --- | --- | --- | --- |
| Volume expansion, first order (10⁻⁶/K) | 71.1 | ±4.4 | supercell, mesh and strain; the two theories (for some orderings); the overall force ratio to DFT | 1.5 |
| Grüneisen parameter, αBV/Cv | 1.23 | ±0.07 | supercell, mesh and strain; the two theories (for some orderings); the overall force ratio to DFT | 0.03 |
| Cp (J/(K mol of atoms)) | 17.51 | ±0.06 | supercell, mesh and strain; the expansion's bar | 0.02 |
| Vibrational entropy (J/(K mol of atoms)) | 23.31 | ±0.12 | supercell, mesh and strain; the overall force ratio to DFT | 0.02 |
| Static bulk modulus (GPa) | 31.5 | ±0.3 | supercell, mesh and strain; the overall force ratio to DFT | 0.1 |
| Cp (J/(g K)) | 0.464 | ±0.002 | supercell, mesh and strain; the expansion's bar | 0.001 |
| Debye temperature of the hot limit, from the mean square frequency (K) | 1118 | not calculated | nothing | 0 |

The linear expansion of ordering F1-1250 at 300 K, to first order and in 10⁻⁶/K, is:

| Run | Along a | Along b | Along c | Least principal value | Middle | Greatest |
| --- | --- | --- | --- | --- | --- | --- |
| Main | 30.1 | 23.1 | 17.4 | 13.1 | 21.3 | 38.1 |
| Repeated with other settings | 28.6 | 24.8 | 18.2 | 13.4 | 22.0 | 38.1 |

As a test, six supercells were drawn from the harmonic phonons' own distribution of displacements, with zero-point motion. This is the rms force that the harmonic constants miss in them, as a share of the whole, at the first of 100, 300 and 600 K where it passes 40%. The test's supercell is smaller than the phonons', and has harmonic constants of its own. A large share need not shift an element's mean frequency much.

| T (K) | All atoms of ordering F1-1250 | K | Tl | Rb | P | O |
| --- | --- | --- | --- | --- | --- | --- |
| 300 | 24% | 46% | 41% | 37% | 21% | 26% |

| T (K) | All atoms of ordering F1-287 | Tl | K | Rb | P | O |
| --- | --- | --- | --- | --- | --- | --- |
| 300 | 24% | 42% | 45% | 31% | 22% | 26% |

| T (K) | All atoms of ordering F1-2576 | Rb | Tl | K | P | O |
| --- | --- | --- | --- | --- | --- | --- |
| 300 | 25% | 39% | 40% | 47% | 22% | 27% |

| T (K) | All atoms of ordering F1-1 | O | P | K | Rb | Tl |
| --- | --- | --- | --- | --- | --- | --- |
| 300 | 24% | 26% | 22% | 40% | 34% | 45% |

Each error bar is the weighted mean of the orderings' own. No bar covers anharmonicity beyond the quasi-harmonic level or the functional's error. The test against DFT enters only as overall ratios of the forces in a fixed cell, and strains nothing, so the potential's error can be far over these bars, most of all in the bulk modulus. For ordering F1-287 the route over volume gave too little to compare with, so the expansion's bar lacks the two theories' difference, which may be its largest part. For ordering F1-2576 the route over volume gave too little to compare with, so the expansion's bar lacks the two theories' difference, which may be its largest part. For ordering F1-1 the route over volume gave too little to compare with, so the expansion's bar lacks the two theories' difference, which may be its largest part. With the force constants interpolated between the supercell's own wave vectors, ordering F1-1250 has imaginary modes down to 0.15i THz, which are left out of any sum that meets them. At q = (0, 0, 1/8) in the conventional cell's reciprocal axes, interpolation gives 0.15i THz, and a supercell that holds that wave vector gives 0.19 THz. So that mode is an artefact of the interpolation. With the force constants interpolated between the supercell's own wave vectors, ordering F1-287 has imaginary modes down to 0.09i THz, which are left out of any sum that meets them. At q = (−1/15, −1/15, 1/15) in the conventional cell's reciprocal axes, interpolation gives 0.09i THz, and a supercell that holds that wave vector gives 0.17 THz. So that mode is an artefact of the interpolation. With the force constants interpolated between the supercell's own wave vectors, ordering F1-2576 has imaginary modes down to 0.11i THz, which are left out of any sum that meets them. At q = (−1/15, −1/15, 1/15) in the conventional cell's reciprocal axes, interpolation gives 0.11i THz, and a supercell that holds that wave vector gives 0.17 THz. So that mode is an artefact of the interpolation. With the force constants interpolated between the supercell's own wave vectors, ordering F1-1 has imaginary modes down to 0.21i THz, which are left out of any sum that meets them. At q = (−1/18, −1/18, 2/9) in the conventional cell's reciprocal axes, interpolation gives 0.21i THz, and a supercell that holds that wave vector gives 0.38 THz. So that mode is an artefact of the interpolation. For K in ordering F1-1250 46% of the rms force isn't harmonic at 300 K, so that element's motion is rough from there. For K in ordering F1-287 45% of the rms force isn't harmonic at 300 K, so that element's motion is rough from there. For K in ordering F1-2576 47% of the rms force isn't harmonic at 300 K, so that element's motion is rough from there. For Tl in ordering F1-1 45% of the rms force isn't harmonic at 300 K, so that element's motion is rough from there. No separate long-range electric term is added to the phonons, so the splitting of longitudinal from transverse optical modes is missing at Γ and rough near it. Values above room temperature assume that the phase survives.

## Thermal conductivity of the lattice of polymorph F1

The phonons here are calculated in the learned interatomic potential that was used for the structure search.

Phonons carry heat in two ways. Each mode travels as a particle until it is scattered, which gives κ = Σ c·v·v·τ/V from its heat capacity c, group velocity v and lifetime τ. Where branches lie closer together than their widths, heat also passes between them like a wave. That second part, the coherence, comes from the terms of the Green–Kubo formula that join two different branches at one wave vector, each weighted by a Lorentzian of their difference in frequency with the sum of their widths. It is negligible in simple crystals, but its share grows with temperature, and it can dominate in large or soft cells. Both need the modes' widths, and so the cubic part of the energy.

Polymorph F1 is an ensemble of orderings. The values are for ordering F1-1250 (P1, 60 atoms), ordering F1-287 (P1, 60 atoms), ordering F1-2576 (P1, 60 atoms) and ordering F1-1 (P1, 60 atoms), which stand for 39%, 36%, 14% and 11% of its weight at 300 K, each for itself and for any uncalculated orderings that are assigned to it. Its values are their averages with those weights, scaled to add up to one, at every temperature, and a spread is their weighted standard deviation. Each is a periodic ordering, so disorder within a crystal isn't included.

### Ordering F1-1250

The structure (60 atoms in the primitive cell) is at rest in the potential, and its harmonic constants come from a supercell of 2940 atoms.

#### How anharmonic it is

Six supercells were drawn at each temperature from the harmonic phonons' own distribution of displacements, with zero-point motion and without modes under 0.3 THz. The measure is the rms of the force that the harmonic constants miss, over the rms of the whole force. The test's supercell is smaller than the phonons', and has harmonic constants of its own. Perturbation theory is taken here to be rough where that passes 0.4.

| T (K) | All atoms | K | Tl | Rb | P | O |
| --- | --- | --- | --- | --- | --- | --- |
| 100 | 0.178 | 0.296 | 0.221 | 0.248 | 0.172 | 0.183 |
| 300 | 0.239 | 0.463 | 0.414 | 0.369 | 0.207 | 0.263 |
| 600 | 0.357 | 0.569 | 0.520 | 0.539 | 0.294 | 0.392 |

#### Third-order force constants

Each atom of the primitive cell was moved by ±0.03 Å along each axis, together with each atom within 5.37 Å of it, in a supercell of 120 atoms. That took 87,552 supercells. From the force F on a third atom, Φ = −[F(+,+) − F(+,−) − F(−,+) + F(−,−)]/(4h²), where h is the step. The constants were kept for the 50,574 ordered sets of three atoms, the first in the primitive cell, that all lie within that range of one another. They should not depend on the order of the three, and averaging over the orders changed them by 0.25%. They should also sum to zero over any one atom, since moving the whole crystal costs nothing. The cut-off breaks that rule slightly, and restoring it changed them by 0.23%.

#### Widths

A mode decays into two others, or merges with one, at a rate given by the golden rule, and its width is that rate over 2π. The sum runs over a mesh of 60 wave vectors, of which 31 are distinct, with tetrahedra for the conservation of energy. Natural isotopes add a width that doesn't depend on temperature. Widths here are full widths in THz, and a lifetime is τ = 1/(2π × width). These are the optical modes at Γ. The rule fails for a mode that is wider than its frequency, and overstates the isotopes' width in a flat branch. No separate long-range electric term is added to the phonons, so the splitting of longitudinal from transverse optical modes is missing at Γ and rough near it.

| Mode | THz | Width at 100 K | 300 K | 600 K | From isotopes | Lifetime at 300 K (ps) |
| --- | --- | --- | --- | --- | --- | --- |
| 4 | 0.99 | 0.0154 | 0.0512 | 0.1037 | 0.0000 | 3.10 |
| 5 | 1.07 | 0.0132 | 0.0438 | 0.0886 | 0.0000 | 3.63 |
| 6 | 1.08 | 0.0181 | 0.0585 | 0.1180 | 0.0001 | 2.72 |
| 7 | 1.15 | 0.0187 | 0.0609 | 0.1228 | 0.0001 | 2.61 |
| 8 | 1.23 | 0.0138 | 0.0462 | 0.0936 | 0.0001 | 3.44 |
| 9 | 1.24 | 0.0120 | 0.0404 | 0.0819 | 0.0001 | 3.93 |
| 10 | 1.26 | 0.0151 | 0.0509 | 0.1031 | 0.0000 | 3.12 |
| 11 | 1.32 | 0.0157 | 0.0527 | 0.1067 | 0.0000 | 3.02 |
| 12 | 1.36 | 0.0130 | 0.0431 | 0.0870 | 0.0001 | 3.69 |
| 13 | 1.46 | 0.0149 | 0.0504 | 0.1021 | 0.0002 | 3.15 |
| 14 | 1.54 | 0.0218 | 0.0727 | 0.1472 | 0.0001 | 2.19 |
| 15 | 1.56 | 0.0192 | 0.0649 | 0.1314 | 0.0001 | 2.45 |
| 16 | 1.62 | 0.0196 | 0.0655 | 0.1325 | 0.0001 | 2.43 |
| 17 | 1.65 | 0.0199 | 0.0666 | 0.1349 | 0.0001 | 2.39 |
| 18 | 1.80 | 0.0236 | 0.0798 | 0.1619 | 0.0001 | 1.99 |
| 19 | 1.81 | 0.0224 | 0.0752 | 0.1524 | 0.0001 | 2.11 |
| 20 | 1.89 | 0.0301 | 0.1014 | 0.2056 | 0.0001 | 1.57 |
| 21 | 1.92 | 0.0277 | 0.0935 | 0.1896 | 0.0001 | 1.70 |
| 22 | 2.02 | 0.0405 | 0.1351 | 0.2737 | 0.0001 | 1.18 |
| 23 | 2.06 | 0.0396 | 0.1301 | 0.2629 | 0.0001 | 1.22 |
| 24 | 2.10 | 0.0346 | 0.1126 | 0.2273 | 0.0002 | 1.41 |
| 25 | 2.17 | 0.0301 | 0.0994 | 0.2013 | 0.0003 | 1.60 |
| 26 | 2.22 | 0.0346 | 0.1142 | 0.2311 | 0.0002 | 1.39 |
| 27 | 2.28 | 0.0412 | 0.1327 | 0.2678 | 0.0002 | 1.20 |
| 28 | 2.34 | 0.0611 | 0.1952 | 0.3933 | 0.0002 | 0.815 |
| 29 | 2.38 | 0.0346 | 0.1136 | 0.2295 | 0.0003 | 1.40 |
| 30 | 2.39 | 0.0332 | 0.1082 | 0.2186 | 0.0005 | 1.46 |
| 31 | 2.43 | 0.0410 | 0.1312 | 0.2646 | 0.0002 | 1.21 |
| 32 | 2.53 | 0.0243 | 0.0808 | 0.1636 | 0.0005 | 1.96 |
| 33 | 2.55 | 0.0428 | 0.1387 | 0.2800 | 0.0003 | 1.15 |
| 34 | 2.64 | 0.0432 | 0.1374 | 0.2768 | 0.0002 | 1.16 |
| 35 | 2.75 | 0.0324 | 0.1045 | 0.2111 | 0.0004 | 1.52 |
| 36 | 2.79 | 0.0422 | 0.1327 | 0.2672 | 0.0004 | 1.20 |
| 37 | 2.89 | 0.0439 | 0.1395 | 0.2812 | 0.0004 | 1.14 |
| 38 | 2.91 | 0.0415 | 0.1320 | 0.2662 | 0.0003 | 1.20 |
| 39 | 2.98 | 0.0492 | 0.1538 | 0.3094 | 0.0003 | 1.03 |
| 40 | 3.03 | 0.0564 | 0.1757 | 0.3535 | 0.0002 | 0.905 |
| 41 | 3.09 | 0.0573 | 0.1780 | 0.3578 | 0.0011 | 0.889 |
| 42 | 3.14 | 0.0509 | 0.1566 | 0.3145 | 0.0004 | 1.01 |
| 43 | 3.19 | 0.0464 | 0.1444 | 0.2910 | 0.0003 | 1.10 |
| 44 | 3.23 | 0.0716 | 0.2218 | 0.4459 | 0.0008 | 0.715 |
| 45 | 3.30 | 0.0541 | 0.1689 | 0.3399 | 0.0008 | 0.938 |
| 46 | 3.36 | 0.0566 | 0.1747 | 0.3511 | 0.0012 | 0.905 |
| 47 | 3.43 | 0.0676 | 0.2041 | 0.4095 | 0.0009 | 0.777 |
| 48 | 3.46 | 0.0677 | 0.2111 | 0.4249 | 0.0009 | 0.751 |
| 49 | 3.56 | 0.0586 | 0.1820 | 0.3668 | 0.0011 | 0.869 |
| 50 | 3.59 | 0.0529 | 0.1624 | 0.3268 | 0.0033 | 0.961 |
| 51 | 3.64 | 0.0630 | 0.2008 | 0.4056 | 0.0007 | 0.790 |
| 52 | 3.67 | 0.0704 | 0.2129 | 0.4271 | 0.0013 | 0.743 |
| 53 | 3.76 | 0.0713 | 0.2149 | 0.4312 | 0.0013 | 0.736 |
| 54 | 3.87 | 0.0599 | 0.1815 | 0.3647 | 0.0016 | 0.869 |
| 55 | 3.91 | 0.0663 | 0.2012 | 0.4041 | 0.0022 | 0.782 |
| 56 | 3.99 | 0.0700 | 0.2099 | 0.4212 | 0.0014 | 0.753 |
| 57 | 4.03 | 0.0703 | 0.2102 | 0.4216 | 0.0004 | 0.756 |
| 58 | 4.06 | 0.0728 | 0.2198 | 0.4414 | 0.0014 | 0.720 |
| 59 | 4.27 | 0.0762 | 0.2288 | 0.4591 | 0.0021 | 0.689 |
| 60 | 4.35 | 0.0811 | 0.2446 | 0.4915 | 0.0024 | 0.644 |
| 61 | 4.60 | 0.1136 | 0.3445 | 0.6945 | 0.0006 | 0.461 |
| 62 | 4.67 | 0.1130 | 0.3360 | 0.6760 | 0.0004 | 0.473 |
| 63 | 4.78 | 0.0887 | 0.2714 | 0.5493 | 0.0003 | 0.586 |
| 64 | 4.82 | 0.0961 | 0.2867 | 0.5776 | 0.0002 | 0.555 |
| 65 | 4.89 | 0.1052 | 0.3131 | 0.6298 | 0.0003 | 0.508 |
| 66 | 4.96 | 0.0981 | 0.3007 | 0.6072 | 0.0002 | 0.529 |
| 67 | 5.14 | 0.0868 | 0.2752 | 0.5631 | 0.0007 | 0.577 |
| 68 | 5.27 | 0.0793 | 0.2543 | 0.5208 | 0.0004 | 0.625 |
| 69 | 5.41 | 0.0690 | 0.2109 | 0.4317 | 0.0000 | 0.755 |
| 70 | 5.50 | 0.0695 | 0.2094 | 0.4275 | 0.0009 | 0.757 |
| 71 | 5.57 | 0.0719 | 0.2507 | 0.5225 | 0.0012 | 0.632 |
| 72 | 5.76 | 0.0604 | 0.1990 | 0.4123 | 0.0015 | 0.794 |
| 73 | 6.84 | 0.1084 | 0.3463 | 0.7073 | 0.0025 | 0.456 |
| 74 | 6.88 | 0.0892 | 0.2856 | 0.5837 | 0.0004 | 0.556 |
| 75 | 7.98 | 0.0476 | 0.1416 | 0.2878 | 0.0000 | 1.12 |
| 76 | 8.00 | 0.0627 | 0.1821 | 0.3686 | 0.0000 | 0.874 |
| 77 | 8.01 | 0.0429 | 0.1301 | 0.2657 | 0.0000 | 1.22 |
| 78 | 8.05 | 0.0666 | 0.1864 | 0.3752 | 0.0001 | 0.853 |
| 79 | 8.06 | 0.0528 | 0.1524 | 0.3081 | 0.0002 | 1.04 |
| 80 | 8.14 | 0.0588 | 0.1631 | 0.3288 | 0.0020 | 0.964 |
| 81 | 8.42 | 0.0561 | 0.1497 | 0.2997 | 0.0007 | 1.06 |
| 82 | 8.47 | 0.0685 | 0.1763 | 0.3501 | 0.0003 | 0.901 |
| 83 | 8.63 | 0.0701 | 0.1801 | 0.3581 | 0.0007 | 0.880 |
| 84 | 8.65 | 0.0596 | 0.1561 | 0.3119 | 0.0006 | 1.02 |
| 85 | 9.45 | 0.0362 | 0.1000 | 0.2080 | 0.0000 | 1.59 |
| 86 | 9.54 | 0.0298 | 0.0854 | 0.1782 | 0.0007 | 1.85 |
| 87 | 9.59 | 0.0349 | 0.0968 | 0.2023 | 0.0009 | 1.63 |
| 88 | 9.69 | 0.0305 | 0.0859 | 0.1766 | 0.0009 | 1.83 |
| 89 | 9.85 | 0.0322 | 0.0857 | 0.1719 | 0.0019 | 1.82 |
| 90 | 9.94 | 0.0225 | 0.0640 | 0.1296 | 0.0027 | 2.39 |
| 91 | 10.07 | 0.0346 | 0.0978 | 0.1993 | 0.0010 | 1.61 |
| 92 | 10.17 | 0.0391 | 0.1067 | 0.2164 | 0.0023 | 1.46 |
| 93 | 10.62 | 0.0327 | 0.0896 | 0.1816 | 0.0004 | 1.77 |
| 94 | 10.67 | 0.0280 | 0.0771 | 0.1576 | 0.0008 | 2.04 |
| 95 | 10.77 | 0.0278 | 0.0768 | 0.1571 | 0.0009 | 2.05 |
| 96 | 10.81 | 0.0273 | 0.0774 | 0.1588 | 0.0005 | 2.04 |
| 97 | 11.67 | 0.0305 | 0.0904 | 0.1862 | 0.0003 | 1.76 |
| 98 | 11.71 | 0.0424 | 0.1109 | 0.2231 | 0.0002 | 1.43 |
| 99 | 11.72 | 0.0261 | 0.0786 | 0.1623 | 0.0002 | 2.02 |
| 100 | 11.77 | 0.0263 | 0.0770 | 0.1581 | 0.0003 | 2.06 |
| 101 | 12.22 | 0.0360 | 0.0964 | 0.1961 | 0.0005 | 1.64 |
| 102 | 12.24 | 0.0322 | 0.0880 | 0.1805 | 0.0003 | 1.80 |
| 103 | 12.26 | 0.0302 | 0.0813 | 0.1650 | 0.0002 | 1.95 |
| 104 | 12.29 | 0.0320 | 0.0850 | 0.1729 | 0.0002 | 1.87 |
| 105 | 12.71 | 0.0746 | 0.1647 | 0.3192 | 0.0015 | 0.957 |
| 106 | 12.74 | 0.2428 | 0.4930 | 0.9376 | 0.0007 | 0.322 |
| 107 | 13.14 | 0.0268 | 0.0692 | 0.1402 | 0.0000 | 2.30 |
| 108 | 13.44 | 0.0284 | 0.0716 | 0.1436 | 0.0009 | 2.19 |
| 109 | 14.39 | 0.0094 | 0.0415 | 0.0928 | 0.0001 | 3.83 |
| 110 | 14.45 | 0.0110 | 0.0535 | 0.1218 | 0.0002 | 2.97 |
| 111 | 14.60 | 0.0143 | 0.0408 | 0.0844 | 0.0007 | 3.84 |
| 112 | 14.61 | 0.0162 | 0.0447 | 0.0917 | 0.0006 | 3.51 |
| 113 | 14.72 | 0.0139 | 0.0418 | 0.0878 | 0.0009 | 3.73 |
| 114 | 14.76 | 0.0132 | 0.0394 | 0.0824 | 0.0009 | 3.96 |
| 115 | 15.15 | 0.0148 | 0.0388 | 0.0818 | 0.0004 | 4.06 |
| 116 | 15.22 | 0.0124 | 0.0348 | 0.0751 | 0.0009 | 4.46 |
| 117 | 15.41 | 0.0124 | 0.0339 | 0.0744 | 0.0005 | 4.63 |
| 118 | 15.45 | 0.0102 | 0.0297 | 0.0668 | 0.0003 | 5.31 |
| 119 | 16.39 | 0.0568 | 0.1418 | 0.2869 | 0.0032 | 1.10 |
| 120 | 16.44 | 0.0376 | 0.0963 | 0.1967 | 0.0017 | 1.62 |
| 121 | 16.47 | 0.0518 | 0.1278 | 0.2581 | 0.0018 | 1.23 |
| 122 | 16.90 | 0.0333 | 0.0852 | 0.1742 | 0.0004 | 1.86 |
| 123 | 17.14 | 0.0262 | 0.0777 | 0.1650 | 0.0015 | 2.01 |
| 124 | 17.20 | 0.0314 | 0.0891 | 0.1891 | 0.0011 | 1.77 |
| 125 | 17.35 | 0.0374 | 0.1267 | 0.2744 | 0.0023 | 1.23 |
| 126 | 17.41 | 0.0301 | 0.1059 | 0.2320 | 0.0016 | 1.48 |
| 127 | 17.46 | 0.0370 | 0.1122 | 0.2402 | 0.0007 | 1.41 |
| 128 | 17.48 | 0.0287 | 0.1083 | 0.2406 | 0.0009 | 1.46 |
| 129 | 18.12 | 0.0303 | 0.1314 | 0.2995 | 0.0033 | 1.18 |
| 130 | 18.15 | 0.0334 | 0.1468 | 0.3347 | 0.0024 | 1.07 |
| 131 | 18.19 | 0.0298 | 0.1247 | 0.2846 | 0.0017 | 1.26 |
| 132 | 18.24 | 0.0311 | 0.1420 | 0.3282 | 0.0096 | 1.05 |
| 133 | 19.63 | 0.0739 | 0.1927 | 0.3986 | 0.0004 | 0.824 |
| 134 | 19.68 | 0.0649 | 0.1891 | 0.3950 | 0.0011 | 0.837 |
| 135 | 20.77 | 0.0727 | 0.1684 | 0.3428 | 0.0002 | 0.944 |
| 136 | 20.86 | 0.0600 | 0.1373 | 0.2830 | 0.0001 | 1.16 |
| 137 | 20.90 | 0.0757 | 0.1795 | 0.3719 | 0.0000 | 0.887 |
| 138 | 20.94 | 0.0696 | 0.1552 | 0.3148 | 0.0001 | 1.02 |
| 139 | 23.11 | 0.2484 | 0.4440 | 0.8119 | 0.0000 | 0.358 |
| 140 | 23.15 | 0.1674 | 0.3045 | 0.5619 | 0.0000 | 0.523 |
| 141 | 23.20 | 0.1361 | 0.2495 | 0.4623 | 0.0000 | 0.638 |
| 142 | 23.31 | 0.1884 | 0.3375 | 0.6197 | 0.0000 | 0.471 |
| 143 | 24.20 | 0.0661 | 0.1376 | 0.2608 | 0.0015 | 1.14 |
| 144 | 24.35 | 0.0980 | 0.1953 | 0.3657 | 0.0014 | 0.809 |
| 145 | 26.75 | 0.0805 | 0.1972 | 0.3953 | 0.0008 | 0.804 |
| 146 | 26.82 | 0.0654 | 0.1736 | 0.3553 | 0.0015 | 0.909 |
| 147 | 28.41 | 0.1252 | 0.2271 | 0.4262 | 0.0074 | 0.679 |
| 148 | 28.58 | 0.0750 | 0.1513 | 0.2909 | 0.0047 | 1.02 |
| 149 | 28.70 | 0.0725 | 0.1566 | 0.3076 | 0.0036 | 0.993 |
| 150 | 28.94 | 0.0836 | 0.1649 | 0.3137 | 0.0062 | 0.930 |
| 151 | 30.17 | 0.0997 | 0.1681 | 0.3008 | 0.0071 | 0.908 |
| 152 | 30.23 | 0.0959 | 0.1636 | 0.2935 | 0.0068 | 0.934 |
| 153 | 30.35 | 0.1000 | 0.1683 | 0.2984 | 0.0104 | 0.891 |
| 154 | 30.43 | 0.0955 | 0.1615 | 0.2867 | 0.0081 | 0.938 |
| 155 | 30.71 | 0.0845 | 0.1499 | 0.2672 | 0.0098 | 0.997 |
| 156 | 31.03 | 0.0748 | 0.1397 | 0.2524 | 0.0449 | 0.862 |
| 157 | 32.43 | 0.1365 | 0.1810 | 0.2919 | 0.0000 | 0.879 |
| 158 | 32.91 | 0.0744 | 0.1103 | 0.1879 | 0.0065 | 1.36 |
| 159 | 33.10 | 0.0530 | 0.0802 | 0.1375 | 0.0073 | 1.82 |
| 160 | 33.13 | 0.0575 | 0.0863 | 0.1473 | 0.0153 | 1.57 |
| 161 | 33.23 | 0.0479 | 0.0752 | 0.1307 | 0.0085 | 1.90 |
| 162 | 33.58 | 0.1034 | 0.1583 | 0.2719 | 0.0046 | 0.977 |
| 163 | 33.92 | 0.0396 | 0.0744 | 0.1371 | 0.0042 | 2.03 |
| 164 | 34.08 | 0.0313 | 0.0583 | 0.1075 | 0.0027 | 2.61 |
| 165 | 34.11 | 0.0347 | 0.0680 | 0.1273 | 0.0006 | 2.32 |
| 166 | 34.14 | 0.0336 | 0.0653 | 0.1220 | 0.0081 | 2.17 |
| 167 | 34.55 | 0.0391 | 0.0847 | 0.1629 | 0.0191 | 1.53 |
| 168 | 34.65 | 0.0334 | 0.0762 | 0.1493 | 0.0229 | 1.61 |
| 169 | 37.77 | 0.0868 | 0.1330 | 0.2229 | 0.0243 | 1.01 |
| 170 | 37.79 | 0.0787 | 0.1171 | 0.1936 | 0.0015 | 1.34 |
| 171 | 37.95 | 0.0899 | 0.1294 | 0.2111 | 0.0151 | 1.10 |
| 172 | 38.02 | 0.0807 | 0.1196 | 0.1970 | 0.0062 | 1.26 |
| 173 | 38.11 | 0.0683 | 0.1037 | 0.1726 | 0.0000 | 1.53 |
| 174 | 38.35 | 0.0621 | 0.0934 | 0.1549 | 0.0177 | 1.43 |
| 175 | 38.36 | 0.0550 | 0.0818 | 0.1352 | 0.0137 | 1.67 |
| 176 | 38.43 | 0.0628 | 0.0911 | 0.1488 | 0.0138 | 1.52 |
| 177 | 38.54 | 0.0746 | 0.1029 | 0.1644 | 0.0105 | 1.40 |
| 178 | 38.59 | 0.0750 | 0.1044 | 0.1672 | 0.0044 | 1.46 |
| 179 | 38.72 | 0.0686 | 0.0910 | 0.1425 | 0.0062 | 1.64 |
| 180 | 38.91 | 0.0495 | 0.0697 | 0.1122 | 0.0054 | 2.12 |

Over the whole mesh at 300 K, with the branches numbered by frequency and the means weighted by heat capacity:

| Branch | Mean THz | Heat capacity (kJ/(m³ K)) | Mean speed (km/s) | Mean width (THz) | Particle conductivity (mW/(m K)) |
| --- | --- | --- | --- | --- | --- |
| 1 | 0.75 | 14.5 | 1.452 | 0.0269 | 119.8 |
| 2 | 0.87 | 14.5 | 1.054 | 0.0329 | 51.4 |
| 3 | 0.98 | 14.4 | 0.668 | 0.0413 | 25.0 |
| 4 | 1.05 | 14.7 | 0.459 | 0.0444 | 11.9 |
| 5 | 1.10 | 14.7 | 0.301 | 0.0479 | 1.8 |
| 6 | 1.15 | 14.7 | 0.287 | 0.0468 | 2.0 |
| 7 | 1.19 | 14.7 | 0.268 | 0.0487 | 1.4 |
| 8 | 1.24 | 14.7 | 0.283 | 0.0465 | 1.7 |
| 9 | 1.28 | 14.7 | 0.264 | 0.0472 | 1.6 |
| 10 | 1.32 | 14.7 | 0.250 | 0.0451 | 1.7 |
| 11 | 1.38 | 14.7 | 0.201 | 0.0471 | 0.9 |
| 12 | 1.42 | 14.7 | 0.203 | 0.0481 | 0.9 |
| 13 | 1.48 | 14.7 | 0.244 | 0.0532 | 1.1 |
| 14 | 1.55 | 14.6 | 0.303 | 0.0623 | 1.6 |
| 15 | 1.61 | 14.6 | 0.288 | 0.0667 | 1.2 |
| 16 | 1.67 | 14.6 | 0.419 | 0.0711 | 2.5 |
| 17 | 1.73 | 14.6 | 0.306 | 0.0742 | 1.2 |
| 18 | 1.80 | 14.6 | 0.346 | 0.0870 | 1.3 |
| 19 | 1.85 | 14.6 | 0.318 | 0.0832 | 1.4 |
| 20 | 1.91 | 14.6 | 0.400 | 0.0959 | 1.7 |
| 21 | 1.97 | 14.6 | 0.432 | 0.1012 | 1.7 |
| 22 | 2.03 | 14.6 | 0.386 | 0.1015 | 1.5 |
| 23 | 2.08 | 14.6 | 0.339 | 0.1164 | 1.0 |
| 24 | 2.14 | 14.6 | 0.386 | 0.1232 | 1.3 |
| 25 | 2.20 | 14.6 | 0.392 | 0.1258 | 1.1 |
| 26 | 2.26 | 14.6 | 0.377 | 0.1262 | 1.1 |
| 27 | 2.32 | 14.6 | 0.327 | 0.1213 | 0.8 |
| 28 | 2.36 | 14.6 | 0.329 | 0.1196 | 0.9 |
| 29 | 2.41 | 14.5 | 0.430 | 0.1169 | 1.5 |
| 30 | 2.47 | 14.5 | 0.348 | 0.1167 | 1.0 |
| 31 | 2.51 | 14.5 | 0.348 | 0.1195 | 1.0 |
| 32 | 2.58 | 14.5 | 0.393 | 0.1190 | 1.2 |
| 33 | 2.64 | 14.5 | 0.421 | 0.1258 | 1.4 |
| 34 | 2.71 | 14.5 | 0.325 | 0.1275 | 0.8 |
| 35 | 2.77 | 14.5 | 0.377 | 0.1307 | 1.0 |
| 36 | 2.82 | 14.5 | 0.325 | 0.1337 | 0.7 |
| 37 | 2.87 | 14.5 | 0.391 | 0.1397 | 1.0 |
| 38 | 2.94 | 14.5 | 0.291 | 0.1459 | 0.5 |
| 39 | 3.00 | 14.4 | 0.322 | 0.1595 | 0.6 |
| 40 | 3.06 | 14.4 | 0.286 | 0.1579 | 0.5 |
| 41 | 3.11 | 14.4 | 0.234 | 0.1653 | 0.3 |
| 42 | 3.16 | 14.4 | 0.297 | 0.1681 | 0.5 |
| 43 | 3.21 | 14.4 | 0.263 | 0.1645 | 0.4 |
| 44 | 3.27 | 14.4 | 0.304 | 0.1761 | 0.5 |
| 45 | 3.32 | 14.4 | 0.261 | 0.1748 | 0.4 |
| 46 | 3.37 | 14.4 | 0.214 | 0.1797 | 0.2 |
| 47 | 3.43 | 14.4 | 0.302 | 0.1860 | 0.5 |
| 48 | 3.49 | 14.3 | 0.251 | 0.1857 | 0.4 |
| 49 | 3.55 | 14.3 | 0.267 | 0.1827 | 0.4 |
| 50 | 3.60 | 14.3 | 0.228 | 0.1929 | 0.3 |
| 51 | 3.67 | 14.3 | 0.310 | 0.1975 | 0.4 |
| 52 | 3.72 | 14.3 | 0.302 | 0.1863 | 0.4 |
| 53 | 3.78 | 14.3 | 0.323 | 0.1842 | 0.5 |
| 54 | 3.83 | 14.3 | 0.310 | 0.1853 | 0.5 |
| 55 | 3.89 | 14.3 | 0.341 | 0.1934 | 0.6 |
| 56 | 3.94 | 14.2 | 0.340 | 0.1977 | 0.6 |
| 57 | 4.04 | 14.2 | 0.389 | 0.2120 | 0.7 |
| 58 | 4.14 | 14.2 | 0.437 | 0.2153 | 0.9 |
| 59 | 4.23 | 14.2 | 0.454 | 0.2311 | 1.0 |
| 60 | 4.33 | 14.1 | 0.370 | 0.2543 | 0.5 |
| 61 | 4.49 | 14.1 | 0.361 | 0.3216 | 0.4 |
| 62 | 4.60 | 14.1 | 0.319 | 0.3334 | 0.3 |
| 63 | 4.71 | 14.0 | 0.312 | 0.3294 | 0.3 |
| 64 | 4.81 | 14.0 | 0.290 | 0.3184 | 0.2 |
| 65 | 4.92 | 14.0 | 0.358 | 0.3025 | 0.4 |
| 66 | 5.02 | 14.0 | 0.304 | 0.2842 | 0.4 |
| 67 | 5.13 | 13.9 | 0.233 | 0.2582 | 0.2 |
| 68 | 5.23 | 13.9 | 0.238 | 0.2411 | 0.2 |
| 69 | 5.35 | 13.9 | 0.214 | 0.2359 | 0.2 |
| 70 | 5.47 | 13.8 | 0.173 | 0.2221 | 0.1 |
| 71 | 5.59 | 13.8 | 0.127 | 0.2389 | 0.1 |
| 72 | 5.74 | 13.7 | 0.213 | 0.2104 | 0.2 |
| 73 | 6.85 | 13.3 | 0.157 | 0.3195 | 0.1 |
| 74 | 6.93 | 13.3 | 0.179 | 0.3185 | 0.1 |
| 75 | 7.39 | 13.1 | 2.122 | 0.1985 | 24.5 |
| 76 | 7.48 | 13.1 | 1.996 | 0.1927 | 20.6 |
| 77 | 8.11 | 12.8 | 0.362 | 0.1760 | 0.9 |
| 78 | 8.17 | 12.8 | 0.443 | 0.1659 | 1.9 |
| 79 | 8.28 | 12.7 | 0.901 | 0.1619 | 8.6 |
| 80 | 8.36 | 12.7 | 1.253 | 0.1633 | 12.3 |
| 81 | 8.59 | 12.6 | 0.993 | 0.1574 | 6.0 |
| 82 | 8.66 | 12.6 | 0.919 | 0.1590 | 6.5 |
| 83 | 8.74 | 12.5 | 0.963 | 0.1570 | 5.8 |
| 84 | 8.83 | 12.5 | 0.924 | 0.1374 | 4.7 |
| 85 | 9.60 | 12.1 | 0.715 | 0.0918 | 5.8 |
| 86 | 9.67 | 12.1 | 0.746 | 0.0879 | 6.9 |
| 87 | 9.73 | 12.1 | 0.826 | 0.0922 | 8.0 |
| 88 | 9.81 | 12.0 | 0.737 | 0.0837 | 6.0 |
| 89 | 9.96 | 12.0 | 0.987 | 0.0832 | 19.9 |
| 90 | 10.06 | 11.9 | 0.974 | 0.0819 | 16.6 |
| 91 | 10.18 | 11.9 | 0.453 | 0.0998 | 2.7 |
| 92 | 10.27 | 11.8 | 0.505 | 0.1065 | 1.8 |
| 93 | 10.45 | 11.7 | 0.752 | 0.0823 | 5.1 |
| 94 | 10.59 | 11.7 | 0.811 | 0.0816 | 6.1 |
| 95 | 10.74 | 11.6 | 1.395 | 0.0813 | 31.3 |
| 96 | 10.85 | 11.5 | 1.588 | 0.0781 | 42.0 |
| 97 | 11.31 | 11.3 | 1.770 | 0.0895 | 30.9 |
| 98 | 11.38 | 11.3 | 1.576 | 0.0868 | 24.9 |
| 99 | 11.47 | 11.2 | 1.830 | 0.0998 | 30.5 |
| 100 | 11.54 | 11.2 | 1.706 | 0.0893 | 26.6 |
| 101 | 12.10 | 10.9 | 1.892 | 0.1826 | 21.8 |
| 102 | 12.13 | 10.9 | 1.922 | 0.1733 | 23.5 |
| 103 | 12.51 | 10.7 | 1.466 | 0.2346 | 19.4 |
| 104 | 12.53 | 10.6 | 1.415 | 0.2380 | 15.1 |
| 105 | 12.82 | 10.5 | 0.861 | 0.1210 | 8.9 |
| 106 | 12.89 | 10.5 | 0.997 | 0.1935 | 11.3 |
| 107 | 13.23 | 10.3 | 0.455 | 0.0703 | 2.1 |
| 108 | 13.37 | 10.2 | 0.425 | 0.0735 | 1.6 |
| 109 | 14.55 | 9.6 | 0.788 | 0.0436 | 8.4 |
| 110 | 14.63 | 9.5 | 1.086 | 0.0434 | 17.3 |
| 111 | 14.72 | 9.5 | 0.720 | 0.0402 | 9.3 |
| 112 | 14.80 | 9.4 | 1.014 | 0.0441 | 16.5 |
| 113 | 14.88 | 9.4 | 1.042 | 0.0418 | 22.8 |
| 114 | 14.96 | 9.3 | 0.934 | 0.0449 | 11.3 |
| 115 | 15.11 | 9.2 | 1.259 | 0.0472 | 32.2 |
| 116 | 15.24 | 9.2 | 1.212 | 0.0482 | 18.5 |
| 117 | 15.39 | 9.1 | 1.294 | 0.0509 | 21.1 |
| 118 | 15.60 | 9.0 | 1.450 | 0.0503 | 28.0 |
| 119 | 16.12 | 8.7 | 2.206 | 0.1390 | 23.4 |
| 120 | 16.28 | 8.6 | 1.732 | 0.1115 | 22.2 |
| 121 | 16.59 | 8.4 | 0.788 | 0.1238 | 3.5 |
| 122 | 16.72 | 8.4 | 1.570 | 0.1066 | 16.2 |
| 123 | 17.05 | 8.2 | 1.139 | 0.1194 | 5.4 |
| 124 | 17.11 | 8.2 | 1.326 | 0.1178 | 8.2 |
| 125 | 17.48 | 8.0 | 1.266 | 0.1087 | 8.7 |
| 126 | 17.58 | 7.9 | 1.417 | 0.1076 | 9.9 |
| 127 | 17.67 | 7.9 | 1.062 | 0.1140 | 4.7 |
| 128 | 17.72 | 7.8 | 1.071 | 0.1131 | 5.1 |
| 129 | 18.03 | 7.7 | 0.472 | 0.1264 | 0.9 |
| 130 | 18.07 | 7.7 | 0.452 | 0.1385 | 0.8 |
| 131 | 18.12 | 7.6 | 0.497 | 0.1367 | 0.9 |
| 132 | 18.17 | 7.6 | 0.511 | 0.1419 | 1.0 |
| 133 | 19.75 | 6.8 | 0.652 | 0.1983 | 1.1 |
| 134 | 19.82 | 6.8 | 0.583 | 0.1851 | 0.9 |
| 135 | 20.34 | 6.5 | 1.916 | 0.1722 | 9.0 |
| 136 | 20.44 | 6.5 | 1.970 | 0.1720 | 9.1 |
| 137 | 21.43 | 6.0 | 2.621 | 0.2379 | 10.3 |
| 138 | 21.50 | 6.0 | 2.628 | 0.2284 | 11.1 |
| 139 | 22.61 | 5.5 | 2.444 | 0.3333 | 5.9 |
| 140 | 22.65 | 5.4 | 2.391 | 0.3248 | 5.9 |
| 141 | 23.60 | 5.0 | 1.817 | 0.3117 | 3.3 |
| 142 | 23.69 | 5.0 | 1.793 | 0.3233 | 3.0 |
| 143 | 24.21 | 4.8 | 0.789 | 0.1618 | 1.2 |
| 144 | 24.36 | 4.7 | 0.955 | 0.1869 | 1.5 |
| 145 | 27.01 | 3.7 | 1.596 | 0.1770 | 3.8 |
| 146 | 27.19 | 3.7 | 2.382 | 0.1638 | 11.0 |
| 147 | 28.07 | 3.4 | 2.404 | 0.2223 | 6.0 |
| 148 | 28.41 | 3.3 | 2.696 | 0.2479 | 6.8 |
| 149 | 29.07 | 3.1 | 1.453 | 0.1667 | 2.7 |
| 150 | 29.27 | 3.0 | 1.346 | 0.1797 | 2.0 |
| 151 | 29.89 | 2.9 | 1.325 | 0.1873 | 1.6 |
| 152 | 30.03 | 2.8 | 1.148 | 0.1742 | 1.4 |
| 153 | 30.48 | 2.7 | 0.929 | 0.1647 | 0.9 |
| 154 | 30.65 | 2.7 | 0.954 | 0.1640 | 0.9 |
| 155 | 30.86 | 2.6 | 0.598 | 0.1515 | 0.5 |
| 156 | 31.02 | 2.6 | 0.304 | 0.1709 | 0.1 |
| 157 | 32.68 | 2.2 | 1.152 | 0.1858 | 1.4 |
| 158 | 32.87 | 2.1 | 0.962 | 0.1928 | 0.8 |
| 159 | 33.12 | 2.1 | 0.604 | 0.1567 | 0.3 |
| 160 | 33.25 | 2.1 | 0.929 | 0.1263 | 0.9 |
| 161 | 33.35 | 2.0 | 0.851 | 0.1008 | 0.9 |
| 162 | 33.56 | 2.0 | 1.204 | 0.1197 | 1.6 |
| 163 | 33.75 | 2.0 | 0.985 | 0.0832 | 1.4 |
| 164 | 33.86 | 1.9 | 1.177 | 0.0781 | 2.1 |
| 165 | 34.26 | 1.9 | 0.730 | 0.0921 | 0.7 |
| 166 | 34.32 | 1.8 | 0.847 | 0.0882 | 1.0 |
| 167 | 34.55 | 1.8 | 0.382 | 0.1058 | 0.2 |
| 168 | 34.65 | 1.8 | 0.399 | 0.0939 | 0.2 |
| 169 | 37.73 | 1.3 | 0.207 | 0.1437 | 0.0 |
| 170 | 37.85 | 1.3 | 0.218 | 0.1356 | 0.0 |
| 171 | 37.97 | 1.3 | 0.268 | 0.1394 | 0.0 |
| 172 | 38.05 | 1.2 | 0.358 | 0.1419 | 0.1 |
| 173 | 38.14 | 1.2 | 0.193 | 0.1371 | 0.0 |
| 174 | 38.24 | 1.2 | 0.316 | 0.1311 | 0.1 |
| 175 | 38.33 | 1.2 | 0.318 | 0.1291 | 0.1 |
| 176 | 38.43 | 1.2 | 0.506 | 0.1145 | 0.2 |
| 177 | 38.57 | 1.2 | 0.788 | 0.1032 | 0.5 |
| 178 | 38.73 | 1.2 | 0.914 | 0.0969 | 0.7 |
| 179 | 39.04 | 1.1 | 1.436 | 0.1177 | 1.2 |
| 180 | 39.51 | 1.1 | 1.859 | 0.1351 | 1.8 |

The heat capacity comes to 1.81 MJ/(m³ K), and the last column to 1.14 W/(m K). The mean mode moves at 0.68 km/s and has a width of 0.14 THz, against a mean spacing between branches of 40.12/180 = 0.22 THz. Weighted by the particle conductivity, the median speed is 2.38 km/s, the median lifetime 1.9 ps and the median mean free path 5.1 nm.

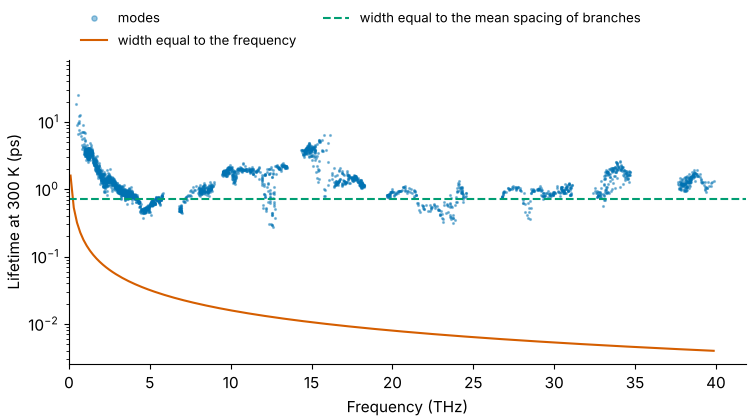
The lifetimes at 300 K of 2,500 modes of ordering F1-1250, picked at random from the mesh's distinct wave vectors. Modes below the dashed line overlap their neighbours, as do some above it where branches crowd. Below the solid line a mode would hardly oscillate, and none of those drawn lies there.

#### The conductivity

Conductivities are in W/(m K). x, y and z are the Cartesian axes in which the conventional cell's unit vectors are a = (1.000, −0.002, −0.002), b = (0.059, 0.998, 0.003), c = (0.094, 0.067, 0.993).

| T (K) | xx | yy | zz | yz | xz | xy | Mean as particles | Mean between branches | Mean in total | Width ÷ frequency, capped at 100%, mean by heat capacity |
| --- | --- | --- | --- | --- | --- | --- | --- | --- | --- | --- |
| 50 | 2.337 | 1.944 | 2.333 | 0.007 | 0.064 | 0.043 | 2.140 | 0.065 | 2.205 | 0.6% |
| 100 | 1.388 | 1.645 | 1.076 | 0.022 | 0.041 | −0.489 | 1.186 | 0.183 | 1.369 | 1.4% |
| 150 | 1.452 | 2.189 | 0.840 | 0.039 | 0.047 | −0.991 | 1.214 | 0.279 | 1.494 | 2.0% |
| 200 | 1.513 | 2.488 | 0.753 | 0.050 | 0.055 | −1.241 | 1.235 | 0.350 | 1.585 | 2.4% |
| 300 | 1.487 | 2.558 | 0.680 | 0.056 | 0.063 | −1.329 | 1.138 | 0.437 | 1.575 | 3.3% |
| 400 | 1.400 | 2.404 | 0.648 | 0.055 | 0.065 | −1.242 | 1.001 | 0.484 | 1.484 | 4.0% |
| 500 | 1.309 | 2.221 | 0.629 | 0.052 | 0.064 | −1.125 | 0.876 | 0.510 | 1.386 | 4.8% |
| 600 | 1.228 | 2.052 | 0.616 | 0.049 | 0.062 | −1.016 | 0.772 | 0.526 | 1.299 | 5.5% |
| 750 | 1.129 | 1.842 | 0.601 | 0.045 | 0.058 | −0.880 | 0.651 | 0.540 | 1.191 | 6.7% |
| 900 | 1.053 | 1.679 | 0.591 | 0.041 | 0.054 | −0.773 | 0.559 | 0.548 | 1.107 | 7.9% |

At 300 K the principal values are 0.540, 0.730 and 3.46, and the terms between branches give 28% of the mean. From 300 to 600 K the mean goes as T to the power −0.28, where particles with a classical heat capacity would give −1. The value at 50 K hangs on few modes, and is the least sure.

With the heat capacity C, the mean conductivity gives the diffusivity κ/C, which sets how fast a change of temperature spreads, and the effusivity √(κC), which sets how much heat a surface takes up.

| T (K) | κ (W/(m K)) | C (MJ/(m³ K)) | Diffusivity (mm²/s) | Effusivity (W √s/(m² K)) |
| --- | --- | --- | --- | --- |
| 100 | 1.37 | 1.00 | 1.37 | 1170 |
| 300 | 1.58 | 1.81 | 0.869 | 1690 |
| 600 | 1.30 | 2.30 | 0.565 | 1730 |

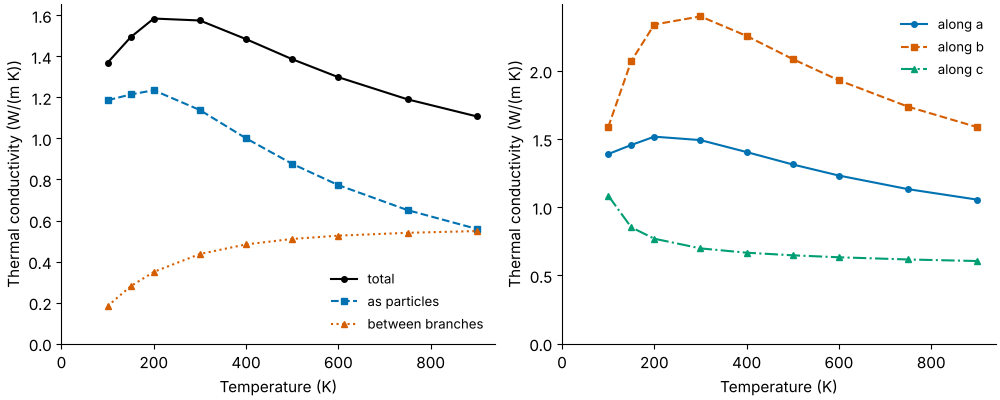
The lattice's thermal conductivity of ordering F1-1250, from the first run (on a mesh, with Lorentzian lines), as the mean over directions with its two parts (left), and in total along the conventional cell's axes (right).

#### Which phonons carry it

| Frequency (THz) | Particle conductivity at 300 K (mW/(m K)) |
| --- | --- |
| 0.00 to 2.00 | 233.6 |
| 2.00 to 4.00 | 26.4 |
| 4.00 to 6.01 | 5.7 |
| 6.01 to 8.01 | 45.3 |
| 8.01 to 10.01 | 80.1 |
| 10.01 to 12.01 | 249.9 |
| 12.01 to 14.02 | 85.3 |
| 14.02 to 16.02 | 202.0 |
| 16.02 to 18.02 | 91.5 |
| 18.02 to 20.02 | 4.8 |
| 20.02 to 22.03 | 39.2 |
| 22.03 to 24.03 | 18.2 |
| 24.03 to 26.03 | 2.7 |
| 26.03 to 28.03 | 19.5 |
| 28.03 to 30.04 | 14.6 |
| 30.04 to 32.04 | 3.4 |
| 32.04 to 34.04 | 9.0 |
| 34.04 to 36.04 | 2.5 |
| 36.04 to 38.05 | 0.1 |
| 38.05 to 40.05 | 4.6 |

| Mean free path up to (nm) | Share of the particle conductivity |
| --- | --- |
| 0.24 | 0.4% |
| 0.48 | 1.7% |
| 0.96 | 5.8% |
| 1.9 | 17.5% |
| 3.9 | 40.0% |
| 7.7 | 72.6% |
| 15 | 87.4% |
| 31 | 95.3% |

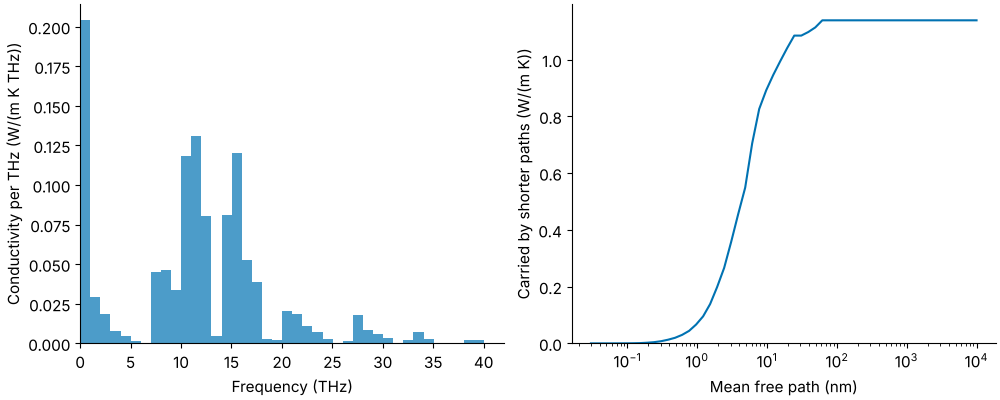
Which phonons of ordering F1-1250 carry the particle part of the conductivity at 300 K, by frequency (left) and accumulated over mean free path (right). Half of it comes from under 11.5 THz, and half from paths shorter than 5.1 nm.

Walls a distance L apart add a rate of about v/L to each mode. This is the mean conductivity with them, taking the terms between branches as unchanged, beside that of an isotopically pure crystal.

| T (K) | Large crystal | L = 10 nm | L = 30 nm | L = 100 nm | L = 1,000 nm | No isotopes |
| --- | --- | --- | --- | --- | --- | --- |
| 100 | 1.37 | 0.584 | 0.809 | 1.06 | 1.32 | 1.38 |
| 300 | 1.58 | 1.17 | 1.37 | 1.50 | 1.57 | 1.58 |
| 600 | 1.30 | 1.14 | 1.23 | 1.27 | 1.30 | 1.30 |

#### Convergence

At 300 K, as means over directions in W/(m K):

| Run | Wave vectors | Range of the constants (Å) | As particles | Between branches | Total |
| --- | --- | --- | --- | --- | --- |
| Main | 60 | 5.37 | 1.138 | 0.437 | 1.575 |
| Coarser mesh | 24 | 5.37 | 0.917 | 0.508 | 1.425 |
| Coarser mesh and shorter range | 24 | 4.40 | 0.907 | 0.519 | 1.426 |

The bar below also uses the test against r²SCAN+rVV10 that was made for the thermal expansion, in which the potential's harmonic forces were 1.01 times DFT's, and its anharmonic ones 1.00 times.

The runs' differences give an error bar on the mean at 300 K. Where the finer mesh gives more, what a mesh misses is taken to go as its spacing. The particle part goes as the harmonic constants to the power 3.5, over the square of the cubic ones, and the coherence roughly as the root of the harmonic ones. Scaling each set to match DFT's forces gives the last two rows.

| Source | Arithmetic | Change (W/(m K)) |
| --- | --- | --- |
| Mesh, carried on to an endless one | (1.575 − 1.425)/(∛(60/24) − 1) | 0.420 |
| Range of the constants | 1.426 − 1.425 | 0.001 |
| The potential against DFT, in the particle part | 1.138 × (1.00²/1.01^3.5 − 1) | −0.039 |
| The potential against DFT, in the coherence | 0.437 × (1/√1.01 − 1) | −0.002 |

The root of the sum of their squares is 0.422 W/(m K).

A finite mesh misses the longest sound waves, and relaxation times treat collisions that keep the crystal momentum as if they resisted the flow. Both tend to make the value too low, and leaving out four-phonon scattering and defects makes it too high.

### Ordering F1-287

The structure (60 atoms in the primitive cell) is at rest in the potential, and its harmonic constants come from a supercell of 2940 atoms.

#### How anharmonic it is

Six supercells were drawn at each temperature from the harmonic phonons' own distribution of displacements, with zero-point motion and without modes under 0.3 THz. The measure is the rms of the force that the harmonic constants miss, over the rms of the whole force. The test's supercell is smaller than the phonons', and has harmonic constants of its own. Perturbation theory is taken here to be rough where that passes 0.4.

| T (K) | All atoms | Tl | K | Rb | P | O |
| --- | --- | --- | --- | --- | --- | --- |
| 100 | 0.178 | 0.261 | 0.280 | 0.217 | 0.172 | 0.183 |
| 300 | 0.242 | 0.419 | 0.448 | 0.310 | 0.216 | 0.260 |
| 600 | 0.358 | 0.626 | 0.613 | 0.482 | 0.279 | 0.402 |

#### Third-order force constants

Each atom of the primitive cell was moved by ±0.03 Å along each axis, together with each atom within 5.67 Å of it, in a supercell of 120 atoms. That took 104,040 supercells. From the force F on a third atom, Φ = −[F(+,+) − F(+,−) − F(−,+) + F(−,−)]/(4h²), where h is the step. The constants were kept for the 72,204 ordered sets of three atoms, the first in the primitive cell, that all lie within that range of one another. They should not depend on the order of the three, and averaging over the orders changed them by 0.27%. They should also sum to zero over any one atom, since moving the whole crystal costs nothing. The cut-off breaks that rule slightly, and restoring it changed them by 0.21%.

#### Widths

A mode decays into two others, or merges with one, at a rate given by the golden rule, and its width is that rate over 2π. The sum runs over a mesh of 60 wave vectors, of which 31 are distinct, with tetrahedra for the conservation of energy. Natural isotopes add a width that doesn't depend on temperature. Widths here are full widths in THz, and a lifetime is τ = 1/(2π × width). These are the optical modes at Γ. The rule fails for a mode that is wider than its frequency, and overstates the isotopes' width in a flat branch. No separate long-range electric term is added to the phonons, so the splitting of longitudinal from transverse optical modes is missing at Γ and rough near it.

| Mode | THz | Width at 100 K | 300 K | 600 K | From isotopes | Lifetime at 300 K (ps) |
| --- | --- | --- | --- | --- | --- | --- |
| 4 | 0.97 | 0.0127 | 0.0420 | 0.0850 | 0.0000 | 3.78 |
| 5 | 1.03 | 0.0109 | 0.0370 | 0.0749 | 0.0001 | 4.30 |
| 6 | 1.10 | 0.0173 | 0.0570 | 0.1152 | 0.0000 | 2.79 |
| 7 | 1.17 | 0.0120 | 0.0396 | 0.0800 | 0.0001 | 4.01 |
| 8 | 1.22 | 0.0159 | 0.0532 | 0.1077 | 0.0001 | 2.99 |
| 9 | 1.24 | 0.0123 | 0.0416 | 0.0842 | 0.0001 | 3.82 |
| 10 | 1.30 | 0.0137 | 0.0461 | 0.0934 | 0.0001 | 3.45 |
| 11 | 1.32 | 0.0119 | 0.0400 | 0.0811 | 0.0000 | 3.97 |
| 12 | 1.43 | 0.0134 | 0.0453 | 0.0920 | 0.0001 | 3.50 |
| 13 | 1.47 | 0.0166 | 0.0558 | 0.1130 | 0.0001 | 2.85 |
| 14 | 1.52 | 0.0204 | 0.0680 | 0.1376 | 0.0000 | 2.34 |
| 15 | 1.57 | 0.0127 | 0.0433 | 0.0878 | 0.0001 | 3.67 |
| 16 | 1.63 | 0.0168 | 0.0571 | 0.1158 | 0.0001 | 2.78 |
| 17 | 1.69 | 0.0222 | 0.0750 | 0.1519 | 0.0001 | 2.12 |
| 18 | 1.74 | 0.0187 | 0.0632 | 0.1281 | 0.0001 | 2.52 |
| 19 | 1.86 | 0.0257 | 0.0870 | 0.1764 | 0.0001 | 1.83 |
| 20 | 1.90 | 0.0296 | 0.0990 | 0.2005 | 0.0001 | 1.61 |
| 21 | 1.97 | 0.0266 | 0.0888 | 0.1798 | 0.0001 | 1.79 |
| 22 | 2.03 | 0.0324 | 0.1069 | 0.2163 | 0.0001 | 1.49 |
| 23 | 2.07 | 0.0337 | 0.1140 | 0.2312 | 0.0001 | 1.40 |
| 24 | 2.13 | 0.0321 | 0.1075 | 0.2179 | 0.0002 | 1.48 |
| 25 | 2.16 | 0.0323 | 0.1078 | 0.2184 | 0.0002 | 1.47 |
| 26 | 2.24 | 0.0342 | 0.1122 | 0.2269 | 0.0003 | 1.41 |
| 27 | 2.32 | 0.0415 | 0.1358 | 0.2743 | 0.0002 | 1.17 |
| 28 | 2.36 | 0.0347 | 0.1136 | 0.2297 | 0.0003 | 1.40 |
| 29 | 2.39 | 0.0283 | 0.0924 | 0.1868 | 0.0002 | 1.72 |
| 30 | 2.44 | 0.0441 | 0.1409 | 0.2841 | 0.0001 | 1.13 |
| 31 | 2.48 | 0.0390 | 0.1269 | 0.2562 | 0.0002 | 1.25 |
| 32 | 2.57 | 0.0345 | 0.1147 | 0.2323 | 0.0003 | 1.38 |
| 33 | 2.62 | 0.0375 | 0.1216 | 0.2457 | 0.0002 | 1.31 |
| 34 | 2.69 | 0.0351 | 0.1138 | 0.2300 | 0.0002 | 1.40 |
| 35 | 2.75 | 0.0331 | 0.1068 | 0.2155 | 0.0006 | 1.48 |
| 36 | 2.87 | 0.0341 | 0.1072 | 0.2158 | 0.0004 | 1.48 |
| 37 | 2.90 | 0.0405 | 0.1294 | 0.2612 | 0.0009 | 1.22 |
| 38 | 2.95 | 0.0506 | 0.1591 | 0.3203 | 0.0009 | 0.995 |
| 39 | 2.99 | 0.0422 | 0.1369 | 0.2767 | 0.0012 | 1.15 |
| 40 | 3.05 | 0.0378 | 0.1204 | 0.2430 | 0.0008 | 1.31 |
| 41 | 3.08 | 0.0533 | 0.1648 | 0.3312 | 0.0003 | 0.964 |
| 42 | 3.10 | 0.0556 | 0.1744 | 0.3512 | 0.0007 | 0.909 |
| 43 | 3.17 | 0.0479 | 0.1496 | 0.3010 | 0.0004 | 1.06 |
| 44 | 3.24 | 0.0392 | 0.1240 | 0.2501 | 0.0010 | 1.27 |
| 45 | 3.34 | 0.0497 | 0.1568 | 0.3164 | 0.0004 | 1.01 |
| 46 | 3.34 | 0.0607 | 0.1883 | 0.3790 | 0.0006 | 0.842 |
| 47 | 3.36 | 0.0550 | 0.1718 | 0.3460 | 0.0012 | 0.920 |
| 48 | 3.41 | 0.0612 | 0.1929 | 0.3888 | 0.0010 | 0.821 |
| 49 | 3.47 | 0.0469 | 0.1449 | 0.2916 | 0.0003 | 1.10 |
| 50 | 3.58 | 0.0619 | 0.1892 | 0.3800 | 0.0024 | 0.831 |
| 51 | 3.60 | 0.0677 | 0.2081 | 0.4185 | 0.0005 | 0.763 |
| 52 | 3.67 | 0.0638 | 0.1957 | 0.3935 | 0.0004 | 0.812 |
| 53 | 3.78 | 0.0686 | 0.2079 | 0.4177 | 0.0008 | 0.763 |
| 54 | 3.83 | 0.0549 | 0.1666 | 0.3348 | 0.0016 | 0.946 |
| 55 | 3.93 | 0.0818 | 0.2469 | 0.4956 | 0.0022 | 0.639 |
| 56 | 3.95 | 0.0623 | 0.1926 | 0.3881 | 0.0024 | 0.816 |
| 57 | 4.03 | 0.0740 | 0.2209 | 0.4429 | 0.0017 | 0.715 |
| 58 | 4.13 | 0.0677 | 0.2042 | 0.4106 | 0.0044 | 0.763 |
| 59 | 4.27 | 0.0721 | 0.2181 | 0.4384 | 0.0023 | 0.722 |
| 60 | 4.37 | 0.0786 | 0.2371 | 0.4762 | 0.0023 | 0.665 |
| 61 | 4.63 | 0.1093 | 0.3299 | 0.6656 | 0.0005 | 0.482 |
| 62 | 4.64 | 0.1232 | 0.3687 | 0.7425 | 0.0006 | 0.431 |
| 63 | 4.75 | 0.1056 | 0.3159 | 0.6371 | 0.0004 | 0.503 |
| 64 | 4.77 | 0.1117 | 0.3366 | 0.6788 | 0.0004 | 0.472 |
| 65 | 4.85 | 0.1129 | 0.3338 | 0.6716 | 0.0004 | 0.476 |
| 66 | 4.96 | 0.0924 | 0.2825 | 0.5706 | 0.0004 | 0.563 |
| 67 | 5.15 | 0.0808 | 0.2590 | 0.5320 | 0.0006 | 0.613 |
| 68 | 5.25 | 0.0740 | 0.2467 | 0.5102 | 0.0004 | 0.644 |
| 69 | 5.36 | 0.0726 | 0.2295 | 0.4708 | 0.0007 | 0.691 |
| 70 | 5.54 | 0.0791 | 0.2423 | 0.4938 | 0.0000 | 0.657 |
| 71 | 5.67 | 0.0763 | 0.2566 | 0.5321 | 0.0018 | 0.616 |
| 72 | 5.78 | 0.0750 | 0.2372 | 0.4875 | 0.0011 | 0.668 |
| 73 | 6.83 | 0.1019 | 0.3414 | 0.7023 | 0.0018 | 0.464 |
| 74 | 6.88 | 0.1094 | 0.3488 | 0.7123 | 0.0008 | 0.455 |
| 75 | 7.94 | 0.0643 | 0.1860 | 0.3757 | 0.0000 | 0.856 |
| 76 | 7.99 | 0.0572 | 0.1684 | 0.3414 | 0.0000 | 0.945 |
| 77 | 8.02 | 0.0580 | 0.1669 | 0.3376 | 0.0000 | 0.954 |
| 78 | 8.05 | 0.0625 | 0.1762 | 0.3552 | 0.0001 | 0.902 |
| 79 | 8.08 | 0.0505 | 0.1497 | 0.3048 | 0.0006 | 1.06 |
| 80 | 8.14 | 0.0687 | 0.1887 | 0.3796 | 0.0018 | 0.836 |
| 81 | 8.40 | 0.0575 | 0.1527 | 0.3053 | 0.0008 | 1.04 |
| 82 | 8.51 | 0.0612 | 0.1597 | 0.3180 | 0.0002 | 0.995 |
| 83 | 8.63 | 0.0663 | 0.1717 | 0.3421 | 0.0008 | 0.922 |
| 84 | 8.68 | 0.0493 | 0.1326 | 0.2667 | 0.0008 | 1.19 |
| 85 | 9.46 | 0.0328 | 0.0934 | 0.1944 | 0.0000 | 1.70 |
| 86 | 9.52 | 0.0350 | 0.0973 | 0.2012 | 0.0005 | 1.63 |
| 87 | 9.59 | 0.0325 | 0.0917 | 0.1903 | 0.0017 | 1.70 |
| 88 | 9.63 | 0.0331 | 0.0923 | 0.1921 | 0.0014 | 1.70 |
| 89 | 9.89 | 0.0302 | 0.0821 | 0.1654 | 0.0003 | 1.93 |
| 90 | 9.97 | 0.0268 | 0.0729 | 0.1473 | 0.0017 | 2.13 |
| 91 | 10.08 | 0.0344 | 0.1013 | 0.2077 | 0.0010 | 1.56 |
| 92 | 10.17 | 0.0424 | 0.1157 | 0.2344 | 0.0013 | 1.36 |
| 93 | 10.62 | 0.0296 | 0.0816 | 0.1658 | 0.0005 | 1.94 |
| 94 | 10.66 | 0.0277 | 0.0770 | 0.1574 | 0.0006 | 2.05 |
| 95 | 10.76 | 0.0256 | 0.0715 | 0.1463 | 0.0008 | 2.20 |
| 96 | 10.79 | 0.0314 | 0.0856 | 0.1743 | 0.0007 | 1.84 |
| 97 | 11.65 | 0.0317 | 0.0921 | 0.1886 | 0.0003 | 1.72 |
| 98 | 11.70 | 0.0329 | 0.0937 | 0.1912 | 0.0002 | 1.70 |
| 99 | 11.73 | 0.0608 | 0.1511 | 0.3009 | 0.0003 | 1.05 |
| 100 | 11.77 | 0.0335 | 0.0949 | 0.1942 | 0.0004 | 1.67 |
| 101 | 12.20 | 0.0344 | 0.0941 | 0.1919 | 0.0004 | 1.68 |
| 102 | 12.27 | 0.0326 | 0.0861 | 0.1745 | 0.0003 | 1.84 |
| 103 | 12.28 | 0.0273 | 0.0735 | 0.1495 | 0.0003 | 2.16 |
| 104 | 12.29 | 0.0275 | 0.0748 | 0.1521 | 0.0001 | 2.13 |
| 105 | 12.72 | 0.0783 | 0.1734 | 0.3361 | 0.0014 | 0.910 |
| 106 | 12.73 | 0.0814 | 0.1774 | 0.3433 | 0.0006 | 0.894 |
| 107 | 13.14 | 0.0275 | 0.0711 | 0.1434 | 0.0000 | 2.24 |
| 108 | 13.43 | 0.0299 | 0.0756 | 0.1513 | 0.0014 | 2.07 |
| 109 | 14.40 | 0.0117 | 0.0511 | 0.1146 | 0.0001 | 3.11 |
| 110 | 14.45 | 0.0163 | 0.0779 | 0.1751 | 0.0002 | 2.04 |
| 111 | 14.58 | 0.0138 | 0.0396 | 0.0817 | 0.0008 | 3.94 |
| 112 | 14.65 | 0.0156 | 0.0423 | 0.0858 | 0.0009 | 3.69 |
| 113 | 14.72 | 0.0139 | 0.0408 | 0.0850 | 0.0008 | 3.83 |
| 114 | 14.76 | 0.0148 | 0.0425 | 0.0882 | 0.0009 | 3.67 |
| 115 | 15.16 | 0.0126 | 0.0337 | 0.0719 | 0.0004 | 4.67 |
| 116 | 15.22 | 0.0123 | 0.0346 | 0.0746 | 0.0009 | 4.48 |
| 117 | 15.40 | 0.0105 | 0.0305 | 0.0680 | 0.0006 | 5.11 |
| 118 | 15.45 | 0.0110 | 0.0322 | 0.0718 | 0.0003 | 4.89 |
| 119 | 16.39 | 0.0569 | 0.1416 | 0.2863 | 0.0034 | 1.10 |
| 120 | 16.44 | 0.0528 | 0.1314 | 0.2657 | 0.0041 | 1.17 |
| 121 | 16.44 | 0.0408 | 0.1044 | 0.2128 | 0.0030 | 1.48 |
| 122 | 16.90 | 0.0341 | 0.0888 | 0.1822 | 0.0004 | 1.78 |
| 123 | 17.13 | 0.0270 | 0.0817 | 0.1741 | 0.0018 | 1.91 |
| 124 | 17.19 | 0.0317 | 0.0923 | 0.1969 | 0.0012 | 1.70 |
| 125 | 17.37 | 0.0364 | 0.1141 | 0.2441 | 0.0026 | 1.36 |
| 126 | 17.40 | 0.0365 | 0.1099 | 0.2351 | 0.0016 | 1.43 |
| 127 | 17.47 | 0.0303 | 0.1054 | 0.2322 | 0.0010 | 1.50 |
| 128 | 17.47 | 0.0307 | 0.1056 | 0.2311 | 0.0010 | 1.49 |
| 129 | 18.12 | 0.0301 | 0.1276 | 0.2895 | 0.0021 | 1.23 |
| 130 | 18.17 | 0.0295 | 0.1251 | 0.2850 | 0.0026 | 1.25 |
| 131 | 18.20 | 0.0319 | 0.1332 | 0.3040 | 0.0040 | 1.16 |
| 132 | 18.24 | 0.0296 | 0.1232 | 0.2817 | 0.0023 | 1.27 |
| 133 | 19.63 | 0.0966 | 0.2436 | 0.5043 | 0.0000 | 0.653 |
| 134 | 19.68 | 0.0916 | 0.2265 | 0.4586 | 0.0008 | 0.700 |
| 135 | 20.77 | 0.0631 | 0.1453 | 0.2961 | 0.0001 | 1.09 |
| 136 | 20.84 | 0.0737 | 0.1660 | 0.3363 | 0.0002 | 0.958 |
| 137 | 20.92 | 0.0724 | 0.1634 | 0.3345 | 0.0000 | 0.974 |
| 138 | 20.95 | 0.0768 | 0.1720 | 0.3496 | 0.0001 | 0.925 |
| 139 | 23.13 | 0.2294 | 0.4049 | 0.7378 | 0.0000 | 0.393 |
| 140 | 23.16 | 0.1950 | 0.3507 | 0.6434 | 0.0000 | 0.454 |
| 141 | 23.22 | 0.2297 | 0.4075 | 0.7428 | 0.0000 | 0.391 |
| 142 | 23.27 | 0.2258 | 0.4024 | 0.7363 | 0.0000 | 0.395 |
| 143 | 24.21 | 0.0847 | 0.1741 | 0.3287 | 0.0016 | 0.906 |
| 144 | 24.36 | 0.0919 | 0.1881 | 0.3549 | 0.0014 | 0.840 |
| 145 | 26.72 | 0.0729 | 0.1839 | 0.3720 | 0.0008 | 0.862 |
| 146 | 26.83 | 0.0736 | 0.2020 | 0.4164 | 0.0012 | 0.783 |
| 147 | 28.46 | 0.0978 | 0.1923 | 0.3710 | 0.0068 | 0.800 |
| 148 | 28.56 | 0.0710 | 0.1484 | 0.2903 | 0.0039 | 1.04 |
| 149 | 28.77 | 0.0776 | 0.1610 | 0.3147 | 0.0035 | 0.968 |
| 150 | 28.85 | 0.0858 | 0.1723 | 0.3311 | 0.0040 | 0.903 |
| 151 | 30.15 | 0.0973 | 0.1679 | 0.3017 | 0.0112 | 0.889 |
| 152 | 30.28 | 0.0877 | 0.1506 | 0.2695 | 0.0000 | 1.06 |
| 153 | 30.35 | 0.1001 | 0.1627 | 0.2854 | 0.0096 | 0.924 |
| 154 | 30.38 | 0.0846 | 0.1448 | 0.2583 | 0.0124 | 1.01 |
| 155 | 30.76 | 0.0837 | 0.1480 | 0.2637 | 0.0056 | 1.04 |
| 156 | 31.05 | 0.0846 | 0.1598 | 0.2895 | 0.0677 | 0.700 |
| 157 | 32.41 | 0.1398 | 0.1849 | 0.2980 | 0.0000 | 0.861 |
| 158 | 32.94 | 0.0710 | 0.1007 | 0.1674 | 0.0057 | 1.50 |
| 159 | 33.04 | 0.0802 | 0.1126 | 0.1870 | 0.0063 | 1.34 |
| 160 | 33.10 | 0.0675 | 0.0953 | 0.1586 | 0.0097 | 1.52 |
| 161 | 33.23 | 0.0620 | 0.0859 | 0.1417 | 0.0133 | 1.60 |
| 162 | 33.62 | 0.1037 | 0.1647 | 0.2878 | 0.0065 | 0.930 |
| 163 | 33.91 | 0.0409 | 0.0724 | 0.1303 | 0.0038 | 2.09 |
| 164 | 34.07 | 0.0374 | 0.0677 | 0.1234 | 0.0023 | 2.27 |
| 165 | 34.10 | 0.0368 | 0.0753 | 0.1433 | 0.0028 | 2.04 |
| 166 | 34.14 | 0.0341 | 0.0678 | 0.1279 | 0.0046 | 2.20 |
| 167 | 34.56 | 0.0368 | 0.0778 | 0.1492 | 0.0268 | 1.52 |
| 168 | 34.67 | 0.0346 | 0.0770 | 0.1503 | 0.0244 | 1.57 |
| 169 | 37.61 | 0.0843 | 0.1264 | 0.2099 | 0.0000 | 1.26 |
| 170 | 37.88 | 0.0827 | 0.1246 | 0.2071 | 0.0165 | 1.13 |
| 171 | 37.98 | 0.0955 | 0.1358 | 0.2202 | 0.0083 | 1.10 |
| 172 | 38.10 | 0.0739 | 0.1134 | 0.1894 | 0.0124 | 1.27 |
| 173 | 38.14 | 0.0621 | 0.0928 | 0.1535 | 0.0053 | 1.62 |
| 174 | 38.27 | 0.0779 | 0.1133 | 0.1849 | 0.0193 | 1.20 |
| 175 | 38.34 | 0.0618 | 0.0936 | 0.1556 | 0.0096 | 1.54 |
| 176 | 38.44 | 0.0645 | 0.0928 | 0.1511 | 0.0051 | 1.63 |
| 177 | 38.52 | 0.0771 | 0.1094 | 0.1767 | 0.0081 | 1.35 |
| 178 | 38.64 | 0.0646 | 0.0898 | 0.1437 | 0.0054 | 1.67 |
| 179 | 38.69 | 0.0723 | 0.1000 | 0.1596 | 0.0076 | 1.48 |
| 180 | 38.94 | 0.0570 | 0.0810 | 0.1306 | 0.0031 | 1.89 |

Over the whole mesh at 300 K, with the branches numbered by frequency and the means weighted by heat capacity:

| Branch | Mean THz | Heat capacity (kJ/(m³ K)) | Mean speed (km/s) | Mean width (THz) | Particle conductivity (mW/(m K)) |
| --- | --- | --- | --- | --- | --- |
| 1 | 0.75 | 14.5 | 1.313 | 0.0245 | 85.3 |
| 2 | 0.87 | 14.5 | 1.060 | 0.0287 | 62.2 |
| 3 | 0.99 | 14.5 | 0.632 | 0.0327 | 25.7 |
| 4 | 1.05 | 14.7 | 0.402 | 0.0364 | 6.9 |
| 5 | 1.10 | 14.7 | 0.271 | 0.0391 | 2.1 |
| 6 | 1.14 | 14.7 | 0.273 | 0.0417 | 2.1 |
| 7 | 1.19 | 14.7 | 0.175 | 0.0412 | 0.7 |
| 8 | 1.24 | 14.7 | 0.221 | 0.0430 | 1.3 |
| 9 | 1.28 | 14.7 | 0.244 | 0.0424 | 1.6 |
| 10 | 1.33 | 14.7 | 0.210 | 0.0447 | 1.1 |
| 11 | 1.39 | 14.7 | 0.271 | 0.0454 | 1.5 |
| 12 | 1.46 | 14.7 | 0.359 | 0.0550 | 2.3 |
| 13 | 1.52 | 14.7 | 0.334 | 0.0561 | 2.1 |
| 14 | 1.58 | 14.7 | 0.339 | 0.0585 | 1.8 |
| 15 | 1.64 | 14.6 | 0.330 | 0.0626 | 1.8 |
| 16 | 1.69 | 14.6 | 0.257 | 0.0651 | 1.2 |
| 17 | 1.74 | 14.6 | 0.311 | 0.0703 | 1.3 |
| 18 | 1.80 | 14.6 | 0.311 | 0.0766 | 1.3 |
| 19 | 1.86 | 14.6 | 0.343 | 0.0746 | 1.7 |
| 20 | 1.91 | 14.6 | 0.347 | 0.0812 | 1.4 |
| 21 | 1.96 | 14.6 | 0.451 | 0.0872 | 2.2 |
| 22 | 2.02 | 14.6 | 0.371 | 0.0990 | 1.3 |
| 23 | 2.08 | 14.6 | 0.381 | 0.1007 | 1.5 |
| 24 | 2.15 | 14.6 | 0.350 | 0.1108 | 1.1 |
| 25 | 2.21 | 14.6 | 0.342 | 0.1145 | 1.1 |
| 26 | 2.27 | 14.6 | 0.388 | 0.1136 | 1.3 |
| 27 | 2.34 | 14.6 | 0.367 | 0.1243 | 1.0 |
| 28 | 2.40 | 14.5 | 0.405 | 0.1261 | 1.4 |
| 29 | 2.45 | 14.5 | 0.340 | 0.1239 | 1.0 |
| 30 | 2.51 | 14.5 | 0.382 | 0.1230 | 1.2 |
| 31 | 2.57 | 14.5 | 0.374 | 0.1247 | 1.0 |
| 32 | 2.63 | 14.5 | 0.413 | 0.1246 | 1.3 |
| 33 | 2.69 | 14.5 | 0.404 | 0.1275 | 1.1 |
| 34 | 2.74 | 14.5 | 0.402 | 0.1239 | 1.3 |
| 35 | 2.79 | 14.5 | 0.383 | 0.1241 | 1.1 |
| 36 | 2.85 | 14.5 | 0.270 | 0.1279 | 0.5 |
| 37 | 2.91 | 14.5 | 0.301 | 0.1291 | 0.7 |
| 38 | 2.96 | 14.5 | 0.287 | 0.1327 | 0.6 |
| 39 | 3.00 | 14.4 | 0.262 | 0.1335 | 0.5 |
| 40 | 3.04 | 14.4 | 0.268 | 0.1372 | 0.5 |
| 41 | 3.10 | 14.4 | 0.295 | 0.1401 | 0.6 |
| 42 | 3.15 | 14.4 | 0.250 | 0.1448 | 0.4 |
| 43 | 3.19 | 14.4 | 0.270 | 0.1425 | 0.5 |
| 44 | 3.25 | 14.4 | 0.211 | 0.1500 | 0.3 |
| 45 | 3.30 | 14.4 | 0.302 | 0.1575 | 0.6 |
| 46 | 3.34 | 14.4 | 0.284 | 0.1647 | 0.5 |
| 47 | 3.39 | 14.4 | 0.244 | 0.1745 | 0.3 |
| 48 | 3.45 | 14.4 | 0.284 | 0.1804 | 0.4 |
| 49 | 3.51 | 14.3 | 0.302 | 0.1924 | 0.4 |
| 50 | 3.57 | 14.3 | 0.259 | 0.1935 | 0.4 |
| 51 | 3.63 | 14.3 | 0.361 | 0.1970 | 0.6 |
| 52 | 3.71 | 14.3 | 0.387 | 0.1974 | 0.7 |
| 53 | 3.77 | 14.3 | 0.332 | 0.1951 | 0.5 |
| 54 | 3.84 | 14.3 | 0.344 | 0.1945 | 0.6 |
| 55 | 3.90 | 14.3 | 0.351 | 0.1981 | 0.6 |
| 56 | 3.97 | 14.2 | 0.337 | 0.1994 | 0.5 |
| 57 | 4.06 | 14.2 | 0.345 | 0.2106 | 0.6 |
| 58 | 4.16 | 14.2 | 0.343 | 0.2192 | 0.5 |
| 59 | 4.25 | 14.2 | 0.320 | 0.2242 | 0.5 |
| 60 | 4.36 | 14.1 | 0.495 | 0.2416 | 1.0 |
| 61 | 4.48 | 14.1 | 0.421 | 0.3200 | 0.5 |
| 62 | 4.59 | 14.1 | 0.337 | 0.3401 | 0.3 |
| 63 | 4.69 | 14.1 | 0.373 | 0.3343 | 0.4 |
| 64 | 4.80 | 14.0 | 0.273 | 0.3368 | 0.2 |
| 65 | 4.87 | 14.0 | 0.313 | 0.3217 | 0.3 |
| 66 | 5.00 | 14.0 | 0.321 | 0.2956 | 0.3 |
| 67 | 5.12 | 13.9 | 0.254 | 0.2580 | 0.2 |
| 68 | 5.22 | 13.9 | 0.226 | 0.2581 | 0.2 |
| 69 | 5.34 | 13.9 | 0.164 | 0.2554 | 0.1 |
| 70 | 5.49 | 13.8 | 0.173 | 0.2260 | 0.1 |
| 71 | 5.68 | 13.8 | 0.179 | 0.2395 | 0.1 |
| 72 | 5.77 | 13.7 | 0.214 | 0.2336 | 0.2 |
| 73 | 6.84 | 13.3 | 0.139 | 0.3163 | 0.1 |
| 74 | 6.92 | 13.3 | 0.132 | 0.3068 | 0.0 |
| 75 | 7.39 | 13.1 | 2.075 | 0.2028 | 22.7 |
| 76 | 7.47 | 13.1 | 2.029 | 0.2015 | 20.4 |
| 77 | 8.11 | 12.8 | 0.358 | 0.1908 | 0.6 |
| 78 | 8.18 | 12.8 | 0.428 | 0.1854 | 1.9 |
| 79 | 8.27 | 12.8 | 0.818 | 0.1696 | 6.4 |
| 80 | 8.37 | 12.7 | 1.284 | 0.1693 | 14.8 |
| 81 | 8.59 | 12.6 | 0.945 | 0.1449 | 5.9 |
| 82 | 8.67 | 12.6 | 0.903 | 0.1496 | 5.7 |
| 83 | 8.75 | 12.5 | 1.022 | 0.1536 | 6.1 |
| 84 | 8.84 | 12.5 | 0.906 | 0.1421 | 4.6 |
| 85 | 9.59 | 12.2 | 0.568 | 0.0997 | 3.3 |
| 86 | 9.67 | 12.1 | 0.734 | 0.0917 | 6.2 |
| 87 | 9.72 | 12.1 | 0.799 | 0.0875 | 7.4 |
| 88 | 9.79 | 12.1 | 0.870 | 0.0907 | 8.3 |
| 89 | 9.99 | 12.0 | 0.768 | 0.0804 | 13.3 |
| 90 | 10.08 | 11.9 | 0.786 | 0.0837 | 13.5 |
| 91 | 10.18 | 11.9 | 0.423 | 0.0994 | 1.9 |
| 92 | 10.27 | 11.8 | 0.468 | 0.1166 | 1.6 |
| 93 | 10.44 | 11.7 | 0.727 | 0.0882 | 4.3 |
| 94 | 10.59 | 11.7 | 0.783 | 0.0851 | 5.2 |
| 95 | 10.74 | 11.6 | 1.364 | 0.0783 | 31.0 |
| 96 | 10.85 | 11.5 | 1.619 | 0.0768 | 42.6 |
| 97 | 11.30 | 11.3 | 1.709 | 0.0860 | 30.8 |
| 98 | 11.37 | 11.3 | 1.512 | 0.0913 | 24.1 |
| 99 | 11.48 | 11.2 | 1.693 | 0.1023 | 26.2 |
| 100 | 11.55 | 11.2 | 1.485 | 0.0924 | 21.6 |
| 101 | 12.10 | 10.9 | 1.662 | 0.1948 | 16.4 |
| 102 | 12.14 | 10.9 | 1.700 | 0.1462 | 17.5 |
| 103 | 12.52 | 10.7 | 1.437 | 0.2225 | 19.0 |
| 104 | 12.54 | 10.6 | 1.373 | 0.2281 | 16.4 |
| 105 | 12.81 | 10.5 | 0.785 | 0.1145 | 8.7 |
| 106 | 12.88 | 10.5 | 1.011 | 0.1303 | 12.0 |
| 107 | 13.23 | 10.3 | 0.428 | 0.0738 | 1.7 |
| 108 | 13.38 | 10.2 | 0.361 | 0.0789 | 1.1 |
| 109 | 14.55 | 9.6 | 0.861 | 0.0497 | 8.5 |
| 110 | 14.63 | 9.5 | 1.028 | 0.0526 | 12.0 |
| 111 | 14.72 | 9.5 | 0.761 | 0.0419 | 9.2 |
| 112 | 14.80 | 9.4 | 1.186 | 0.0430 | 20.7 |
| 113 | 14.88 | 9.4 | 0.792 | 0.0449 | 9.8 |
| 114 | 14.97 | 9.3 | 0.940 | 0.0454 | 13.8 |
| 115 | 15.11 | 9.3 | 0.988 | 0.0477 | 15.7 |
| 116 | 15.24 | 9.2 | 1.096 | 0.0472 | 16.2 |
| 117 | 15.40 | 9.1 | 1.280 | 0.0539 | 18.1 |
| 118 | 15.60 | 9.0 | 1.573 | 0.0522 | 31.6 |
| 119 | 16.12 | 8.7 | 2.130 | 0.1309 | 21.1 |
| 120 | 16.27 | 8.6 | 1.609 | 0.1172 | 18.4 |
| 121 | 16.57 | 8.5 | 0.816 | 0.1195 | 3.7 |
| 122 | 16.70 | 8.4 | 1.408 | 0.1051 | 13.9 |
| 123 | 17.05 | 8.2 | 1.037 | 0.1203 | 4.5 |
| 124 | 17.10 | 8.2 | 1.162 | 0.1219 | 6.0 |
| 125 | 17.47 | 8.0 | 1.141 | 0.1072 | 7.0 |
| 126 | 17.57 | 7.9 | 1.216 | 0.1093 | 7.9 |
| 127 | 17.67 | 7.9 | 0.997 | 0.1131 | 4.3 |
| 128 | 17.71 | 7.9 | 1.080 | 0.1100 | 4.9 |
| 129 | 18.03 | 7.7 | 0.438 | 0.1244 | 0.8 |
| 130 | 18.09 | 7.7 | 0.423 | 0.1314 | 0.7 |
| 131 | 18.14 | 7.6 | 0.414 | 0.1348 | 0.6 |
| 132 | 18.17 | 7.6 | 0.438 | 0.1316 | 0.7 |
| 133 | 19.75 | 6.8 | 0.605 | 0.2152 | 0.8 |
| 134 | 19.82 | 6.8 | 0.515 | 0.1998 | 0.6 |
| 135 | 20.35 | 6.5 | 1.908 | 0.1634 | 8.8 |
| 136 | 20.44 | 6.5 | 1.861 | 0.1663 | 8.5 |
| 137 | 21.43 | 6.0 | 2.543 | 0.2449 | 9.4 |
| 138 | 21.49 | 6.0 | 2.451 | 0.2459 | 8.9 |
| 139 | 22.62 | 5.5 | 2.422 | 0.3227 | 5.8 |
| 140 | 22.67 | 5.4 | 2.326 | 0.3121 | 5.7 |
| 141 | 23.60 | 5.0 | 1.754 | 0.3455 | 3.2 |
| 142 | 23.67 | 5.0 | 1.797 | 0.3266 | 3.2 |
| 143 | 24.23 | 4.8 | 0.719 | 0.1626 | 1.0 |
| 144 | 24.37 | 4.7 | 0.904 | 0.1816 | 1.4 |
| 145 | 26.98 | 3.8 | 1.513 | 0.1799 | 3.1 |
| 146 | 27.20 | 3.7 | 2.318 | 0.1663 | 10.3 |
| 147 | 28.08 | 3.4 | 2.256 | 0.2313 | 4.8 |
| 148 | 28.41 | 3.3 | 2.596 | 0.2408 | 5.9 |
| 149 | 29.07 | 3.1 | 1.378 | 0.1601 | 2.4 |
| 150 | 29.25 | 3.0 | 1.351 | 0.1802 | 2.1 |
| 151 | 29.92 | 2.9 | 1.248 | 0.1846 | 1.4 |
| 152 | 30.05 | 2.8 | 1.230 | 0.1808 | 1.5 |
| 153 | 30.45 | 2.7 | 0.916 | 0.1412 | 1.0 |
| 154 | 30.64 | 2.7 | 0.991 | 0.1468 | 1.1 |
| 155 | 30.89 | 2.6 | 0.536 | 0.1621 | 0.3 |
| 156 | 31.05 | 2.6 | 0.259 | 0.1959 | 0.1 |
| 157 | 32.63 | 2.2 | 1.043 | 0.2030 | 1.0 |
| 158 | 32.89 | 2.1 | 0.732 | 0.1792 | 0.4 |
| 159 | 33.10 | 2.1 | 0.666 | 0.1534 | 0.4 |
| 160 | 33.24 | 2.1 | 0.730 | 0.1231 | 0.7 |
| 161 | 33.33 | 2.0 | 0.836 | 0.1019 | 0.9 |
| 162 | 33.58 | 2.0 | 1.107 | 0.1245 | 1.3 |
| 163 | 33.75 | 2.0 | 0.992 | 0.0843 | 1.4 |
| 164 | 33.86 | 1.9 | 1.189 | 0.0806 | 2.2 |
| 165 | 34.23 | 1.9 | 0.666 | 0.0902 | 0.6 |
| 166 | 34.31 | 1.8 | 0.830 | 0.0833 | 1.0 |
| 167 | 34.56 | 1.8 | 0.331 | 0.1054 | 0.1 |
| 168 | 34.67 | 1.8 | 0.393 | 0.0984 | 0.2 |
| 169 | 37.65 | 1.3 | 0.159 | 0.1914 | 0.0 |
| 170 | 37.88 | 1.3 | 0.336 | 0.1350 | 0.1 |
| 171 | 38.01 | 1.3 | 0.277 | 0.1343 | 0.0 |
| 172 | 38.09 | 1.2 | 0.356 | 0.1260 | 0.1 |
| 173 | 38.17 | 1.2 | 0.329 | 0.1273 | 0.1 |
| 174 | 38.26 | 1.2 | 0.268 | 0.1317 | 0.0 |
| 175 | 38.32 | 1.2 | 0.336 | 0.1357 | 0.1 |
| 176 | 38.40 | 1.2 | 0.450 | 0.1251 | 0.1 |
| 177 | 38.56 | 1.2 | 0.850 | 0.1109 | 0.6 |
| 178 | 38.74 | 1.2 | 1.014 | 0.1032 | 0.8 |
| 179 | 39.05 | 1.1 | 1.548 | 0.1157 | 1.5 |
| 180 | 39.52 | 1.1 | 1.820 | 0.1281 | 1.8 |

The heat capacity comes to 1.81 MJ/(m³ K), and the last column to 1.02 W/(m K). The mean mode moves at 0.66 km/s and has a width of 0.14 THz, against a mean spacing between branches of 40.00/180 = 0.22 THz. Weighted by the particle conductivity, the median speed is 2.17 km/s, the median lifetime 1.9 ps and the median mean free path 4.5 nm.

#### The conductivity

Conductivities are in W/(m K). x, y and z are the Cartesian axes in which the conventional cell's unit vectors are a = (1.000, −0.002, −0.001), b = (0.059, 0.998, 0.001), c = (0.095, 0.066, 0.993).

| T (K) | xx | yy | zz | yz | xz | xy | Mean as particles | Mean between branches | Mean in total | Width ÷ frequency, capped at 100%, mean by heat capacity |
| --- | --- | --- | --- | --- | --- | --- | --- | --- | --- | --- |
| 50 | 2.065 | 2.126 | 1.903 | −0.102 | −0.116 | −0.275 | 1.969 | 0.063 | 2.031 | 0.6% |
| 100 | 1.239 | 1.621 | 0.901 | −0.014 | −0.024 | −0.560 | 1.078 | 0.176 | 1.254 | 1.3% |
| 150 | 1.308 | 2.055 | 0.728 | 0.013 | 0.009 | −0.963 | 1.095 | 0.269 | 1.364 | 1.9% |
| 200 | 1.372 | 2.308 | 0.670 | 0.027 | 0.029 | −1.170 | 1.109 | 0.341 | 1.450 | 2.3% |
| 300 | 1.369 | 2.384 | 0.625 | 0.039 | 0.048 | −1.248 | 1.021 | 0.438 | 1.459 | 3.1% |
| 400 | 1.306 | 2.265 | 0.608 | 0.043 | 0.055 | −1.175 | 0.899 | 0.494 | 1.393 | 3.9% |
| 500 | 1.235 | 2.113 | 0.599 | 0.043 | 0.057 | −1.076 | 0.789 | 0.527 | 1.316 | 4.6% |
| 600 | 1.170 | 1.969 | 0.592 | 0.042 | 0.057 | −0.980 | 0.697 | 0.546 | 1.243 | 5.4% |
| 750 | 1.086 | 1.784 | 0.583 | 0.039 | 0.055 | −0.857 | 0.588 | 0.563 | 1.151 | 6.5% |
| 900 | 1.020 | 1.638 | 0.577 | 0.036 | 0.053 | −0.759 | 0.506 | 0.572 | 1.078 | 7.6% |

At 300 K the principal values are 0.499, 0.656 and 3.22, and the terms between branches give 30% of the mean. From 300 to 600 K the mean goes as T to the power −0.23, where particles with a classical heat capacity would give −1. The value at 50 K hangs on few modes, and is the least sure.

With the heat capacity C, the mean conductivity gives the diffusivity κ/C, which sets how fast a change of temperature spreads, and the effusivity √(κC), which sets how much heat a surface takes up.

| T (K) | κ (W/(m K)) | C (MJ/(m³ K)) | Diffusivity (mm²/s) | Effusivity (W √s/(m² K)) |
| --- | --- | --- | --- | --- |
| 100 | 1.25 | 1.00 | 1.25 | 1120 |
| 300 | 1.46 | 1.81 | 0.805 | 1630 |
| 600 | 1.24 | 2.30 | 0.541 | 1690 |

#### Which phonons carry it

| Frequency (THz) | Particle conductivity at 300 K (mW/(m K)) |
| --- | --- |
| 0.00 to 2.00 | 207.4 |
| 2.00 to 4.00 | 27.4 |
| 4.00 to 5.99 | 5.7 |
| 5.99 to 7.99 | 43.2 |
| 7.99 to 9.99 | 71.8 |
| 9.99 to 11.99 | 225.3 |
| 11.99 to 13.98 | 83.0 |
| 13.98 to 15.98 | 168.9 |
| 15.98 to 17.98 | 78.8 |
| 17.98 to 19.98 | 4.1 |
| 19.98 to 21.98 | 35.6 |
| 21.98 to 23.97 | 17.7 |
| 23.97 to 25.97 | 2.6 |
| 25.97 to 27.97 | 17.0 |
| 27.97 to 29.97 | 12.9 |
| 29.97 to 31.96 | 4.3 |
| 31.96 to 33.96 | 7.4 |
| 33.96 to 35.96 | 2.8 |
| 35.96 to 37.96 | 0.1 |
| 37.96 to 39.96 | 5.1 |

| Mean free path up to (nm) | Share of the particle conductivity |
| --- | --- |
| 0.24 | 0.4% |
| 0.48 | 1.9% |
| 0.96 | 6.5% |
| 1.9 | 20.1% |
| 3.9 | 43.1% |
| 7.7 | 74.7% |
| 15 | 89.7% |
| 31 | 97.2% |

Walls a distance L apart add a rate of about v/L to each mode. This is the mean conductivity with them, taking the terms between branches as unchanged, beside that of an isotopically pure crystal.

| T (K) | Large crystal | L = 10 nm | L = 30 nm | L = 100 nm | L = 1,000 nm | No isotopes |
| --- | --- | --- | --- | --- | --- | --- |
| 100 | 1.25 | 0.566 | 0.778 | 1.00 | 1.21 | 1.26 |
| 300 | 1.46 | 1.12 | 1.30 | 1.40 | 1.45 | 1.47 |
| 600 | 1.24 | 1.11 | 1.19 | 1.22 | 1.24 | 1.25 |

#### Convergence

At 300 K, as means over directions in W/(m K):

| Run | Wave vectors | Range of the constants (Å) | As particles | Between branches | Total |
| --- | --- | --- | --- | --- | --- |
| Main | 60 | 5.67 | 1.021 | 0.438 | 1.459 |
| Coarser mesh | 24 | 5.67 | 0.888 | 0.471 | 1.359 |
| Coarser mesh and shorter range | 24 | 4.65 | 0.870 | 0.478 | 1.349 |

The bar below also uses the test against r²SCAN+rVV10 that was made for the thermal expansion, in which the potential's harmonic forces were 1.01 times DFT's, and its anharmonic ones 1.00 times.

The runs' differences give an error bar on the mean at 300 K. Where the finer mesh gives more, what a mesh misses is taken to go as its spacing. The particle part goes as the harmonic constants to the power 3.5, over the square of the cubic ones, and the coherence roughly as the root of the harmonic ones. Scaling each set to match DFT's forces gives the last two rows.

| Source | Arithmetic | Change (W/(m K)) |
| --- | --- | --- |
| Mesh, carried on to an endless one | (1.459 − 1.359)/(∛(60/24) − 1) | 0.280 |
| Range of the constants | 1.349 − 1.359 | −0.010 |
| The potential against DFT, in the particle part | 1.021 × (1.00²/1.01^3.5 − 1) | −0.035 |
| The potential against DFT, in the coherence | 0.438 × (1/√1.01 − 1) | −0.002 |

The root of the sum of their squares is 0.282 W/(m K).

A finite mesh misses the longest sound waves, and relaxation times treat collisions that keep the crystal momentum as if they resisted the flow. Both tend to make the value too low, and leaving out four-phonon scattering and defects makes it too high.

### Ordering F1-2576

The structure (60 atoms in the primitive cell) is at rest in the potential, and its harmonic constants come from a supercell of 2940 atoms.

#### How anharmonic it is

Six supercells were drawn at each temperature from the harmonic phonons' own distribution of displacements, with zero-point motion and without modes under 0.3 THz. The measure is the rms of the force that the harmonic constants miss, over the rms of the whole force. The test's supercell is smaller than the phonons', and has harmonic constants of its own. Perturbation theory is taken here to be rough where that passes 0.4.

| T (K) | All atoms | Rb | Tl | K | P | O |
| --- | --- | --- | --- | --- | --- | --- |
| 100 | 0.178 | 0.225 | 0.248 | 0.294 | 0.174 | 0.181 |
| 300 | 0.252 | 0.385 | 0.399 | 0.473 | 0.224 | 0.271 |
| 600 | 0.370 | 0.509 | 0.479 | 0.714 | 0.284 | 0.413 |

#### Third-order force constants

Each atom of the primitive cell was moved by ±0.03 Å along each axis, together with each atom within 5.67 Å of it, in a supercell of 120 atoms. That took 104,688 supercells. From the force F on a third atom, Φ = −[F(+,+) − F(+,−) − F(−,+) + F(−,−)]/(4h²), where h is the step. The constants were kept for the 73,242 ordered sets of three atoms, the first in the primitive cell, that all lie within that range of one another. They should not depend on the order of the three, and averaging over the orders changed them by 0.27%. They should also sum to zero over any one atom, since moving the whole crystal costs nothing. The cut-off breaks that rule slightly, and restoring it changed them by 0.20%.

#### Widths

A mode decays into two others, or merges with one, at a rate given by the golden rule, and its width is that rate over 2π. The sum runs over a mesh of 60 wave vectors, of which 31 are distinct, with tetrahedra for the conservation of energy. Natural isotopes add a width that doesn't depend on temperature. Widths here are full widths in THz, and a lifetime is τ = 1/(2π × width). These are the optical modes at Γ. The rule fails for a mode that is wider than its frequency, and overstates the isotopes' width in a flat branch. No separate long-range electric term is added to the phonons, so the splitting of longitudinal from transverse optical modes is missing at Γ and rough near it.

| Mode | THz | Width at 100 K | 300 K | 600 K | From isotopes | Lifetime at 300 K (ps) |
| --- | --- | --- | --- | --- | --- | --- |
| 4 | 0.95 | 0.0134 | 0.0443 | 0.0895 | 0.0000 | 3.59 |
| 5 | 1.08 | 0.0163 | 0.0536 | 0.1082 | 0.0001 | 2.97 |
| 6 | 1.12 | 0.0178 | 0.0583 | 0.1177 | 0.0001 | 2.73 |
| 7 | 1.17 | 0.0155 | 0.0515 | 0.1043 | 0.0001 | 3.08 |
| 8 | 1.21 | 0.0120 | 0.0406 | 0.0822 | 0.0001 | 3.92 |
| 9 | 1.25 | 0.0151 | 0.0497 | 0.1004 | 0.0001 | 3.20 |
| 10 | 1.28 | 0.0171 | 0.0567 | 0.1146 | 0.0001 | 2.80 |
| 11 | 1.36 | 0.0124 | 0.0418 | 0.0847 | 0.0000 | 3.81 |
| 12 | 1.43 | 0.0142 | 0.0482 | 0.0977 | 0.0001 | 3.30 |
| 13 | 1.47 | 0.0175 | 0.0585 | 0.1184 | 0.0001 | 2.72 |
| 14 | 1.57 | 0.0170 | 0.0569 | 0.1152 | 0.0001 | 2.79 |
| 15 | 1.59 | 0.0148 | 0.0498 | 0.1007 | 0.0001 | 3.19 |
| 16 | 1.62 | 0.0215 | 0.0714 | 0.1445 | 0.0001 | 2.23 |
| 17 | 1.71 | 0.0165 | 0.0556 | 0.1127 | 0.0001 | 2.86 |
| 18 | 1.77 | 0.0251 | 0.0847 | 0.1717 | 0.0001 | 1.88 |
| 19 | 1.82 | 0.0295 | 0.0996 | 0.2018 | 0.0002 | 1.60 |
| 20 | 1.84 | 0.0263 | 0.0884 | 0.1790 | 0.0001 | 1.80 |
| 21 | 1.95 | 0.0225 | 0.0753 | 0.1526 | 0.0001 | 2.11 |
| 22 | 2.00 | 0.0375 | 0.1275 | 0.2587 | 0.0000 | 1.25 |
| 23 | 2.02 | 0.0334 | 0.1098 | 0.2218 | 0.0001 | 1.45 |
| 24 | 2.12 | 0.0338 | 0.1127 | 0.2281 | 0.0001 | 1.41 |
| 25 | 2.13 | 0.0368 | 0.1209 | 0.2445 | 0.0001 | 1.31 |
| 26 | 2.23 | 0.0387 | 0.1253 | 0.2527 | 0.0001 | 1.27 |
| 27 | 2.26 | 0.0368 | 0.1185 | 0.2391 | 0.0001 | 1.34 |
| 28 | 2.34 | 0.0473 | 0.1527 | 0.3081 | 0.0001 | 1.04 |
| 29 | 2.43 | 0.0370 | 0.1206 | 0.2437 | 0.0002 | 1.32 |
| 30 | 2.45 | 0.0340 | 0.1097 | 0.2214 | 0.0003 | 1.45 |
| 31 | 2.50 | 0.0310 | 0.1009 | 0.2040 | 0.0003 | 1.57 |
| 32 | 2.55 | 0.0350 | 0.1142 | 0.2309 | 0.0002 | 1.39 |
| 33 | 2.61 | 0.0485 | 0.1553 | 0.3132 | 0.0003 | 1.02 |
| 34 | 2.69 | 0.0371 | 0.1192 | 0.2407 | 0.0004 | 1.33 |
| 35 | 2.76 | 0.0492 | 0.1564 | 0.3151 | 0.0010 | 1.01 |
| 36 | 2.78 | 0.0421 | 0.1348 | 0.2720 | 0.0003 | 1.18 |
| 37 | 2.82 | 0.0423 | 0.1349 | 0.2721 | 0.0003 | 1.18 |
| 38 | 2.87 | 0.0406 | 0.1305 | 0.2636 | 0.0012 | 1.21 |
| 39 | 2.90 | 0.0418 | 0.1314 | 0.2649 | 0.0007 | 1.21 |
| 40 | 2.96 | 0.0456 | 0.1443 | 0.2907 | 0.0004 | 1.10 |
| 41 | 3.03 | 0.0502 | 0.1602 | 0.3231 | 0.0005 | 0.990 |
| 42 | 3.08 | 0.0488 | 0.1524 | 0.3069 | 0.0009 | 1.04 |
| 43 | 3.14 | 0.0411 | 0.1291 | 0.2601 | 0.0007 | 1.23 |
| 44 | 3.21 | 0.0543 | 0.1680 | 0.3378 | 0.0004 | 0.945 |
| 45 | 3.25 | 0.0551 | 0.1712 | 0.3446 | 0.0014 | 0.922 |
| 46 | 3.28 | 0.0768 | 0.2339 | 0.4696 | 0.0005 | 0.679 |
| 47 | 3.49 | 0.0525 | 0.1644 | 0.3313 | 0.0005 | 0.965 |
| 48 | 3.54 | 0.0646 | 0.2002 | 0.4028 | 0.0009 | 0.792 |
| 49 | 3.57 | 0.0612 | 0.1874 | 0.3767 | 0.0013 | 0.843 |
| 50 | 3.60 | 0.0577 | 0.1774 | 0.3568 | 0.0017 | 0.889 |
| 51 | 3.62 | 0.0640 | 0.1950 | 0.3919 | 0.0007 | 0.813 |
| 52 | 3.71 | 0.0664 | 0.2009 | 0.4031 | 0.0009 | 0.789 |
| 53 | 3.74 | 0.0541 | 0.1640 | 0.3295 | 0.0026 | 0.955 |
| 54 | 3.84 | 0.0652 | 0.1939 | 0.3888 | 0.0028 | 0.809 |
| 55 | 3.91 | 0.0794 | 0.2370 | 0.4755 | 0.0025 | 0.664 |
| 56 | 3.93 | 0.0633 | 0.1930 | 0.3878 | 0.0025 | 0.814 |
| 57 | 3.97 | 0.0756 | 0.2273 | 0.4561 | 0.0012 | 0.697 |
| 58 | 4.05 | 0.0754 | 0.2271 | 0.4558 | 0.0006 | 0.699 |
| 59 | 4.16 | 0.0649 | 0.1971 | 0.3961 | 0.0020 | 0.800 |
| 60 | 4.21 | 0.0739 | 0.2204 | 0.4421 | 0.0033 | 0.711 |
| 61 | 4.54 | 0.1156 | 0.3451 | 0.6944 | 0.0002 | 0.461 |
| 62 | 4.66 | 0.1130 | 0.3401 | 0.6855 | 0.0003 | 0.468 |
| 63 | 4.71 | 0.1141 | 0.3439 | 0.6928 | 0.0003 | 0.462 |
| 64 | 4.83 | 0.1024 | 0.3119 | 0.6297 | 0.0003 | 0.510 |
| 65 | 4.85 | 0.1048 | 0.3153 | 0.6362 | 0.0004 | 0.504 |
| 66 | 5.01 | 0.1116 | 0.3356 | 0.6754 | 0.0004 | 0.474 |
| 67 | 5.21 | 0.0758 | 0.2422 | 0.4974 | 0.0003 | 0.656 |
| 68 | 5.39 | 0.0732 | 0.2343 | 0.4823 | 0.0007 | 0.677 |
| 69 | 5.39 | 0.0815 | 0.2511 | 0.5128 | 0.0006 | 0.632 |
| 70 | 5.46 | 0.0768 | 0.2316 | 0.4714 | 0.0003 | 0.686 |
| 71 | 5.54 | 0.0755 | 0.2405 | 0.4946 | 0.0000 | 0.662 |
| 72 | 5.70 | 0.0695 | 0.2263 | 0.4668 | 0.0026 | 0.695 |
| 73 | 6.85 | 0.1056 | 0.3207 | 0.6496 | 0.0017 | 0.494 |
| 74 | 6.88 | 0.1094 | 0.3825 | 0.7916 | 0.0007 | 0.415 |
| 75 | 7.93 | 0.0558 | 0.1629 | 0.3302 | 0.0000 | 0.977 |
| 76 | 7.94 | 0.0585 | 0.1683 | 0.3404 | 0.0000 | 0.945 |
| 77 | 8.03 | 0.0532 | 0.1555 | 0.3151 | 0.0001 | 1.02 |
| 78 | 8.07 | 0.0542 | 0.1558 | 0.3153 | 0.0008 | 1.02 |
| 79 | 8.10 | 0.0440 | 0.1299 | 0.2641 | 0.0004 | 1.22 |
| 80 | 8.14 | 0.0630 | 0.1754 | 0.3532 | 0.0019 | 0.897 |
| 81 | 8.39 | 0.0580 | 0.1538 | 0.3073 | 0.0007 | 1.03 |
| 82 | 8.48 | 0.0737 | 0.1880 | 0.3725 | 0.0002 | 0.846 |
| 83 | 8.62 | 0.0637 | 0.1658 | 0.3299 | 0.0007 | 0.956 |
| 84 | 8.66 | 0.0578 | 0.1526 | 0.3050 | 0.0006 | 1.04 |
| 85 | 9.46 | 0.0323 | 0.0939 | 0.1963 | 0.0005 | 1.69 |
| 86 | 9.51 | 0.0256 | 0.0755 | 0.1598 | 0.0004 | 2.10 |
| 87 | 9.60 | 0.0318 | 0.0899 | 0.1877 | 0.0009 | 1.75 |
| 88 | 9.65 | 0.0282 | 0.0826 | 0.1737 | 0.0018 | 1.89 |
| 89 | 9.87 | 0.0276 | 0.0776 | 0.1569 | 0.0026 | 1.99 |
| 90 | 9.96 | 0.0207 | 0.0604 | 0.1228 | 0.0026 | 2.53 |
| 91 | 10.07 | 0.0346 | 0.0975 | 0.1984 | 0.0009 | 1.62 |
| 92 | 10.16 | 0.0388 | 0.1067 | 0.2162 | 0.0015 | 1.47 |
| 93 | 10.61 | 0.0266 | 0.0752 | 0.1536 | 0.0005 | 2.10 |
| 94 | 10.64 | 0.0328 | 0.0882 | 0.1787 | 0.0008 | 1.79 |
| 95 | 10.76 | 0.0286 | 0.0788 | 0.1606 | 0.0014 | 1.98 |
| 96 | 10.83 | 0.0278 | 0.0787 | 0.1614 | 0.0003 | 2.01 |
| 97 | 11.67 | 0.0323 | 0.0935 | 0.1917 | 0.0002 | 1.70 |
| 98 | 11.70 | 0.0281 | 0.0834 | 0.1717 | 0.0003 | 1.90 |
| 99 | 11.73 | 0.0282 | 0.0814 | 0.1667 | 0.0003 | 1.95 |
| 100 | 11.75 | 0.0269 | 0.0787 | 0.1615 | 0.0003 | 2.02 |
| 101 | 12.19 | 0.0352 | 0.0943 | 0.1912 | 0.0004 | 1.68 |
| 102 | 12.20 | 0.0350 | 0.0937 | 0.1901 | 0.0003 | 1.69 |
| 103 | 12.31 | 0.0252 | 0.0678 | 0.1373 | 0.0001 | 2.34 |
| 104 | 12.34 | 0.0311 | 0.0822 | 0.1666 | 0.0001 | 1.94 |
| 105 | 12.72 | 0.1204 | 0.2565 | 0.4929 | 0.0010 | 0.618 |
| 106 | 12.74 | 0.0864 | 0.1877 | 0.3627 | 0.0009 | 0.844 |
| 107 | 13.13 | 0.0261 | 0.0677 | 0.1370 | 0.0000 | 2.35 |
| 108 | 13.43 | 0.0312 | 0.0773 | 0.1544 | 0.0014 | 2.02 |
| 109 | 14.40 | 0.0120 | 0.0624 | 0.1417 | 0.0001 | 2.55 |
| 110 | 14.45 | 0.0149 | 0.0783 | 0.1771 | 0.0003 | 2.03 |
| 111 | 14.59 | 0.0138 | 0.0413 | 0.0860 | 0.0007 | 3.79 |
| 112 | 14.62 | 0.0139 | 0.0399 | 0.0825 | 0.0007 | 3.93 |
| 113 | 14.73 | 0.0123 | 0.0359 | 0.0749 | 0.0010 | 4.31 |
| 114 | 14.75 | 0.0141 | 0.0418 | 0.0876 | 0.0010 | 3.72 |
| 115 | 15.15 | 0.0127 | 0.0357 | 0.0770 | 0.0004 | 4.41 |
| 116 | 15.18 | 0.0151 | 0.0399 | 0.0845 | 0.0004 | 3.95 |
| 117 | 15.41 | 0.0107 | 0.0306 | 0.0682 | 0.0005 | 5.12 |
| 118 | 15.47 | 0.0103 | 0.0308 | 0.0689 | 0.0003 | 5.12 |
| 119 | 16.41 | 0.0591 | 0.1438 | 0.2899 | 0.0033 | 1.08 |
| 120 | 16.44 | 0.0441 | 0.1110 | 0.2250 | 0.0013 | 1.42 |
| 121 | 16.46 | 0.0467 | 0.1194 | 0.2427 | 0.0020 | 1.31 |
| 122 | 16.90 | 0.0365 | 0.0939 | 0.1925 | 0.0004 | 1.69 |
| 123 | 17.14 | 0.0256 | 0.0800 | 0.1716 | 0.0013 | 1.96 |
| 124 | 17.20 | 0.0313 | 0.0884 | 0.1884 | 0.0014 | 1.77 |
| 125 | 17.38 | 0.0318 | 0.1165 | 0.2559 | 0.0019 | 1.35 |
| 126 | 17.41 | 0.0331 | 0.1074 | 0.2319 | 0.0015 | 1.46 |
| 127 | 17.43 | 0.0328 | 0.1151 | 0.2517 | 0.0009 | 1.37 |
| 128 | 17.47 | 0.0332 | 0.1070 | 0.2322 | 0.0009 | 1.48 |
| 129 | 18.12 | 0.0295 | 0.1206 | 0.2739 | 0.0018 | 1.30 |
| 130 | 18.15 | 0.0308 | 0.1379 | 0.3159 | 0.0026 | 1.13 |
| 131 | 18.20 | 0.0301 | 0.1382 | 0.3195 | 0.0021 | 1.13 |
| 132 | 18.22 | 0.0300 | 0.1264 | 0.2901 | 0.0040 | 1.22 |
| 133 | 19.63 | 0.0793 | 0.2069 | 0.4277 | 0.0000 | 0.769 |
| 134 | 19.66 | 0.0581 | 0.1724 | 0.3633 | 0.0007 | 0.919 |
| 135 | 20.81 | 0.0671 | 0.1531 | 0.3111 | 0.0002 | 1.04 |
| 136 | 20.83 | 0.0659 | 0.1537 | 0.3181 | 0.0002 | 1.03 |
| 137 | 20.91 | 0.0764 | 0.1806 | 0.3712 | 0.0000 | 0.881 |
| 138 | 20.94 | 0.0753 | 0.1680 | 0.3367 | 0.0001 | 0.947 |
| 139 | 23.13 | 0.1994 | 0.3571 | 0.6550 | 0.0000 | 0.446 |
| 140 | 23.16 | 0.2097 | 0.3758 | 0.6884 | 0.0000 | 0.424 |
| 141 | 23.20 | 0.2182 | 0.3897 | 0.7134 | 0.0000 | 0.408 |
| 142 | 23.24 | 0.2106 | 0.3735 | 0.6817 | 0.0000 | 0.426 |
| 143 | 24.22 | 0.0691 | 0.1479 | 0.2825 | 0.0016 | 1.06 |
| 144 | 24.36 | 0.0756 | 0.1580 | 0.3001 | 0.0014 | 0.999 |
| 145 | 26.72 | 0.0830 | 0.1981 | 0.3941 | 0.0008 | 0.800 |
| 146 | 26.88 | 0.0637 | 0.1829 | 0.3801 | 0.0012 | 0.864 |
| 147 | 28.50 | 0.0799 | 0.1655 | 0.3240 | 0.0058 | 0.929 |
| 148 | 28.53 | 0.0792 | 0.1660 | 0.3251 | 0.0052 | 0.930 |
| 149 | 28.79 | 0.0740 | 0.1508 | 0.2917 | 0.0046 | 1.02 |
| 150 | 28.91 | 0.0842 | 0.1714 | 0.3300 | 0.0045 | 0.905 |
| 151 | 30.17 | 0.0913 | 0.1576 | 0.2853 | 0.0055 | 0.975 |
| 152 | 30.21 | 0.1074 | 0.1790 | 0.3185 | 0.0159 | 0.817 |
| 153 | 30.35 | 0.1028 | 0.1716 | 0.3034 | 0.0148 | 0.853 |
| 154 | 30.45 | 0.0739 | 0.1256 | 0.2235 | 0.0048 | 1.22 |
| 155 | 30.72 | 0.0864 | 0.1550 | 0.2774 | 0.0128 | 0.948 |
| 156 | 31.04 | 0.0778 | 0.1456 | 0.2631 | 0.0471 | 0.826 |
| 157 | 32.42 | 0.1352 | 0.1815 | 0.2949 | 0.0000 | 0.877 |
| 158 | 32.93 | 0.0827 | 0.1174 | 0.1959 | 0.0053 | 1.30 |
| 159 | 33.01 | 0.0762 | 0.1077 | 0.1789 | 0.0016 | 1.46 |
| 160 | 33.15 | 0.0466 | 0.0709 | 0.1220 | 0.0161 | 1.83 |
| 161 | 33.22 | 0.0583 | 0.0827 | 0.1376 | 0.0143 | 1.64 |
| 162 | 33.62 | 0.1076 | 0.1660 | 0.2853 | 0.0061 | 0.924 |
| 163 | 33.93 | 0.0441 | 0.0815 | 0.1490 | 0.0042 | 1.86 |
| 164 | 34.04 | 0.0372 | 0.0710 | 0.1316 | 0.0039 | 2.12 |
| 165 | 34.11 | 0.0294 | 0.0521 | 0.0944 | 0.0051 | 2.78 |
| 166 | 34.14 | 0.0339 | 0.0673 | 0.1269 | 0.0041 | 2.23 |
| 167 | 34.52 | 0.0383 | 0.0847 | 0.1644 | 0.0269 | 1.43 |
| 168 | 34.68 | 0.0354 | 0.0700 | 0.1318 | 0.0225 | 1.72 |
| 169 | 37.68 | 0.0767 | 0.1223 | 0.2080 | 0.0392 | 0.985 |
| 170 | 37.90 | 0.1350 | 0.1816 | 0.2874 | 0.0116 | 0.824 |
| 171 | 37.98 | 0.0785 | 0.1135 | 0.1855 | 0.0313 | 1.10 |
| 172 | 38.09 | 0.0729 | 0.1131 | 0.1896 | 0.0355 | 1.07 |
| 173 | 38.13 | 0.0595 | 0.0870 | 0.1427 | 0.0031 | 1.77 |
| 174 | 38.20 | 0.0787 | 0.1131 | 0.1839 | 0.0037 | 1.36 |
| 175 | 38.34 | 0.0625 | 0.0944 | 0.1569 | 0.0023 | 1.65 |
| 176 | 38.48 | 0.0702 | 0.0981 | 0.1577 | 0.0067 | 1.52 |
| 177 | 38.56 | 0.0664 | 0.0928 | 0.1490 | 0.0073 | 1.59 |
| 178 | 38.62 | 0.0634 | 0.0853 | 0.1345 | 0.0074 | 1.72 |
| 179 | 38.62 | 0.0657 | 0.0885 | 0.1398 | 0.0087 | 1.64 |
| 180 | 38.83 | 0.0617 | 0.0857 | 0.1369 | 0.0041 | 1.77 |

Over the whole mesh at 300 K, with the branches numbered by frequency and the means weighted by heat capacity:

| Branch | Mean THz | Heat capacity (kJ/(m³ K)) | Mean speed (km/s) | Mean width (THz) | Particle conductivity (mW/(m K)) |
| --- | --- | --- | --- | --- | --- |
| 1 | 0.74 | 14.4 | 1.250 | 0.0257 | 77.5 |
| 2 | 0.87 | 14.4 | 0.994 | 0.0292 | 54.6 |
| 3 | 0.99 | 14.4 | 0.669 | 0.0382 | 23.3 |
| 4 | 1.06 | 14.7 | 0.420 | 0.0424 | 7.2 |
| 5 | 1.11 | 14.7 | 0.271 | 0.0435 | 1.9 |
| 6 | 1.15 | 14.7 | 0.285 | 0.0460 | 1.9 |
| 7 | 1.20 | 14.7 | 0.222 | 0.0471 | 1.2 |
| 8 | 1.24 | 14.7 | 0.214 | 0.0473 | 1.0 |
| 9 | 1.29 | 14.7 | 0.244 | 0.0494 | 1.3 |
| 10 | 1.34 | 14.7 | 0.266 | 0.0507 | 1.5 |
| 11 | 1.40 | 14.7 | 0.275 | 0.0502 | 1.6 |
| 12 | 1.45 | 14.6 | 0.230 | 0.0546 | 1.0 |
| 13 | 1.50 | 14.6 | 0.249 | 0.0576 | 1.0 |
| 14 | 1.57 | 14.6 | 0.300 | 0.0632 | 1.4 |
| 15 | 1.63 | 14.6 | 0.340 | 0.0657 | 1.7 |
| 16 | 1.69 | 14.6 | 0.316 | 0.0720 | 1.4 |
| 17 | 1.74 | 14.6 | 0.309 | 0.0759 | 1.3 |
| 18 | 1.80 | 14.6 | 0.357 | 0.0830 | 1.6 |
| 19 | 1.85 | 14.6 | 0.417 | 0.0886 | 1.9 |
| 20 | 1.90 | 14.6 | 0.400 | 0.0912 | 1.7 |
| 21 | 1.97 | 14.6 | 0.362 | 0.0944 | 1.4 |
| 22 | 2.02 | 14.6 | 0.343 | 0.0968 | 1.2 |
| 23 | 2.08 | 14.6 | 0.438 | 0.1017 | 2.1 |
| 24 | 2.14 | 14.6 | 0.402 | 0.1089 | 1.4 |
| 25 | 2.20 | 14.6 | 0.414 | 0.1133 | 1.5 |
| 26 | 2.25 | 14.6 | 0.371 | 0.1229 | 1.1 |
| 27 | 2.31 | 14.5 | 0.412 | 0.1292 | 1.3 |
| 28 | 2.38 | 14.5 | 0.397 | 0.1300 | 1.1 |
| 29 | 2.44 | 14.5 | 0.411 | 0.1386 | 1.2 |
| 30 | 2.50 | 14.5 | 0.405 | 0.1355 | 1.3 |
| 31 | 2.55 | 14.5 | 0.347 | 0.1377 | 0.8 |
| 32 | 2.60 | 14.5 | 0.353 | 0.1357 | 1.0 |
| 33 | 2.66 | 14.5 | 0.298 | 0.1343 | 0.6 |
| 34 | 2.71 | 14.5 | 0.346 | 0.1333 | 0.8 |
| 35 | 2.77 | 14.5 | 0.293 | 0.1329 | 0.6 |
| 36 | 2.82 | 14.5 | 0.312 | 0.1297 | 0.8 |
| 37 | 2.87 | 14.5 | 0.309 | 0.1323 | 0.7 |
| 38 | 2.92 | 14.4 | 0.288 | 0.1339 | 0.6 |
| 39 | 2.96 | 14.4 | 0.264 | 0.1391 | 0.5 |
| 40 | 3.01 | 14.4 | 0.265 | 0.1539 | 0.4 |
| 41 | 3.07 | 14.4 | 0.293 | 0.1534 | 0.6 |
| 42 | 3.13 | 14.4 | 0.321 | 0.1578 | 0.6 |
| 43 | 3.19 | 14.4 | 0.268 | 0.1618 | 0.4 |
| 44 | 3.24 | 14.4 | 0.313 | 0.1645 | 0.6 |
| 45 | 3.30 | 14.4 | 0.244 | 0.1734 | 0.3 |
| 46 | 3.36 | 14.4 | 0.308 | 0.1730 | 0.5 |
| 47 | 3.42 | 14.3 | 0.304 | 0.1774 | 0.5 |
| 48 | 3.49 | 14.3 | 0.352 | 0.1884 | 0.6 |
| 49 | 3.55 | 14.3 | 0.310 | 0.1884 | 0.5 |
| 50 | 3.60 | 14.3 | 0.270 | 0.1908 | 0.4 |
| 51 | 3.66 | 14.3 | 0.258 | 0.1904 | 0.3 |
| 52 | 3.72 | 14.3 | 0.254 | 0.1908 | 0.3 |
| 53 | 3.77 | 14.3 | 0.325 | 0.1942 | 0.5 |
| 54 | 3.81 | 14.3 | 0.244 | 0.1990 | 0.3 |
| 55 | 3.87 | 14.3 | 0.274 | 0.2022 | 0.4 |
| 56 | 3.92 | 14.2 | 0.303 | 0.2021 | 0.4 |
| 57 | 3.98 | 14.2 | 0.330 | 0.2032 | 0.5 |
| 58 | 4.07 | 14.2 | 0.501 | 0.1994 | 1.2 |
| 59 | 4.15 | 14.2 | 0.440 | 0.2035 | 0.9 |
| 60 | 4.27 | 14.2 | 0.602 | 0.2137 | 1.7 |
| 61 | 4.43 | 14.1 | 0.466 | 0.3183 | 0.6 |
| 62 | 4.61 | 14.1 | 0.392 | 0.3337 | 0.4 |
| 63 | 4.72 | 14.0 | 0.333 | 0.3407 | 0.3 |
| 64 | 4.81 | 14.0 | 0.351 | 0.3292 | 0.3 |
| 65 | 4.89 | 14.0 | 0.345 | 0.3343 | 0.4 |
| 66 | 5.04 | 13.9 | 0.332 | 0.3002 | 0.3 |
| 67 | 5.14 | 13.9 | 0.318 | 0.2681 | 0.4 |
| 68 | 5.27 | 13.9 | 0.324 | 0.2488 | 0.4 |
| 69 | 5.36 | 13.8 | 0.200 | 0.2314 | 0.1 |
| 70 | 5.42 | 13.8 | 0.179 | 0.2290 | 0.1 |
| 71 | 5.55 | 13.8 | 0.088 | 0.2664 | 0.0 |
| 72 | 5.70 | 13.7 | 0.194 | 0.2251 | 0.2 |
| 73 | 6.88 | 13.3 | 0.145 | 0.3166 | 0.1 |
| 74 | 6.93 | 13.3 | 0.214 | 0.3158 | 0.1 |
| 75 | 7.36 | 13.1 | 2.192 | 0.2242 | 22.7 |
| 76 | 7.47 | 13.1 | 2.029 | 0.1925 | 21.5 |
| 77 | 8.09 | 12.8 | 0.349 | 0.1845 | 0.6 |
| 78 | 8.16 | 12.8 | 0.416 | 0.1776 | 1.3 |
| 79 | 8.27 | 12.7 | 0.869 | 0.1683 | 7.2 |
| 80 | 8.35 | 12.7 | 1.232 | 0.1723 | 11.7 |
| 81 | 8.59 | 12.6 | 1.011 | 0.1503 | 6.9 |
| 82 | 8.67 | 12.6 | 0.967 | 0.1517 | 7.0 |
| 83 | 8.73 | 12.5 | 0.973 | 0.1464 | 6.4 |
| 84 | 8.83 | 12.5 | 0.901 | 0.1358 | 4.6 |
| 85 | 9.60 | 12.1 | 0.714 | 0.0866 | 6.0 |
| 86 | 9.68 | 12.1 | 0.741 | 0.0828 | 7.1 |
| 87 | 9.74 | 12.1 | 0.873 | 0.0825 | 10.9 |
| 88 | 9.80 | 12.0 | 0.762 | 0.0829 | 7.0 |
| 89 | 9.97 | 12.0 | 0.834 | 0.0790 | 15.2 |
| 90 | 10.06 | 11.9 | 0.850 | 0.0813 | 15.3 |
| 91 | 10.18 | 11.9 | 0.426 | 0.0962 | 2.0 |
| 92 | 10.26 | 11.8 | 0.562 | 0.1015 | 3.2 |
| 93 | 10.44 | 11.7 | 0.792 | 0.0817 | 5.5 |
| 94 | 10.58 | 11.6 | 0.774 | 0.0856 | 5.2 |
| 95 | 10.73 | 11.6 | 1.311 | 0.0826 | 29.3 |
| 96 | 10.85 | 11.5 | 1.567 | 0.0797 | 39.7 |
| 97 | 11.32 | 11.3 | 1.681 | 0.0859 | 29.1 |
| 98 | 11.39 | 11.2 | 1.454 | 0.0866 | 21.1 |
| 99 | 11.47 | 11.2 | 1.725 | 0.0940 | 28.0 |
| 100 | 11.53 | 11.2 | 1.697 | 0.0921 | 26.2 |
| 101 | 12.10 | 10.9 | 1.759 | 0.1873 | 16.8 |
| 102 | 12.13 | 10.9 | 1.755 | 0.1980 | 18.0 |
| 103 | 12.50 | 10.7 | 1.331 | 0.2540 | 11.9 |
| 104 | 12.53 | 10.6 | 1.288 | 0.2784 | 13.5 |
| 105 | 12.85 | 10.5 | 0.899 | 0.1299 | 8.6 |
| 106 | 12.91 | 10.4 | 1.067 | 0.1060 | 12.5 |
| 107 | 13.19 | 10.3 | 0.476 | 0.0739 | 2.1 |
| 108 | 13.37 | 10.2 | 0.457 | 0.0772 | 1.7 |
| 109 | 14.55 | 9.5 | 0.853 | 0.0504 | 8.5 |
| 110 | 14.63 | 9.5 | 1.084 | 0.0502 | 15.3 |
| 111 | 14.72 | 9.5 | 0.763 | 0.0395 | 9.8 |
| 112 | 14.80 | 9.4 | 1.015 | 0.0409 | 16.3 |
| 113 | 14.88 | 9.4 | 0.894 | 0.0416 | 15.9 |
| 114 | 14.96 | 9.3 | 1.032 | 0.0455 | 14.2 |
| 115 | 15.10 | 9.2 | 0.944 | 0.0463 | 14.6 |
| 116 | 15.24 | 9.2 | 1.193 | 0.0464 | 19.5 |
| 117 | 15.39 | 9.1 | 1.398 | 0.0510 | 23.4 |
| 118 | 15.60 | 9.0 | 1.549 | 0.0535 | 30.2 |
| 119 | 16.13 | 8.7 | 2.247 | 0.1252 | 24.7 |
| 120 | 16.28 | 8.6 | 1.643 | 0.1133 | 21.5 |
| 121 | 16.59 | 8.4 | 0.851 | 0.1247 | 4.0 |
| 122 | 16.71 | 8.4 | 1.527 | 0.1101 | 16.0 |
| 123 | 17.05 | 8.2 | 1.238 | 0.1176 | 6.3 |
| 124 | 17.10 | 8.2 | 1.206 | 0.1168 | 7.2 |
| 125 | 17.48 | 8.0 | 1.301 | 0.1115 | 8.3 |
| 126 | 17.58 | 7.9 | 1.344 | 0.1126 | 8.9 |
| 127 | 17.67 | 7.9 | 1.116 | 0.1142 | 5.2 |
| 128 | 17.71 | 7.8 | 1.078 | 0.1144 | 4.9 |
| 129 | 18.02 | 7.7 | 0.438 | 0.1226 | 0.9 |
| 130 | 18.07 | 7.7 | 0.431 | 0.1345 | 0.8 |
| 131 | 18.12 | 7.6 | 0.516 | 0.1373 | 1.0 |
| 132 | 18.16 | 7.6 | 0.506 | 0.1379 | 1.0 |
| 133 | 19.74 | 6.8 | 0.556 | 0.2002 | 0.7 |
| 134 | 19.81 | 6.8 | 0.547 | 0.1971 | 0.7 |
| 135 | 20.36 | 6.5 | 1.950 | 0.1710 | 8.9 |
| 136 | 20.43 | 6.5 | 1.912 | 0.1712 | 8.7 |
| 137 | 21.44 | 6.0 | 2.674 | 0.2333 | 11.1 |
| 138 | 21.49 | 6.0 | 2.574 | 0.2391 | 9.9 |
| 139 | 22.61 | 5.5 | 2.484 | 0.3290 | 6.2 |
| 140 | 22.65 | 5.4 | 2.480 | 0.3294 | 6.1 |
| 141 | 23.59 | 5.0 | 1.735 | 0.3486 | 2.6 |
| 142 | 23.66 | 5.0 | 1.802 | 0.3083 | 3.2 |
| 143 | 24.23 | 4.8 | 0.698 | 0.1498 | 1.1 |
| 144 | 24.37 | 4.7 | 0.888 | 0.1742 | 1.4 |
| 145 | 27.00 | 3.8 | 1.665 | 0.1828 | 3.9 |
| 146 | 27.23 | 3.7 | 2.310 | 0.1614 | 10.3 |
| 147 | 28.09 | 3.4 | 2.489 | 0.2224 | 6.0 |
| 148 | 28.44 | 3.3 | 2.666 | 0.2509 | 6.0 |
| 149 | 29.09 | 3.1 | 1.642 | 0.1702 | 3.2 |
| 150 | 29.33 | 3.0 | 1.325 | 0.1920 | 1.9 |
| 151 | 29.88 | 2.9 | 1.230 | 0.1816 | 1.4 |
| 152 | 30.01 | 2.8 | 1.311 | 0.1685 | 1.9 |
| 153 | 30.48 | 2.7 | 0.942 | 0.1547 | 1.0 |
| 154 | 30.65 | 2.7 | 0.872 | 0.1528 | 0.8 |
| 155 | 30.86 | 2.6 | 0.527 | 0.1618 | 0.3 |
| 156 | 31.04 | 2.6 | 0.250 | 0.1955 | 0.1 |
| 157 | 32.67 | 2.2 | 1.131 | 0.1861 | 1.3 |
| 158 | 32.87 | 2.1 | 0.900 | 0.2013 | 0.6 |
| 159 | 33.12 | 2.1 | 0.710 | 0.1529 | 0.5 |
| 160 | 33.24 | 2.1 | 0.706 | 0.1189 | 0.7 |
| 161 | 33.33 | 2.0 | 0.826 | 0.1049 | 0.9 |
| 162 | 33.58 | 2.0 | 1.141 | 0.1169 | 1.5 |
| 163 | 33.75 | 2.0 | 1.104 | 0.0869 | 1.7 |
| 164 | 33.87 | 1.9 | 1.168 | 0.0728 | 2.4 |
| 165 | 34.21 | 1.9 | 0.838 | 0.0899 | 1.0 |
| 166 | 34.32 | 1.8 | 0.865 | 0.0828 | 1.2 |
| 167 | 34.53 | 1.8 | 0.350 | 0.1038 | 0.1 |
| 168 | 34.67 | 1.8 | 0.404 | 0.0904 | 0.2 |
| 169 | 37.69 | 1.3 | 0.226 | 0.1474 | 0.0 |
| 170 | 37.86 | 1.3 | 0.329 | 0.1475 | 0.1 |
| 171 | 37.98 | 1.3 | 0.282 | 0.1332 | 0.0 |
| 172 | 38.09 | 1.2 | 0.265 | 0.1253 | 0.0 |
| 173 | 38.17 | 1.2 | 0.269 | 0.1302 | 0.1 |
| 174 | 38.24 | 1.2 | 0.285 | 0.1328 | 0.1 |
| 175 | 38.31 | 1.2 | 0.369 | 0.1295 | 0.1 |
| 176 | 38.41 | 1.2 | 0.451 | 0.1132 | 0.2 |
| 177 | 38.54 | 1.2 | 0.718 | 0.1008 | 0.4 |
| 178 | 38.72 | 1.2 | 1.069 | 0.0976 | 0.9 |
| 179 | 39.02 | 1.1 | 1.557 | 0.1159 | 1.5 |
| 180 | 39.49 | 1.1 | 1.890 | 0.1321 | 1.9 |

The heat capacity comes to 1.81 MJ/(m³ K), and the last column to 1.04 W/(m K). The mean mode moves at 0.68 km/s and has a width of 0.14 THz, against a mean spacing between branches of 39.97/180 = 0.22 THz. Weighted by the particle conductivity, the median speed is 2.22 km/s, the median lifetime 1.9 ps and the median mean free path 4.5 nm.

#### The conductivity

Conductivities are in W/(m K). x, y and z are the Cartesian axes in which the conventional cell's unit vectors are a = (1.000, 0.002, 0.002), b = (0.061, 0.998, −0.004), c = (0.097, 0.061, 0.993).

| T (K) | xx | yy | zz | yz | xz | xy | Mean as particles | Mean between branches | Mean in total | Width ÷ frequency, capped at 100%, mean by heat capacity |
| --- | --- | --- | --- | --- | --- | --- | --- | --- | --- | --- |
| 50 | 2.037 | 1.744 | 1.725 | 0.050 | −0.225 | −0.304 | 1.769 | 0.066 | 1.835 | 0.6% |
| 100 | 1.241 | 1.531 | 0.835 | 0.035 | −0.059 | −0.586 | 1.022 | 0.180 | 1.202 | 1.4% |
| 150 | 1.318 | 2.055 | 0.688 | 0.038 | −0.007 | −0.999 | 1.079 | 0.275 | 1.354 | 2.0% |
| 200 | 1.387 | 2.355 | 0.644 | 0.042 | 0.021 | −1.215 | 1.113 | 0.349 | 1.462 | 2.4% |
| 300 | 1.387 | 2.465 | 0.611 | 0.046 | 0.045 | −1.298 | 1.041 | 0.447 | 1.487 | 3.3% |
| 400 | 1.321 | 2.347 | 0.600 | 0.047 | 0.054 | −1.221 | 0.922 | 0.500 | 1.422 | 4.0% |
| 500 | 1.246 | 2.187 | 0.593 | 0.046 | 0.057 | −1.114 | 0.812 | 0.529 | 1.342 | 4.8% |
| 600 | 1.176 | 2.032 | 0.588 | 0.045 | 0.057 | −1.011 | 0.719 | 0.546 | 1.265 | 5.5% |
| 750 | 1.088 | 1.835 | 0.580 | 0.042 | 0.055 | −0.880 | 0.608 | 0.560 | 1.168 | 6.7% |
| 900 | 1.019 | 1.679 | 0.574 | 0.039 | 0.052 | −0.775 | 0.523 | 0.567 | 1.091 | 7.9% |

At 300 K the principal values are 0.488, 0.644 and 3.33, and the terms between branches give 30% of the mean. From 300 to 600 K the mean goes as T to the power −0.23, where particles with a classical heat capacity would give −1. The value at 50 K hangs on few modes, and is the least sure.

With the heat capacity C, the mean conductivity gives the diffusivity κ/C, which sets how fast a change of temperature spreads, and the effusivity √(κC), which sets how much heat a surface takes up.

| T (K) | κ (W/(m K)) | C (MJ/(m³ K)) | Diffusivity (mm²/s) | Effusivity (W √s/(m² K)) |
| --- | --- | --- | --- | --- |
| 100 | 1.20 | 1.00 | 1.20 | 1100 |
| 300 | 1.49 | 1.81 | 0.822 | 1640 |
| 600 | 1.27 | 2.30 | 0.551 | 1700 |

#### Which phonons carry it

| Frequency (THz) | Particle conductivity at 300 K (mW/(m K)) |
| --- | --- |
| 0.00 to 2.00 | 187.4 |
| 2.00 to 3.99 | 26.9 |
| 3.99 to 5.99 | 7.4 |
| 5.99 to 7.99 | 44.4 |
| 7.99 to 9.98 | 77.7 |
| 9.98 to 11.98 | 230.8 |
| 11.98 to 13.98 | 73.3 |
| 13.98 to 15.98 | 182.6 |
| 15.98 to 17.97 | 92.6 |
| 17.97 to 19.97 | 4.8 |
| 19.97 to 21.97 | 38.4 |
| 21.97 to 23.96 | 18.1 |
| 23.96 to 25.96 | 2.6 |
| 25.96 to 27.96 | 18.1 |
| 27.96 to 29.95 | 15.0 |
| 29.95 to 31.95 | 3.6 |
| 31.95 to 33.95 | 8.5 |
| 33.95 to 35.94 | 3.5 |
| 35.94 to 37.94 | 0.1 |
| 37.94 to 39.94 | 5.2 |

| Mean free path up to (nm) | Share of the particle conductivity |
| --- | --- |
| 0.24 | 0.4% |
| 0.48 | 1.9% |
| 0.96 | 6.6% |
| 1.9 | 19.4% |
| 3.9 | 45.0% |
| 7.7 | 77.7% |
| 15 | 92.4% |
| 31 | 97.4% |

Walls a distance L apart add a rate of about v/L to each mode. This is the mean conductivity with them, taking the terms between branches as unchanged, beside that of an isotopically pure crystal.

| T (K) | Large crystal | L = 10 nm | L = 30 nm | L = 100 nm | L = 1,000 nm | No isotopes |
| --- | --- | --- | --- | --- | --- | --- |
| 100 | 1.20 | 0.567 | 0.769 | 0.975 | 1.17 | 1.21 |
| 300 | 1.49 | 1.15 | 1.33 | 1.43 | 1.48 | 1.50 |
| 600 | 1.27 | 1.13 | 1.21 | 1.25 | 1.26 | 1.27 |

#### Convergence

At 300 K, as means over directions in W/(m K):

| Run | Wave vectors | Range of the constants (Å) | As particles | Between branches | Total |
| --- | --- | --- | --- | --- | --- |
| Main | 60 | 5.67 | 1.041 | 0.447 | 1.487 |
| Coarser mesh | 24 | 5.67 | 0.913 | 0.489 | 1.402 |
| Coarser mesh and shorter range | 24 | 4.65 | 0.889 | 0.497 | 1.386 |

The bar below also uses the test against r²SCAN+rVV10 that was made for the thermal expansion, in which the potential's harmonic forces were 1.01 times DFT's, and its anharmonic ones 1.00 times.

The runs' differences give an error bar on the mean at 300 K. Where the finer mesh gives more, what a mesh misses is taken to go as its spacing. The particle part goes as the harmonic constants to the power 3.5, over the square of the cubic ones, and the coherence roughly as the root of the harmonic ones. Scaling each set to match DFT's forces gives the last two rows.

| Source | Arithmetic | Change (W/(m K)) |
| --- | --- | --- |
| Mesh, carried on to an endless one | (1.487 − 1.402)/(∛(60/24) − 1) | 0.238 |
| Range of the constants | 1.386 − 1.402 | −0.016 |
| The potential against DFT, in the particle part | 1.041 × (1.00²/1.01^3.5 − 1) | −0.036 |
| The potential against DFT, in the coherence | 0.447 × (1/√1.01 − 1) | −0.002 |

The root of the sum of their squares is 0.241 W/(m K).

A finite mesh misses the longest sound waves, and relaxation times treat collisions that keep the crystal momentum as if they resisted the flow. Both tend to make the value too low, and leaving out four-phonon scattering and defects makes it too high.

### Ordering F1-1

The structure (60 atoms in the primitive cell) is at rest in the potential, and its harmonic constants come from a supercell of 2940 atoms.

#### How anharmonic it is

Six supercells were drawn at each temperature from the harmonic phonons' own distribution of displacements, with zero-point motion and without modes under 0.3 THz. The measure is the rms of the force that the harmonic constants miss, over the rms of the whole force. The test's supercell is smaller than the phonons', and has harmonic constants of its own. Perturbation theory is taken here to be rough where that passes 0.4.

| T (K) | All atoms | O | P | K | Rb | Tl |
| --- | --- | --- | --- | --- | --- | --- |
| 100 | 0.184 | 0.189 | 0.179 | 0.256 | 0.241 | 0.234 |
| 300 | 0.244 | 0.264 | 0.217 | 0.400 | 0.338 | 0.446 |
| 600 | 0.347 | 0.386 | 0.278 | 0.637 | 0.448 | 0.518 |

#### Third-order force constants

Each atom of the primitive cell was moved by ±0.03 Å along each axis, together with each atom within 5.64 Å of it, in a supercell of 120 atoms. That took 102,600 supercells. From the force F on a third atom, Φ = −[F(+,+) − F(+,−) − F(−,+) + F(−,−)]/(4h²), where h is the step. The constants were kept for the 70,086 ordered sets of three atoms, the first in the primitive cell, that all lie within that range of one another. They should not depend on the order of the three, and averaging over the orders changed them by 0.27%. They should also sum to zero over any one atom, since moving the whole crystal costs nothing. The cut-off breaks that rule slightly, and restoring it changed them by 0.21%.

#### Widths

A mode decays into two others, or merges with one, at a rate given by the golden rule, and its width is that rate over 2π. The sum runs over a mesh of 60 wave vectors, of which 31 are distinct, with tetrahedra for the conservation of energy. Natural isotopes add a width that doesn't depend on temperature. Widths here are full widths in THz, and a lifetime is τ = 1/(2π × width). These are the optical modes at Γ. The rule fails for a mode that is wider than its frequency, and overstates the isotopes' width in a flat branch. No separate long-range electric term is added to the phonons, so the splitting of longitudinal from transverse optical modes is missing at Γ and rough near it.

| Mode | THz | Width at 100 K | 300 K | 600 K | From isotopes | Lifetime at 300 K (ps) |
| --- | --- | --- | --- | --- | --- | --- |
| 4 | 0.98 | 0.0139 | 0.0466 | 0.0942 | 0.0000 | 3.42 |
| 5 | 1.07 | 0.0171 | 0.0555 | 0.1120 | 0.0001 | 2.86 |
| 6 | 1.11 | 0.0090 | 0.0297 | 0.0601 | 0.0000 | 5.34 |
| 7 | 1.14 | 0.0135 | 0.0444 | 0.0897 | 0.0001 | 3.58 |
| 8 | 1.17 | 0.0145 | 0.0489 | 0.0990 | 0.0001 | 3.25 |
| 9 | 1.19 | 0.0168 | 0.0548 | 0.1106 | 0.0001 | 2.90 |
| 10 | 1.29 | 0.0116 | 0.0388 | 0.0786 | 0.0000 | 4.09 |
| 11 | 1.35 | 0.0153 | 0.0510 | 0.1032 | 0.0001 | 3.11 |
| 12 | 1.39 | 0.0182 | 0.0613 | 0.1241 | 0.0001 | 2.59 |
| 13 | 1.43 | 0.0223 | 0.0748 | 0.1515 | 0.0000 | 2.13 |
| 14 | 1.57 | 0.0146 | 0.0493 | 0.0999 | 0.0001 | 3.22 |
| 15 | 1.58 | 0.0186 | 0.0615 | 0.1242 | 0.0001 | 2.59 |
| 16 | 1.62 | 0.0182 | 0.0607 | 0.1227 | 0.0001 | 2.62 |
| 17 | 1.66 | 0.0217 | 0.0726 | 0.1469 | 0.0001 | 2.19 |
| 18 | 1.79 | 0.0304 | 0.1028 | 0.2085 | 0.0001 | 1.55 |
| 19 | 1.82 | 0.0232 | 0.0786 | 0.1594 | 0.0001 | 2.02 |
| 20 | 1.90 | 0.0283 | 0.0951 | 0.1928 | 0.0001 | 1.67 |
| 21 | 1.96 | 0.0329 | 0.1080 | 0.2183 | 0.0001 | 1.47 |
| 22 | 1.99 | 0.0385 | 0.1283 | 0.2596 | 0.0001 | 1.24 |
| 23 | 2.07 | 0.0374 | 0.1263 | 0.2561 | 0.0001 | 1.26 |
| 24 | 2.13 | 0.0328 | 0.1086 | 0.2196 | 0.0002 | 1.46 |
| 25 | 2.22 | 0.0369 | 0.1210 | 0.2447 | 0.0001 | 1.31 |
| 26 | 2.23 | 0.0435 | 0.1417 | 0.2863 | 0.0002 | 1.12 |
| 27 | 2.26 | 0.0376 | 0.1227 | 0.2480 | 0.0001 | 1.30 |
| 28 | 2.31 | 0.0310 | 0.1019 | 0.2060 | 0.0003 | 1.56 |
| 29 | 2.34 | 0.0316 | 0.1034 | 0.2091 | 0.0004 | 1.53 |
| 30 | 2.48 | 0.0286 | 0.0952 | 0.1930 | 0.0004 | 1.67 |
| 31 | 2.50 | 0.0377 | 0.1229 | 0.2484 | 0.0003 | 1.29 |
| 32 | 2.53 | 0.0401 | 0.1315 | 0.2659 | 0.0004 | 1.21 |
| 33 | 2.59 | 0.0414 | 0.1349 | 0.2725 | 0.0002 | 1.18 |
| 34 | 2.65 | 0.0306 | 0.1012 | 0.2049 | 0.0006 | 1.56 |
| 35 | 2.71 | 0.0414 | 0.1317 | 0.2653 | 0.0002 | 1.21 |
| 36 | 2.85 | 0.0450 | 0.1418 | 0.2855 | 0.0004 | 1.12 |
| 37 | 2.87 | 0.0455 | 0.1444 | 0.2910 | 0.0004 | 1.10 |
| 38 | 2.94 | 0.0406 | 0.1266 | 0.2548 | 0.0004 | 1.25 |
| 39 | 3.02 | 0.0459 | 0.1465 | 0.2957 | 0.0004 | 1.08 |
| 40 | 3.05 | 0.0463 | 0.1467 | 0.2956 | 0.0003 | 1.08 |
| 41 | 3.13 | 0.0504 | 0.1568 | 0.3154 | 0.0004 | 1.01 |
| 42 | 3.16 | 0.0605 | 0.1860 | 0.3739 | 0.0006 | 0.853 |
| 43 | 3.24 | 0.0485 | 0.1534 | 0.3092 | 0.0007 | 1.03 |
| 44 | 3.30 | 0.0564 | 0.1784 | 0.3597 | 0.0003 | 0.891 |
| 45 | 3.32 | 0.0521 | 0.1615 | 0.3249 | 0.0009 | 0.980 |
| 46 | 3.38 | 0.0602 | 0.1847 | 0.3712 | 0.0019 | 0.853 |
| 47 | 3.40 | 0.0657 | 0.2066 | 0.4162 | 0.0004 | 0.769 |
| 48 | 3.46 | 0.0524 | 0.1648 | 0.3324 | 0.0010 | 0.960 |
| 49 | 3.51 | 0.0680 | 0.2108 | 0.4242 | 0.0007 | 0.753 |
| 50 | 3.55 | 0.0641 | 0.1957 | 0.3935 | 0.0007 | 0.810 |
| 51 | 3.67 | 0.0671 | 0.2040 | 0.4097 | 0.0008 | 0.777 |
| 52 | 3.73 | 0.0687 | 0.2104 | 0.4230 | 0.0008 | 0.754 |
| 53 | 3.74 | 0.0760 | 0.2310 | 0.4639 | 0.0014 | 0.685 |
| 54 | 3.85 | 0.0663 | 0.2013 | 0.4046 | 0.0007 | 0.788 |
| 55 | 3.93 | 0.0710 | 0.2197 | 0.4427 | 0.0009 | 0.721 |
| 56 | 3.97 | 0.0783 | 0.2363 | 0.4751 | 0.0016 | 0.669 |
| 57 | 4.20 | 0.0883 | 0.2612 | 0.5232 | 0.0022 | 0.604 |
| 58 | 4.29 | 0.0734 | 0.2250 | 0.4533 | 0.0039 | 0.695 |
| 59 | 4.38 | 0.0628 | 0.1945 | 0.3927 | 0.0024 | 0.808 |
| 60 | 4.47 | 0.0845 | 0.2578 | 0.5193 | 0.0031 | 0.610 |
| 61 | 4.70 | 0.1104 | 0.3338 | 0.6726 | 0.0008 | 0.476 |
| 62 | 4.81 | 0.1107 | 0.3313 | 0.6675 | 0.0003 | 0.480 |
| 63 | 4.82 | 0.1055 | 0.3168 | 0.6379 | 0.0005 | 0.502 |
| 64 | 4.85 | 0.1022 | 0.3084 | 0.6215 | 0.0003 | 0.516 |
| 65 | 4.90 | 0.1018 | 0.3060 | 0.6161 | 0.0005 | 0.519 |
| 66 | 4.94 | 0.0933 | 0.2782 | 0.5601 | 0.0003 | 0.571 |
| 67 | 5.14 | 0.0826 | 0.2653 | 0.5444 | 0.0006 | 0.599 |
| 68 | 5.21 | 0.0809 | 0.2645 | 0.5451 | 0.0007 | 0.600 |
| 69 | 5.42 | 0.0831 | 0.2523 | 0.5150 | 0.0005 | 0.630 |
| 70 | 5.46 | 0.0772 | 0.2314 | 0.4703 | 0.0005 | 0.686 |
| 71 | 5.68 | 0.0725 | 0.2410 | 0.4996 | 0.0020 | 0.655 |
| 72 | 5.77 | 0.0682 | 0.2289 | 0.4741 | 0.0010 | 0.692 |
| 73 | 6.85 | 0.1113 | 0.3732 | 0.7676 | 0.0011 | 0.425 |
| 74 | 6.86 | 0.0998 | 0.3477 | 0.7193 | 0.0011 | 0.456 |
| 75 | 7.96 | 0.0591 | 0.1717 | 0.3474 | 0.0000 | 0.927 |
| 76 | 8.01 | 0.0582 | 0.1684 | 0.3407 | 0.0000 | 0.945 |
| 77 | 8.04 | 0.0611 | 0.1757 | 0.3547 | 0.0000 | 0.906 |
| 78 | 8.06 | 0.0729 | 0.2002 | 0.4022 | 0.0002 | 0.794 |
| 79 | 8.07 | 0.0589 | 0.1687 | 0.3410 | 0.0002 | 0.942 |
| 80 | 8.16 | 0.0543 | 0.1517 | 0.3066 | 0.0018 | 1.04 |
| 81 | 8.38 | 0.0528 | 0.1416 | 0.2838 | 0.0009 | 1.12 |
| 82 | 8.50 | 0.0761 | 0.1940 | 0.3845 | 0.0002 | 0.820 |
| 83 | 8.64 | 0.0647 | 0.1674 | 0.3336 | 0.0007 | 0.947 |
| 84 | 8.67 | 0.0570 | 0.1508 | 0.3020 | 0.0007 | 1.05 |
| 85 | 9.48 | 0.0441 | 0.1179 | 0.2429 | 0.0001 | 1.35 |
| 86 | 9.56 | 0.0327 | 0.0916 | 0.1917 | 0.0010 | 1.72 |
| 87 | 9.57 | 0.0374 | 0.1042 | 0.2187 | 0.0011 | 1.51 |
| 88 | 9.66 | 0.0385 | 0.1043 | 0.2139 | 0.0013 | 1.51 |
| 89 | 9.89 | 0.0293 | 0.0794 | 0.1601 | 0.0015 | 1.97 |
| 90 | 9.93 | 0.0350 | 0.0923 | 0.1853 | 0.0017 | 1.69 |
| 91 | 10.09 | 0.0381 | 0.1070 | 0.2176 | 0.0010 | 1.47 |
| 92 | 10.18 | 0.0482 | 0.1284 | 0.2587 | 0.0024 | 1.22 |
| 93 | 10.61 | 0.0297 | 0.0819 | 0.1664 | 0.0004 | 1.93 |
| 94 | 10.69 | 0.0293 | 0.0803 | 0.1637 | 0.0006 | 1.97 |
| 95 | 10.77 | 0.0269 | 0.0753 | 0.1544 | 0.0011 | 2.08 |
| 96 | 10.80 | 0.0256 | 0.0721 | 0.1481 | 0.0006 | 2.19 |
| 97 | 11.68 | 0.0285 | 0.0851 | 0.1754 | 0.0002 | 1.87 |
| 98 | 11.71 | 0.0301 | 0.0893 | 0.1839 | 0.0002 | 1.78 |
| 99 | 11.72 | 0.0325 | 0.0931 | 0.1906 | 0.0003 | 1.71 |
| 100 | 11.79 | 0.0424 | 0.1127 | 0.2277 | 0.0003 | 1.41 |
| 101 | 12.21 | 0.0337 | 0.0898 | 0.1827 | 0.0004 | 1.77 |
| 102 | 12.25 | 0.0326 | 0.0862 | 0.1754 | 0.0003 | 1.84 |
| 103 | 12.26 | 0.0299 | 0.0817 | 0.1673 | 0.0003 | 1.94 |
| 104 | 12.29 | 0.0268 | 0.0742 | 0.1517 | 0.0002 | 2.14 |
| 105 | 12.73 | 0.0736 | 0.1620 | 0.3137 | 0.0014 | 0.974 |
| 106 | 12.74 | 0.0637 | 0.1439 | 0.2802 | 0.0010 | 1.10 |
| 107 | 13.15 | 0.0266 | 0.0688 | 0.1393 | 0.0000 | 2.31 |
| 108 | 13.44 | 0.0312 | 0.0773 | 0.1538 | 0.0013 | 2.03 |
| 109 | 14.40 | 0.0108 | 0.0464 | 0.1042 | 0.0001 | 3.42 |
| 110 | 14.44 | 0.0127 | 0.0584 | 0.1314 | 0.0004 | 2.71 |
| 111 | 14.58 | 0.0153 | 0.0433 | 0.0893 | 0.0010 | 3.60 |
| 112 | 14.65 | 0.0183 | 0.0484 | 0.0976 | 0.0008 | 3.24 |
| 113 | 14.72 | 0.0137 | 0.0409 | 0.0860 | 0.0009 | 3.81 |
| 114 | 14.79 | 0.0143 | 0.0423 | 0.0894 | 0.0007 | 3.70 |
| 115 | 15.15 | 0.0148 | 0.0386 | 0.0814 | 0.0004 | 4.09 |
| 116 | 15.23 | 0.0137 | 0.0371 | 0.0796 | 0.0007 | 4.21 |
| 117 | 15.41 | 0.0127 | 0.0356 | 0.0787 | 0.0006 | 4.39 |
| 118 | 15.43 | 0.0106 | 0.0311 | 0.0695 | 0.0004 | 5.05 |
| 119 | 16.42 | 0.0609 | 0.1418 | 0.2826 | 0.0012 | 1.11 |
| 120 | 16.44 | 0.0598 | 0.1444 | 0.2906 | 0.0023 | 1.08 |
| 121 | 16.45 | 0.0437 | 0.1062 | 0.2145 | 0.0020 | 1.47 |
| 122 | 16.90 | 0.0351 | 0.0895 | 0.1829 | 0.0003 | 1.77 |
| 123 | 17.14 | 0.0247 | 0.0742 | 0.1580 | 0.0014 | 2.11 |
| 124 | 17.20 | 0.0332 | 0.0928 | 0.1983 | 0.0013 | 1.69 |
| 125 | 17.40 | 0.0345 | 0.1050 | 0.2245 | 0.0018 | 1.49 |
| 126 | 17.41 | 0.0299 | 0.1027 | 0.2243 | 0.0014 | 1.53 |
| 127 | 17.45 | 0.0363 | 0.1150 | 0.2478 | 0.0009 | 1.37 |
| 128 | 17.47 | 0.0312 | 0.1102 | 0.2419 | 0.0009 | 1.43 |
| 129 | 18.14 | 0.0297 | 0.1216 | 0.2759 | 0.0042 | 1.27 |
| 130 | 18.15 | 0.0301 | 0.1382 | 0.3181 | 0.0026 | 1.13 |
| 131 | 18.21 | 0.0321 | 0.1513 | 0.3490 | 0.0029 | 1.03 |
| 132 | 18.22 | 0.0318 | 0.1279 | 0.2913 | 0.0033 | 1.21 |
| 133 | 19.66 | 0.0775 | 0.2000 | 0.4108 | 0.0004 | 0.794 |
| 134 | 19.68 | 0.0705 | 0.1971 | 0.4151 | 0.0014 | 0.802 |
| 135 | 20.83 | 0.0653 | 0.1524 | 0.3130 | 0.0002 | 1.04 |
| 136 | 20.86 | 0.0690 | 0.1592 | 0.3258 | 0.0001 | 0.999 |
| 137 | 20.90 | 0.0636 | 0.1477 | 0.3059 | 0.0000 | 1.08 |
| 138 | 20.94 | 0.0679 | 0.1533 | 0.3135 | 0.0000 | 1.04 |
| 139 | 23.11 | 0.2069 | 0.3743 | 0.6875 | 0.0000 | 0.425 |
| 140 | 23.16 | 0.2099 | 0.3755 | 0.6870 | 0.0000 | 0.424 |
| 141 | 23.23 | 0.1945 | 0.3483 | 0.6384 | 0.0000 | 0.457 |
| 142 | 23.30 | 0.2206 | 0.3900 | 0.7110 | 0.0001 | 0.408 |
| 143 | 24.22 | 0.0811 | 0.1676 | 0.3171 | 0.0014 | 0.942 |
| 144 | 24.36 | 0.1048 | 0.2103 | 0.3945 | 0.0014 | 0.752 |
| 145 | 26.80 | 0.0808 | 0.1929 | 0.3840 | 0.0024 | 0.815 |
| 146 | 26.81 | 0.0766 | 0.1903 | 0.3827 | 0.0029 | 0.824 |
| 147 | 28.45 | 0.0978 | 0.1906 | 0.3667 | 0.0071 | 0.805 |
| 148 | 28.64 | 0.0784 | 0.1629 | 0.3159 | 0.0037 | 0.955 |
| 149 | 28.71 | 0.0778 | 0.1680 | 0.3323 | 0.0041 | 0.925 |
| 150 | 28.95 | 0.0721 | 0.1523 | 0.2967 | 0.0057 | 1.01 |
| 151 | 30.18 | 0.0984 | 0.1636 | 0.2905 | 0.0064 | 0.936 |
| 152 | 30.27 | 0.0988 | 0.1618 | 0.2857 | 0.0015 | 0.975 |
| 153 | 30.36 | 0.0884 | 0.1481 | 0.2636 | 0.0131 | 0.987 |
| 154 | 30.39 | 0.0977 | 0.1613 | 0.2846 | 0.0093 | 0.933 |
| 155 | 30.71 | 0.0877 | 0.1542 | 0.2744 | 0.0087 | 0.977 |
| 156 | 31.03 | 0.0770 | 0.1442 | 0.2606 | 0.0258 | 0.936 |
| 157 | 32.42 | 0.1357 | 0.1807 | 0.2922 | 0.0000 | 0.881 |
| 158 | 32.96 | 0.0884 | 0.1301 | 0.2219 | 0.0056 | 1.17 |
| 159 | 33.01 | 0.0799 | 0.1126 | 0.1872 | 0.0209 | 1.19 |
| 160 | 33.15 | 0.0565 | 0.0849 | 0.1453 | 0.0055 | 1.76 |
| 161 | 33.26 | 0.0442 | 0.0722 | 0.1280 | 0.0158 | 1.81 |
| 162 | 33.59 | 0.1040 | 0.1671 | 0.2933 | 0.0030 | 0.936 |
| 163 | 33.98 | 0.0395 | 0.0726 | 0.1332 | 0.0045 | 2.06 |
| 164 | 34.02 | 0.0417 | 0.0804 | 0.1496 | 0.0028 | 1.91 |
| 165 | 34.14 | 0.0336 | 0.0611 | 0.1113 | 0.0014 | 2.55 |
| 166 | 34.17 | 0.0336 | 0.0648 | 0.1208 | 0.0107 | 2.11 |
| 167 | 34.61 | 0.0336 | 0.0750 | 0.1460 | 0.0219 | 1.64 |
| 168 | 34.63 | 0.0363 | 0.0757 | 0.1449 | 0.0311 | 1.49 |
| 169 | 37.53 | 0.0772 | 0.1199 | 0.2018 | 0.0000 | 1.33 |
| 170 | 37.84 | 0.0993 | 0.1410 | 0.2286 | 0.0015 | 1.12 |
| 171 | 37.87 | 0.0908 | 0.1376 | 0.2293 | 0.0170 | 1.03 |
| 172 | 38.01 | 0.0858 | 0.1232 | 0.2007 | 0.0050 | 1.24 |
| 173 | 38.14 | 0.0676 | 0.1003 | 0.1656 | 0.0176 | 1.35 |
| 174 | 38.20 | 0.0736 | 0.1084 | 0.1785 | 0.0166 | 1.27 |
| 175 | 38.35 | 0.0784 | 0.1147 | 0.1877 | 0.0316 | 1.09 |
| 176 | 38.50 | 0.0696 | 0.0991 | 0.1605 | 0.0086 | 1.48 |
| 177 | 38.59 | 0.0664 | 0.0915 | 0.1462 | 0.0129 | 1.52 |
| 178 | 38.67 | 0.0761 | 0.1062 | 0.1702 | 0.0031 | 1.46 |
| 179 | 38.86 | 0.0540 | 0.0766 | 0.1238 | 0.0038 | 1.98 |
| 180 | 39.04 | 0.0544 | 0.0780 | 0.1263 | 0.0052 | 1.91 |

Over the whole mesh at 300 K, with the branches numbered by frequency and the means weighted by heat capacity:

| Branch | Mean THz | Heat capacity (kJ/(m³ K)) | Mean speed (km/s) | Mean width (THz) | Particle conductivity (mW/(m K)) |
| --- | --- | --- | --- | --- | --- |
| 1 | 0.74 | 14.5 | 1.414 | 0.0269 | 113.6 |
| 2 | 0.86 | 14.5 | 1.014 | 0.0305 | 54.6 |
| 3 | 0.98 | 14.5 | 0.681 | 0.0403 | 28.3 |
| 4 | 1.04 | 14.7 | 0.427 | 0.0402 | 13.7 |
| 5 | 1.09 | 14.7 | 0.292 | 0.0411 | 2.7 |
| 6 | 1.13 | 14.7 | 0.262 | 0.0420 | 1.8 |
| 7 | 1.18 | 14.7 | 0.208 | 0.0450 | 1.0 |
| 8 | 1.21 | 14.7 | 0.222 | 0.0451 | 1.3 |
| 9 | 1.25 | 14.7 | 0.227 | 0.0450 | 1.2 |
| 10 | 1.30 | 14.7 | 0.264 | 0.0428 | 1.8 |
| 11 | 1.36 | 14.7 | 0.224 | 0.0446 | 1.1 |
| 12 | 1.42 | 14.7 | 0.251 | 0.0477 | 1.3 |
| 13 | 1.50 | 14.7 | 0.287 | 0.0573 | 1.5 |
| 14 | 1.57 | 14.7 | 0.252 | 0.0605 | 1.1 |
| 15 | 1.63 | 14.7 | 0.312 | 0.0617 | 1.5 |
| 16 | 1.69 | 14.7 | 0.354 | 0.0673 | 1.7 |
| 17 | 1.75 | 14.6 | 0.413 | 0.0759 | 2.4 |
| 18 | 1.82 | 14.6 | 0.352 | 0.0786 | 1.5 |
| 19 | 1.88 | 14.6 | 0.341 | 0.0889 | 1.3 |
| 20 | 1.93 | 14.6 | 0.382 | 0.0907 | 1.5 |
| 21 | 1.99 | 14.6 | 0.433 | 0.1017 | 1.8 |
| 22 | 2.04 | 14.6 | 0.386 | 0.1036 | 1.4 |
| 23 | 2.10 | 14.6 | 0.417 | 0.1105 | 1.6 |
| 24 | 2.16 | 14.6 | 0.380 | 0.1178 | 1.3 |
| 25 | 2.21 | 14.6 | 0.335 | 0.1251 | 0.8 |
| 26 | 2.27 | 14.6 | 0.389 | 0.1249 | 1.1 |
| 27 | 2.32 | 14.6 | 0.344 | 0.1247 | 0.9 |
| 28 | 2.38 | 14.6 | 0.347 | 0.1260 | 1.0 |
| 29 | 2.43 | 14.6 | 0.350 | 0.1262 | 0.9 |
| 30 | 2.47 | 14.6 | 0.383 | 0.1227 | 1.2 |
| 31 | 2.53 | 14.5 | 0.303 | 0.1167 | 0.7 |
| 32 | 2.57 | 14.5 | 0.315 | 0.1249 | 0.8 |
| 33 | 2.64 | 14.5 | 0.347 | 0.1249 | 0.9 |
| 34 | 2.69 | 14.5 | 0.335 | 0.1295 | 0.9 |
| 35 | 2.76 | 14.5 | 0.374 | 0.1323 | 1.1 |
| 36 | 2.82 | 14.5 | 0.435 | 0.1354 | 1.3 |
| 37 | 2.88 | 14.5 | 0.400 | 0.1345 | 1.1 |
| 38 | 2.95 | 14.5 | 0.284 | 0.1357 | 0.6 |
| 39 | 3.01 | 14.5 | 0.399 | 0.1455 | 1.0 |
| 40 | 3.07 | 14.5 | 0.278 | 0.1502 | 0.5 |
| 41 | 3.12 | 14.4 | 0.311 | 0.1560 | 0.6 |
| 42 | 3.17 | 14.4 | 0.232 | 0.1589 | 0.3 |
| 43 | 3.22 | 14.4 | 0.234 | 0.1666 | 0.3 |
| 44 | 3.27 | 14.4 | 0.277 | 0.1683 | 0.4 |
| 45 | 3.33 | 14.4 | 0.233 | 0.1701 | 0.3 |
| 46 | 3.38 | 14.4 | 0.256 | 0.1836 | 0.3 |
| 47 | 3.44 | 14.4 | 0.269 | 0.1984 | 0.3 |
| 48 | 3.50 | 14.4 | 0.345 | 0.1978 | 0.6 |
| 49 | 3.55 | 14.4 | 0.305 | 0.1960 | 0.4 |
| 50 | 3.60 | 14.3 | 0.364 | 0.2117 | 0.6 |
| 51 | 3.67 | 14.3 | 0.299 | 0.2099 | 0.4 |
| 52 | 3.73 | 14.3 | 0.381 | 0.2049 | 0.6 |
| 53 | 3.80 | 14.3 | 0.336 | 0.2076 | 0.5 |
| 54 | 3.87 | 14.3 | 0.432 | 0.2053 | 0.8 |
| 55 | 3.97 | 14.3 | 0.377 | 0.2072 | 0.7 |
| 56 | 4.09 | 14.2 | 0.415 | 0.2154 | 0.7 |
| 57 | 4.18 | 14.2 | 0.263 | 0.2287 | 0.3 |
| 58 | 4.28 | 14.2 | 0.342 | 0.2234 | 0.5 |
| 59 | 4.39 | 14.2 | 0.293 | 0.2324 | 0.4 |
| 60 | 4.46 | 14.1 | 0.267 | 0.2391 | 0.3 |
| 61 | 4.58 | 14.1 | 0.395 | 0.3167 | 0.5 |
| 62 | 4.67 | 14.1 | 0.434 | 0.3224 | 0.5 |
| 63 | 4.75 | 14.1 | 0.438 | 0.3234 | 0.5 |
| 64 | 4.87 | 14.0 | 0.290 | 0.3148 | 0.3 |
| 65 | 4.94 | 14.0 | 0.368 | 0.3014 | 0.4 |
| 66 | 5.03 | 14.0 | 0.359 | 0.2905 | 0.4 |
| 67 | 5.13 | 13.9 | 0.313 | 0.2704 | 0.4 |
| 68 | 5.22 | 13.9 | 0.296 | 0.2766 | 0.3 |
| 69 | 5.32 | 13.9 | 0.205 | 0.2582 | 0.1 |
| 70 | 5.43 | 13.9 | 0.205 | 0.2294 | 0.2 |
| 71 | 5.66 | 13.8 | 0.116 | 0.2389 | 0.1 |
| 72 | 5.76 | 13.7 | 0.192 | 0.2218 | 0.2 |
| 73 | 6.86 | 13.3 | 0.164 | 0.3398 | 0.1 |
| 74 | 6.91 | 13.3 | 0.168 | 0.3231 | 0.1 |
| 75 | 7.40 | 13.1 | 2.089 | 0.2087 | 22.8 |
| 76 | 7.48 | 13.1 | 2.024 | 0.2111 | 19.6 |
| 77 | 8.12 | 12.8 | 0.364 | 0.1962 | 0.6 |
| 78 | 8.20 | 12.8 | 0.587 | 0.1663 | 4.5 |
| 79 | 8.29 | 12.8 | 0.806 | 0.1641 | 6.4 |
| 80 | 8.37 | 12.7 | 1.263 | 0.1544 | 13.2 |
| 81 | 8.60 | 12.6 | 0.992 | 0.1596 | 6.2 |
| 82 | 8.67 | 12.6 | 0.922 | 0.1670 | 6.9 |
| 83 | 8.75 | 12.6 | 0.982 | 0.1733 | 5.8 |
| 84 | 8.84 | 12.5 | 0.898 | 0.1492 | 4.3 |
| 85 | 9.60 | 12.2 | 0.610 | 0.1088 | 3.4 |
| 86 | 9.67 | 12.1 | 0.712 | 0.1000 | 5.4 |
| 87 | 9.74 | 12.1 | 0.820 | 0.0963 | 8.0 |
| 88 | 9.81 | 12.1 | 0.757 | 0.0908 | 6.4 |
| 89 | 9.97 | 12.0 | 0.898 | 0.0916 | 16.4 |
| 90 | 10.07 | 11.9 | 0.865 | 0.1003 | 13.1 |
| 91 | 10.19 | 11.9 | 0.408 | 0.1044 | 1.7 |
| 92 | 10.28 | 11.8 | 0.528 | 0.1071 | 2.0 |
| 93 | 10.46 | 11.7 | 0.781 | 0.0859 | 4.9 |
| 94 | 10.60 | 11.7 | 0.853 | 0.0834 | 6.1 |
| 95 | 10.75 | 11.6 | 1.357 | 0.0779 | 29.4 |
| 96 | 10.85 | 11.5 | 1.631 | 0.0772 | 41.5 |
| 97 | 11.32 | 11.3 | 1.763 | 0.0841 | 31.9 |
| 98 | 11.38 | 11.3 | 1.460 | 0.0876 | 21.7 |
| 99 | 11.48 | 11.2 | 1.846 | 0.0953 | 32.1 |
| 100 | 11.53 | 11.2 | 1.607 | 0.0993 | 24.6 |
| 101 | 12.10 | 10.9 | 1.801 | 0.2150 | 19.6 |
| 102 | 12.13 | 10.9 | 1.688 | 0.2196 | 17.2 |
| 103 | 12.52 | 10.7 | 1.354 | 0.2067 | 17.6 |
| 104 | 12.54 | 10.7 | 1.354 | 0.2370 | 16.9 |
| 105 | 12.83 | 10.5 | 0.742 | 0.1342 | 6.1 |
| 106 | 12.88 | 10.5 | 0.944 | 0.1121 | 10.4 |
| 107 | 13.23 | 10.3 | 0.426 | 0.0719 | 1.8 |
| 108 | 13.39 | 10.2 | 0.359 | 0.0736 | 1.2 |
| 109 | 14.56 | 9.6 | 0.790 | 0.0476 | 7.7 |
| 110 | 14.63 | 9.5 | 1.091 | 0.0498 | 15.0 |
| 111 | 14.73 | 9.5 | 0.696 | 0.0434 | 7.9 |
| 112 | 14.81 | 9.4 | 1.050 | 0.0452 | 16.9 |
| 113 | 14.89 | 9.4 | 1.005 | 0.0454 | 19.5 |
| 114 | 14.97 | 9.3 | 0.809 | 0.0461 | 8.9 |
| 115 | 15.11 | 9.3 | 1.166 | 0.0478 | 29.0 |
| 116 | 15.24 | 9.2 | 1.178 | 0.0476 | 17.6 |
| 117 | 15.40 | 9.1 | 1.257 | 0.0518 | 17.6 |
| 118 | 15.60 | 9.0 | 1.502 | 0.0551 | 31.1 |
| 119 | 16.13 | 8.7 | 2.214 | 0.1311 | 23.0 |
| 120 | 16.29 | 8.6 | 1.642 | 0.1169 | 20.9 |
| 121 | 16.59 | 8.5 | 0.859 | 0.1252 | 3.8 |
| 122 | 16.70 | 8.4 | 1.535 | 0.1077 | 16.0 |
| 123 | 17.07 | 8.2 | 1.161 | 0.1166 | 5.8 |
| 124 | 17.11 | 8.2 | 1.322 | 0.1197 | 8.4 |
| 125 | 17.48 | 8.0 | 1.352 | 0.1058 | 9.1 |
| 126 | 17.58 | 7.9 | 1.418 | 0.1106 | 9.8 |
| 127 | 17.69 | 7.9 | 1.136 | 0.1127 | 5.3 |
| 128 | 17.72 | 7.9 | 1.114 | 0.1133 | 5.1 |
| 129 | 18.05 | 7.7 | 0.443 | 0.1256 | 0.8 |
| 130 | 18.08 | 7.7 | 0.443 | 0.1328 | 0.7 |
| 131 | 18.13 | 7.6 | 0.529 | 0.1411 | 1.0 |
| 132 | 18.16 | 7.6 | 0.444 | 0.1307 | 0.8 |
| 133 | 19.77 | 6.8 | 0.676 | 0.2072 | 1.1 |
| 134 | 19.83 | 6.8 | 0.626 | 0.1969 | 1.0 |
| 135 | 20.36 | 6.5 | 2.078 | 0.1645 | 10.2 |
| 136 | 20.44 | 6.5 | 2.131 | 0.1645 | 10.3 |
| 137 | 21.45 | 6.0 | 2.710 | 0.2299 | 11.6 |
| 138 | 21.50 | 6.0 | 2.602 | 0.2337 | 10.5 |
| 139 | 22.62 | 5.5 | 2.420 | 0.3375 | 5.8 |
| 140 | 22.65 | 5.5 | 2.442 | 0.3278 | 5.9 |
| 141 | 23.62 | 5.0 | 1.766 | 0.3440 | 3.2 |
| 142 | 23.68 | 5.0 | 1.802 | 0.3131 | 3.4 |
| 143 | 24.23 | 4.8 | 0.809 | 0.1715 | 1.2 |
| 144 | 24.36 | 4.7 | 0.981 | 0.1870 | 1.5 |
| 145 | 27.05 | 3.7 | 1.611 | 0.1705 | 4.3 |
| 146 | 27.20 | 3.7 | 2.545 | 0.1655 | 12.2 |
| 147 | 28.10 | 3.4 | 2.512 | 0.2237 | 6.4 |
| 148 | 28.43 | 3.3 | 2.758 | 0.2516 | 7.2 |
| 149 | 29.13 | 3.1 | 1.683 | 0.1792 | 3.1 |
| 150 | 29.30 | 3.0 | 1.380 | 0.1863 | 2.0 |
| 151 | 29.89 | 2.9 | 1.409 | 0.1749 | 1.9 |
| 152 | 30.02 | 2.8 | 1.394 | 0.1659 | 2.0 |
| 153 | 30.48 | 2.7 | 1.007 | 0.1451 | 1.1 |
| 154 | 30.65 | 2.7 | 1.069 | 0.1586 | 1.2 |
| 155 | 30.86 | 2.6 | 0.630 | 0.1547 | 0.5 |
| 156 | 31.01 | 2.6 | 0.357 | 0.1586 | 0.1 |
| 157 | 32.66 | 2.2 | 1.142 | 0.1995 | 1.3 |
| 158 | 32.89 | 2.1 | 0.798 | 0.1789 | 0.6 |
| 159 | 33.06 | 2.1 | 0.722 | 0.1702 | 0.4 |
| 160 | 33.24 | 2.1 | 0.828 | 0.1310 | 0.7 |
| 161 | 33.35 | 2.0 | 0.706 | 0.1017 | 0.7 |
| 162 | 33.56 | 2.0 | 1.011 | 0.1271 | 1.1 |
| 163 | 33.79 | 2.0 | 0.903 | 0.0782 | 1.3 |
| 164 | 33.87 | 1.9 | 0.953 | 0.0891 | 1.3 |
| 165 | 34.28 | 1.9 | 0.647 | 0.0861 | 0.6 |
| 166 | 34.31 | 1.9 | 0.677 | 0.0881 | 0.6 |
| 167 | 34.60 | 1.8 | 0.330 | 0.1021 | 0.1 |
| 168 | 34.64 | 1.8 | 0.374 | 0.1025 | 0.2 |
| 169 | 37.60 | 1.3 | 0.204 | 0.1532 | 0.0 |
| 170 | 37.86 | 1.3 | 0.098 | 0.1941 | 0.0 |
| 171 | 37.94 | 1.3 | 0.285 | 0.1506 | 0.1 |
| 172 | 38.08 | 1.2 | 0.354 | 0.1297 | 0.1 |
| 173 | 38.18 | 1.2 | 0.317 | 0.1264 | 0.1 |
| 174 | 38.26 | 1.2 | 0.282 | 0.1357 | 0.0 |
| 175 | 38.35 | 1.2 | 0.293 | 0.1356 | 0.1 |
| 176 | 38.48 | 1.2 | 0.551 | 0.1062 | 0.2 |
| 177 | 38.62 | 1.2 | 0.792 | 0.1021 | 0.5 |
| 178 | 38.79 | 1.2 | 0.868 | 0.0974 | 0.6 |
| 179 | 39.07 | 1.1 | 1.417 | 0.1140 | 1.2 |
| 180 | 39.54 | 1.1 | 1.773 | 0.1288 | 1.8 |

The heat capacity comes to 1.81 MJ/(m³ K), and the last column to 1.10 W/(m K). The mean mode moves at 0.68 km/s and has a width of 0.15 THz, against a mean spacing between branches of 40.13/180 = 0.22 THz. Weighted by the particle conductivity, the median speed is 2.39 km/s, the median lifetime 1.9 ps and the median mean free path 4.9 nm.

#### The conductivity

Conductivities are in W/(m K). x, y and z are the Cartesian axes in which the conventional cell's unit vectors are a = (1.000, 0.000, 0.000), b = (0.054, 0.999, 0.000), c = (0.094, 0.074, 0.993).

| T (K) | xx | yy | zz | yz | xz | xy | Mean as particles | Mean between branches | Mean in total | Width ÷ frequency, capped at 100%, mean by heat capacity |
| --- | --- | --- | --- | --- | --- | --- | --- | --- | --- | --- |
| 50 | 2.306 | 1.978 | 2.419 | −0.080 | 0.104 | −0.004 | 2.170 | 0.065 | 2.234 | 0.6% |
| 100 | 1.367 | 1.594 | 1.114 | −0.020 | 0.066 | −0.472 | 1.177 | 0.182 | 1.358 | 1.4% |
| 150 | 1.425 | 2.085 | 0.862 | 0.004 | 0.070 | −0.944 | 1.181 | 0.276 | 1.457 | 2.0% |
| 200 | 1.488 | 2.369 | 0.768 | 0.017 | 0.076 | −1.187 | 1.195 | 0.347 | 1.542 | 2.4% |
| 300 | 1.472 | 2.452 | 0.687 | 0.029 | 0.081 | −1.284 | 1.102 | 0.435 | 1.537 | 3.3% |
| 400 | 1.389 | 2.317 | 0.651 | 0.033 | 0.080 | −1.206 | 0.971 | 0.482 | 1.453 | 4.0% |
| 500 | 1.300 | 2.148 | 0.631 | 0.034 | 0.077 | −1.097 | 0.851 | 0.509 | 1.360 | 4.8% |
| 600 | 1.221 | 1.991 | 0.617 | 0.033 | 0.074 | −0.994 | 0.751 | 0.526 | 1.276 | 5.6% |
| 750 | 1.123 | 1.795 | 0.602 | 0.031 | 0.068 | −0.865 | 0.633 | 0.541 | 1.173 | 6.7% |
| 900 | 1.048 | 1.641 | 0.593 | 0.029 | 0.063 | −0.763 | 0.544 | 0.551 | 1.094 | 7.9% |

At 300 K the principal values are 0.541, 0.734 and 3.34, and the terms between branches give 28% of the mean. From 300 to 600 K the mean goes as T to the power −0.27, where particles with a classical heat capacity would give −1. The value at 50 K hangs on few modes, and is the least sure.

With the heat capacity C, the mean conductivity gives the diffusivity κ/C, which sets how fast a change of temperature spreads, and the effusivity √(κC), which sets how much heat a surface takes up.

| T (K) | κ (W/(m K)) | C (MJ/(m³ K)) | Diffusivity (mm²/s) | Effusivity (W √s/(m² K)) |
| --- | --- | --- | --- | --- |
| 100 | 1.36 | 1.00 | 1.36 | 1170 |
| 300 | 1.54 | 1.81 | 0.848 | 1670 |
| 600 | 1.28 | 2.30 | 0.555 | 1710 |

#### Which phonons carry it

| Frequency (THz) | Particle conductivity at 300 K (mW/(m K)) |
| --- | --- |
| 0.00 to 2.00 | 236.3 |
| 2.00 to 4.01 | 26.7 |
| 4.01 to 6.01 | 6.2 |
| 6.01 to 8.01 | 42.6 |
| 8.01 to 10.01 | 76.2 |
| 10.01 to 12.02 | 232.9 |
| 12.02 to 14.02 | 78.2 |
| 14.02 to 16.02 | 185.9 |
| 16.02 to 18.03 | 93.2 |
| 18.03 to 20.03 | 5.2 |
| 20.03 to 22.03 | 42.2 |
| 22.03 to 24.03 | 18.3 |
| 24.03 to 26.04 | 2.7 |
| 26.04 to 28.04 | 21.8 |
| 28.04 to 30.04 | 16.0 |
| 30.04 to 32.05 | 4.3 |
| 32.05 to 34.05 | 7.0 |
| 34.05 to 36.05 | 1.8 |
| 36.05 to 38.06 | 0.1 |
| 38.06 to 40.06 | 4.5 |

| Mean free path up to (nm) | Share of the particle conductivity |
| --- | --- |
| 0.24 | 0.4% |
| 0.48 | 1.9% |
| 0.96 | 6.3% |
| 1.9 | 18.4% |
| 3.9 | 42.1% |
| 7.7 | 72.4% |
| 15 | 85.1% |
| 31 | 95.4% |

Walls a distance L apart add a rate of about v/L to each mode. This is the mean conductivity with them, taking the terms between branches as unchanged, beside that of an isotopically pure crystal.

| T (K) | Large crystal | L = 10 nm | L = 30 nm | L = 100 nm | L = 1,000 nm | No isotopes |
| --- | --- | --- | --- | --- | --- | --- |
| 100 | 1.36 | 0.576 | 0.797 | 1.04 | 1.31 | 1.37 |
| 300 | 1.54 | 1.15 | 1.34 | 1.46 | 1.53 | 1.55 |
| 600 | 1.28 | 1.12 | 1.21 | 1.25 | 1.27 | 1.28 |

#### Convergence

At 300 K, as means over directions in W/(m K):

| Run | Wave vectors | Range of the constants (Å) | As particles | Between branches | Total |
| --- | --- | --- | --- | --- | --- |
| Main | 60 | 5.64 | 1.102 | 0.435 | 1.537 |
| Coarser mesh | 24 | 5.64 | 0.922 | 0.478 | 1.399 |
| Coarser mesh and shorter range | 24 | 4.62 | 0.894 | 0.486 | 1.380 |

The bar below also uses the test against r²SCAN+rVV10 that was made for the thermal expansion, in which the potential's harmonic forces were 1.01 times DFT's, and its anharmonic ones 1.00 times.

The runs' differences give an error bar on the mean at 300 K. Where the finer mesh gives more, what a mesh misses is taken to go as its spacing. The particle part goes as the harmonic constants to the power 3.5, over the square of the cubic ones, and the coherence roughly as the root of the harmonic ones. Scaling each set to match DFT's forces gives the last two rows.

| Source | Arithmetic | Change (W/(m K)) |
| --- | --- | --- |
| Mesh, carried on to an endless one | (1.537 − 1.399)/(∛(60/24) − 1) | 0.386 |
| Range of the constants | 1.380 − 1.399 | −0.019 |
| The potential against DFT, in the particle part | 1.102 × (1.00²/1.01^3.5 − 1) | −0.038 |
| The potential against DFT, in the coherence | 0.435 × (1/√1.01 − 1) | −0.002 |

The root of the sum of their squares is 0.388 W/(m K).

A finite mesh misses the longest sound waves, and relaxation times treat collisions that keep the crystal momentum as if they resisted the flow. Both tend to make the value too low, and leaving out four-phonon scattering and defects makes it too high.

### The polymorph's values

| T (K) | Mean over directions (W/(m K)) | Share from coherence between branches | Spread among orderings |
| --- | --- | --- | --- |
| 100 | 1.30 | 14% | 0.066 |
| 200 | 1.51 | 23% | 0.062 |
| 300 | 1.52 | 29% | 0.052 |
| 600 | 1.27 | 42% | 0.024 |
| 900 | 1.09 | 51% | 0.013 |

At 300 K the mean is 1.5 ± 0.3 W/(m K). That bar is the mean's alone, and covers the mesh and the range of the third-order constants, and the potential's difference from DFT. It doesn't cover the harmonic supercell's size, four-phonon scattering, the shift of frequencies with temperature or defects, which may matter more.

At 300 K ordering F1-1250 conducts 1.49, 2.40 and 0.698 W/(m K) along its conventional axes a, b and c. Half of its particle part comes from mean free paths under 5.1 nm, and grains of 30 nm would bring the average over the orderings down to 1.34 W/(m K).

The error bar is the weighted mean of the orderings' own, which are 0.422 for ordering F1-1250, 0.282 for ordering F1-287, 0.241 for ordering F1-2576 and 0.388 for ordering F1-1. With the force constants interpolated between the supercell's own wave vectors, ordering F1-1250 has imaginary modes down to 0.15i THz, which are left out of any sum that meets them. At q = (0, 0, 1/8) in the conventional cell's reciprocal axes, interpolation gives 0.15i THz, and a supercell that holds that wave vector gives 0.19 THz. So that mode is an artefact of the interpolation. With the force constants interpolated between the supercell's own wave vectors, ordering F1-287 has imaginary modes down to 0.09i THz, which are left out of any sum that meets them. At q = (−1/15, −1/15, 1/15) in the conventional cell's reciprocal axes, interpolation gives 0.09i THz, and a supercell that holds that wave vector gives 0.17 THz. So that mode is an artefact of the interpolation. With the force constants interpolated between the supercell's own wave vectors, ordering F1-2576 has imaginary modes down to 0.11i THz, which are left out of any sum that meets them. At q = (−1/15, −1/15, 1/15) in the conventional cell's reciprocal axes, interpolation gives 0.11i THz, and a supercell that holds that wave vector gives 0.17 THz. So that mode is an artefact of the interpolation. With the force constants interpolated between the supercell's own wave vectors, ordering F1-1 has imaginary modes down to 0.21i THz, which are left out of any sum that meets them. At q = (−1/18, −1/18, 2/9) in the conventional cell's reciprocal axes, interpolation gives 0.21i THz, and a supercell that holds that wave vector gives 0.38 THz. So that mode is an artefact of the interpolation. For K in ordering F1-1250 46% of the rms force isn't harmonic at 300 K, so that element's motion is rough from there. For K in ordering F1-287 45% of the rms force isn't harmonic at 300 K, so that element's motion is rough from there. For K in ordering F1-2576 47% of the rms force isn't harmonic at 300 K, so that element's motion is rough from there. For Tl in ordering F1-1 45% of the rms force isn't harmonic at 300 K, so that element's motion is rough from there. No separate long-range electric term is added to the phonons, so the splitting of longitudinal from transverse optical modes is missing at Γ and rough near it. The values are for a perfect crystal, and assume that the phase survives at each temperature.



Further known sources of error: the mesh of k-points or wave vectors.

## Powder patterns and thermal motion of polymorph F1

DFT here is VASP in r²SCAN+rVV10.

The phonons here are calculated in the learned interatomic potential that was used for the structure search.

A powder pattern is how a laboratory would recognise the phase. The lines' places follow from the cell by Bragg's law, λ = 2d sin θ, and their strengths from the structure factor F = Σ f·exp(−2π² g·U·g)·exp(2πi g·r), summed over the atoms. Here g is the reciprocal vector of length 1/d, r an atom's place, U its tensor of mean square displacements, and f its scattering strength. For X-rays f starts at the atomic number and falls with sin θ/λ, and for neutrons it's a fixed length, which doesn't grow with the atomic number. Both come from standard tables for neutral, natural atoms. The wavelength is set to λ = 1.5406 Å (copper Kα₁) throughout.

Polymorph F1 is an ensemble of orderings. Patterns were simulated for ordering F1-1250 (P1, 60 atoms), ordering F1-287 (P1, 60 atoms), ordering F1-2576 (P1, 60 atoms) and ordering F1-1 (P1, 60 atoms), which stand for 39%, 36%, 14% and 11% of its weight at 300 K, each for itself and for any uncalculated orderings that are assigned to it. The drawn pattern is their sum with those weights. Each is a periodic ordering, so disorder within a crystal isn't included.

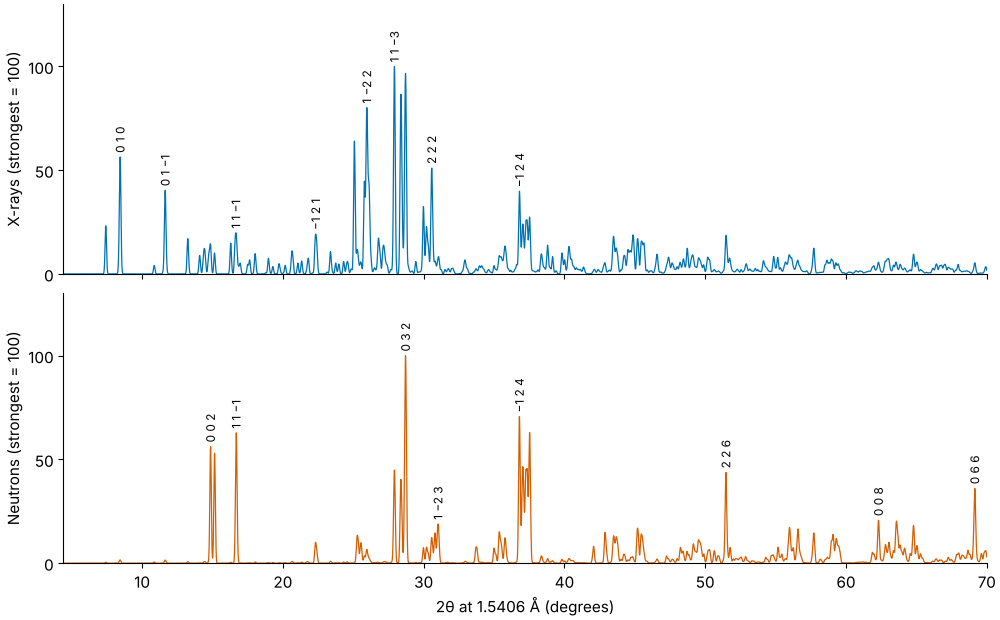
The calculated powder pattern of ordering F1-1250, ordering F1-287, ordering F1-2576 and ordering F1-1, added by their weights as separate crystallites, for X-rays (top) and neutrons (bottom). Lines are given a full width of 0.12°, and some strong peaks are labelled, in the conventional cell of ordering F1-1250, by the reflection that adds the most at their top.

### Ordering F1-1250

DFT's static cell, in P1, has a = 7.574, b = 10.395 and c = 11.915 Å, with α = 85.5°, β = 84.4° and γ = 87.1°. The thermal strain comes from the learned potential's phonons in twelve strained cells. To first order it is the elastic compliance times Σ E·γ/V, where E is a mode's energy with its zero-point part, γ its Grüneisen tensor and V the volume. At 300 K that gives 1.00%, 0.85% and 0.63% along a, b and c. The cell then has a = 7.650, b = 10.483 and c = 11.990 Å, with α = 85.7°, β = 84.7° and γ = 87.0°, which is 2.6% larger in volume. The fractional coordinates are left as DFT's.

#### Thermal motion

An atom of mass m has U = Σ E·e·e*/(m·ω²), averaged over the mesh's wave vectors and summed over the branches, where E is a mode's energy with its zero-point part and e the atom's part of its eigenvector. These come from the learned potential's harmonic phonons, on a mesh of 8×6×6. A finite mesh misses a little of the longest waves' motion. At 300 K the distinct sites have the following, in Å², with B = 8π²U for the mean.

| Element and Wyckoff letter | x | y | z | Least U | Middle | Greatest | Mean U | B |
| --- | --- | --- | --- | --- | --- | --- | --- | --- |
| K a | 0.9411 | 0.2853 | 0.0939 | 0.0188 | 0.0252 | 0.0259 | 0.0233 | 1.84 |
| Tl a | 0.5363 | 0.1877 | 0.5908 | 0.0205 | 0.0217 | 0.0242 | 0.0221 | 1.75 |
| Rb a | 0.7364 | 0.0437 | 0.9100 | 0.0169 | 0.0178 | 0.0213 | 0.0187 | 1.47 |
| K a | 0.1398 | 0.1413 | 0.4077 | 0.0179 | 0.0217 | 0.0247 | 0.0214 | 1.69 |
| P a | 0.2756 | 0.8980 | 0.6770 | 0.0102 | 0.0118 | 0.0184 | 0.0135 | 1.06 |
| P a | 0.4594 | 0.2228 | 0.1835 | 0.0097 | 0.0122 | 0.0164 | 0.0128 | 1.01 |
| P a | 0.3794 | 0.4385 | 0.3244 | 0.0101 | 0.0117 | 0.0186 | 0.0134 | 1.06 |
| P a | 0.2136 | 0.1106 | 0.8220 | 0.0098 | 0.0112 | 0.0167 | 0.0126 | 0.99 |
| O a | 0.4767 | 0.8709 | 0.7098 | 0.0109 | 0.0156 | 0.0188 | 0.0151 | 1.19 |
| O a | 0.4879 | 0.3652 | 0.2221 | 0.0102 | 0.0157 | 0.0188 | 0.0149 | 1.18 |
| O a | 0.1830 | 0.4616 | 0.2827 | 0.0104 | 0.0163 | 0.0182 | 0.0150 | 1.18 |
| O a | 0.1805 | 0.9683 | 0.7852 | 0.0105 | 0.0161 | 0.0178 | 0.0148 | 1.17 |
| O a | 0.8752 | 0.0990 | 0.6687 | 0.0115 | 0.0211 | 0.0318 | 0.0215 | 1.70 |
| O a | 0.2668 | 0.2022 | 0.1822 | 0.0128 | 0.0193 | 0.0304 | 0.0208 | 1.65 |
| O a | 0.8193 | 0.2224 | 0.3200 | 0.0114 | 0.0226 | 0.0336 | 0.0225 | 1.78 |
| O a | 0.4080 | 0.1274 | 0.8227 | 0.0112 | 0.0216 | 0.0327 | 0.0219 | 1.73 |
| O a | 0.2863 | 0.9904 | 0.5750 | 0.0113 | 0.0205 | 0.0369 | 0.0229 | 1.81 |
| O a | 0.5849 | 0.2063 | 0.0812 | 0.0112 | 0.0219 | 0.0345 | 0.0225 | 1.78 |
| O a | 0.3590 | 0.3505 | 0.4288 | 0.0125 | 0.0229 | 0.0374 | 0.0243 | 1.92 |
| O a | 0.0924 | 0.1306 | 0.9255 | 0.0116 | 0.0198 | 0.0297 | 0.0204 | 1.61 |
| Rb a | 0.6085 | 0.6186 | 0.0851 | 0.0166 | 0.0179 | 0.0237 | 0.0194 | 1.53 |
| K a | 0.1976 | 0.5252 | 0.5902 | 0.0192 | 0.0239 | 0.0259 | 0.0230 | 1.82 |
| Tl a | 0.4031 | 0.3720 | 0.9101 | 0.0191 | 0.0245 | 0.0253 | 0.0230 | 1.81 |
| Rb a | 0.7982 | 0.4710 | 0.4092 | 0.0169 | 0.0177 | 0.0221 | 0.0189 | 1.49 |
| P a | 0.9589 | 0.2249 | 0.6718 | 0.0101 | 0.0112 | 0.0166 | 0.0126 | 1.00 |
| P a | 0.1225 | 0.5574 | 0.1785 | 0.0101 | 0.0115 | 0.0168 | 0.0128 | 1.01 |
| P a | 0.0452 | 0.7691 | 0.3266 | 0.0101 | 0.0113 | 0.0159 | 0.0124 | 0.98 |
| P a | 0.8802 | 0.4355 | 0.8170 | 0.0102 | 0.0132 | 0.0173 | 0.0135 | 1.07 |
| O a | 0.1538 | 0.2031 | 0.7163 | 0.0103 | 0.0158 | 0.0166 | 0.0142 | 1.12 |
| O a | 0.1482 | 0.6984 | 0.2213 | 0.0107 | 0.0160 | 0.0174 | 0.0147 | 1.16 |
| O a | 0.8464 | 0.7907 | 0.2877 | 0.0107 | 0.0158 | 0.0172 | 0.0146 | 1.15 |
| O a | 0.8484 | 0.2953 | 0.7751 | 0.0103 | 0.0156 | 0.0179 | 0.0146 | 1.15 |
| O a | 0.5184 | 0.4407 | 0.6779 | 0.0125 | 0.0243 | 0.0442 | 0.0270 | 2.13 |
| O a | 0.9318 | 0.5338 | 0.1733 | 0.0113 | 0.0214 | 0.0299 | 0.0208 | 1.65 |
| O a | 0.4666 | 0.5633 | 0.3243 | 0.0114 | 0.0205 | 0.0387 | 0.0236 | 1.86 |
| O a | 0.0735 | 0.4574 | 0.8138 | 0.0131 | 0.0212 | 0.0343 | 0.0228 | 1.80 |
| O a | 0.9805 | 0.3155 | 0.5694 | 0.0113 | 0.0229 | 0.0318 | 0.0220 | 1.74 |
| O a | 0.2504 | 0.5454 | 0.0766 | 0.0120 | 0.0231 | 0.0317 | 0.0223 | 1.76 |
| O a | 0.0322 | 0.6801 | 0.4305 | 0.0118 | 0.0217 | 0.0275 | 0.0203 | 1.60 |
| O a | 0.7632 | 0.4468 | 0.9237 | 0.0116 | 0.0271 | 0.0350 | 0.0246 | 1.94 |
| Rb a | 0.2633 | 0.9510 | 0.0914 | 0.0165 | 0.0178 | 0.0214 | 0.0186 | 1.47 |
| K a | 0.8642 | 0.8567 | 0.5872 | 0.0182 | 0.0209 | 0.0263 | 0.0218 | 1.72 |
| Tl a | 0.0708 | 0.7015 | 0.9042 | 0.0201 | 0.0216 | 0.0275 | 0.0230 | 1.82 |
| Tl a | 0.4590 | 0.8089 | 0.4105 | 0.0193 | 0.0212 | 0.0235 | 0.0213 | 1.68 |
| P a | 0.6137 | 0.5625 | 0.6781 | 0.0102 | 0.0134 | 0.0209 | 0.0148 | 1.17 |
| P a | 0.7821 | 0.8836 | 0.1826 | 0.0098 | 0.0113 | 0.0188 | 0.0133 | 1.05 |
| P a | 0.7241 | 0.1006 | 0.3228 | 0.0099 | 0.0120 | 0.0180 | 0.0133 | 1.05 |
| P a | 0.5472 | 0.7808 | 0.8148 | 0.0097 | 0.0121 | 0.0194 | 0.0137 | 1.08 |
| O a | 0.8112 | 0.5324 | 0.7163 | 0.0109 | 0.0180 | 0.0209 | 0.0166 | 1.31 |
| O a | 0.8183 | 0.0263 | 0.2169 | 0.0106 | 0.0171 | 0.0175 | 0.0151 | 1.19 |
| O a | 0.5233 | 0.1298 | 0.2891 | 0.0107 | 0.0158 | 0.0182 | 0.0149 | 1.18 |
| O a | 0.5137 | 0.6366 | 0.7824 | 0.0106 | 0.0168 | 0.0205 | 0.0160 | 1.26 |
| O a | 0.1854 | 0.7741 | 0.6762 | 0.0121 | 0.0231 | 0.0325 | 0.0226 | 1.78 |
| O a | 0.5877 | 0.8667 | 0.1851 | 0.0115 | 0.0204 | 0.0356 | 0.0225 | 1.78 |
| O a | 0.1280 | 0.8959 | 0.3268 | 0.0113 | 0.0207 | 0.0284 | 0.0201 | 1.59 |
| O a | 0.7409 | 0.8004 | 0.8092 | 0.0137 | 0.0208 | 0.0347 | 0.0231 | 1.82 |
| O a | 0.6359 | 0.6515 | 0.5747 | 0.0133 | 0.0211 | 0.0438 | 0.0261 | 2.06 |
| O a | 0.8998 | 0.8634 | 0.0777 | 0.0119 | 0.0209 | 0.0371 | 0.0233 | 1.84 |
| O a | 0.7095 | 0.0112 | 0.4268 | 0.0119 | 0.0216 | 0.0350 | 0.0228 | 1.80 |
| O a | 0.4310 | 0.8006 | 0.9203 | 0.0110 | 0.0210 | 0.0462 | 0.0261 | 2.06 |

| T (K) | Mean U of K | Mean U of Tl | Mean U of Rb | Mean U of P | Mean U of O |
| --- | --- | --- | --- | --- | --- |
| 0 | 0.0042 | 0.0020 | 0.0026 | 0.0022 | 0.0044 |
| 100 | 0.0083 | 0.0076 | 0.0067 | 0.0051 | 0.0081 |
| 200 | 0.0152 | 0.0150 | 0.0127 | 0.0091 | 0.0140 |
| 300 | 0.0224 | 0.0224 | 0.0189 | 0.0132 | 0.0202 |
| 400 | 0.0296 | 0.0298 | 0.0251 | 0.0174 | 0.0265 |
| 600 | 0.0442 | 0.0446 | 0.0375 | 0.0259 | 0.0393 |
| 900 | 0.0662 | 0.0669 | 0.0562 | 0.0387 | 0.0586 |

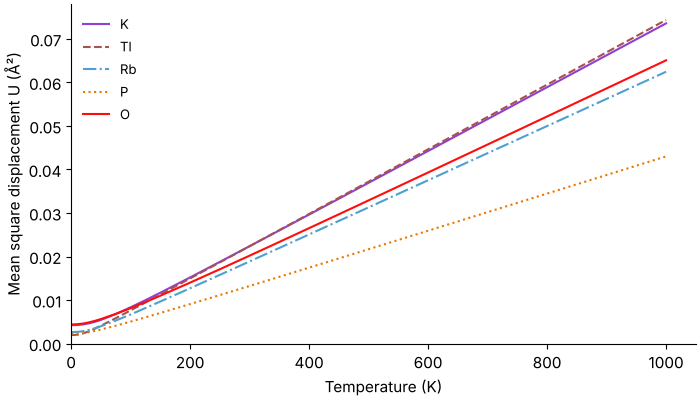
The harmonic mean square displacement along one direction in ordering F1-1250, averaged over directions and over each element's atoms. What remains at 0 K is zero-point motion.

#### The strongest X-ray line, worked through

For 1 1 −3, d = 3.1944 Å, so 2θ = 27.91° and sin θ/λ = 0.1565 per Å. Each element's sum is over its atoms in the calculated cell of 60, and holds their phases and thermal factors.

| Element | f (electrons) | Sum, real part | Imaginary part |
| --- | --- | --- | --- |
| K | 15.05 | 3.631 | −0.508 |
| Tl | 72.37 | 3.655 | 0.546 |
| Rb | 31.37 | 3.679 | 0.022 |
| P | 11.44 | 7.261 | −0.042 |
| O | 6.36 | 2.815 | 0.228 |

Adding f times each sum gives |F| = 536.6 electrons. The line's strength is |F|² times the number of equivalent reflections, 2, times the Lorentz and polarisation factor (1 + cos²2θ)/(sin²θ·cos θ) = 31.6. Neutrons have the same form without the factor 1 + cos²2θ.

#### Lines

From 2θ = 3.1° to 70°, 318 distinct reflections reach 1% of the strongest for X-rays or for neutrons. These are the 150 strongest. Reflections that overlap are listed apart.

| h k l | d (Å) | 2θ (°) | Equivalents | X-ray F (electrons) | X-ray strength (strongest = 100) | Neutron F (fm) | Neutron strength (strongest = 100) |
| --- | --- | --- | --- | --- | --- | --- | --- |
| 0 0 1 | 11.9090 | 7.42 | 2 | 54.0 | 15.3 | 2.6 | 0.4 |
| 1 0 0 | 7.6098 | 11.62 | 2 | 125.7 | 33.4 | 9.2 | 1.9 |
| 0 1 −1 | 7.5896 | 11.65 | 2 | 125.9 | 33.3 | 8.7 | 1.7 |
| 1 0 1 | 6.6862 | 13.23 | 2 | 106.6 | 18.5 | 6.1 | 0.6 |
| 1 1 0 | 6.2899 | 14.07 | 2 | 85.1 | 10.4 | 3.5 | 0.2 |
| 1 0 −1 | 6.1698 | 14.34 | 2 | 87.7 | 10.6 | 5.2 | 0.4 |
| 1 −1 0 | 6.0190 | 14.71 | 2 | 85.2 | 9.5 | 5.8 | 0.5 |
| 0 0 2 | 5.9545 | 14.87 | 2 | 113.4 | 16.5 | 71.3 | 71.7 |
| 1 1 1 | 5.8483 | 15.14 | 2 | 108.9 | 14.7 | 70.6 | 67.8 |
| 1 −1 1 | 5.4359 | 16.29 | 2 | 144.1 | 22.1 | 8.6 | 0.9 |
| 0 1 2 | 5.3378 | 16.59 | 2 | 109.0 | 12.2 | 6.4 | 0.5 |
| 1 1 −1 | 5.3137 | 16.67 | 2 | 118.9 | 14.4 | 88.2 | 87.6 |
| 0 2 0 | 5.2211 | 16.97 | 2 | 93.9 | 8.6 | 3.7 | 0.1 |
| 0 1 −2 | 5.0219 | 17.65 | 2 | 107.0 | 10.3 | 6.2 | 0.4 |
| 0 2 1 | 4.9114 | 18.05 | 2 | 82.9 | 5.9 | 8.0 | 0.6 |
| 1 0 −2 | 4.5005 | 19.71 | 2 | 104.6 | 7.9 | 5.3 | 0.2 |
| 1 2 0 | 4.4012 | 20.16 | 2 | 101.8 | 7.1 | 8.8 | 0.6 |
| 1 2 1 | 4.2855 | 20.71 | 2 | 110.0 | 7.9 | 11.0 | 0.9 |
| 1 −2 0 | 4.2153 | 21.06 | 2 | 103.3 | 6.7 | 8.6 | 0.5 |
| 0 2 2 | 4.0712 | 21.81 | 2 | 134.4 | 10.5 | 10.8 | 0.8 |
| −1 2 1 | 3.9841 | 22.30 | 2 | 134.0 | 10.0 | 39.9 | 10.2 |
| 1 −2 1 | 3.9635 | 22.41 | 2 | 128.4 | 9.1 | 34.4 | 7.5 |
| 2 0 0 | 3.8049 | 23.36 | 2 | 111.4 | 6.3 | 5.2 | 0.2 |
| 0 1 3 | 3.8011 | 23.38 | 2 | 128.5 | 8.3 | 16.3 | 1.5 |
| 1 2 2 | 3.7431 | 23.75 | 2 | 123.6 | 7.5 | 7.4 | 0.3 |
| 0 1 −3 | 3.6263 | 24.53 | 2 | 107.4 | 5.3 | 15.1 | 1.2 |
| 1 1 3 | 3.5474 | 25.08 | 2 | 361.5 | 56.9 | 4.9 | 0.1 |
| 2 −1 0 | 3.5230 | 25.26 | 2 | 163.5 | 11.5 | 68.6 | 23.6 |
| 0 3 0 | 3.4808 | 25.57 | 2 | 131.4 | 7.2 | 58.3 | 16.6 |
| −1 2 2 | 3.4539 | 25.77 | 2 | 322.8 | 42.8 | 31.6 | 4.8 |
| 2 −1 1 | 3.4328 | 25.93 | 2 | 309.0 | 38.7 | 21.5 | 2.2 |
| 1 −2 2 | 3.4272 | 25.98 | 2 | 340.1 | 46.8 | 41.0 | 8.0 |
| 0 3 1 | 3.4066 | 26.14 | 2 | 316.7 | 40.0 | 25.7 | 3.1 |
| −2 1 1 | 3.3263 | 26.78 | 2 | 240.4 | 21.9 | 9.3 | 0.4 |
| 0 3 −1 | 3.2790 | 27.17 | 2 | 219.6 | 17.7 | 15.4 | 1.0 |
| 1 1 −3 | 3.1944 | 27.91 | 2 | 536.6 | 100.0 | 125.1 | 64.9 |
| 2 2 0 | 3.1450 | 28.36 | 2 | 532.2 | 95.1 | 125.7 | 63.6 |
| 2 −1 2 | 3.1121 | 28.66 | 2 | 391.2 | 50.2 | 138.3 | 75.4 |
| 0 3 2 | 3.1022 | 28.75 | 2 | 409.8 | 54.7 | 144.8 | 82.1 |
| 2 0 −2 | 3.0849 | 28.92 | 2 | 120.1 | 4.6 | 11.0 | 0.5 |
| 1 3 −1 | 3.0326 | 29.43 | 2 | 132.6 | 5.5 | 8.0 | 0.2 |
| 0 0 4 | 2.9773 | 29.99 | 2 | 318.0 | 30.1 | 51.6 | 9.6 |
| −2 1 2 | 2.9579 | 30.19 | 2 | 299.3 | 26.3 | 63.7 | 14.5 |
| 2 2 2 | 2.9241 | 30.55 | 2 | 323.9 | 30.0 | 50.0 | 8.7 |
| 0 3 −2 | 2.9164 | 30.63 | 2 | 300.7 | 25.7 | 58.1 | 11.7 |
| −1 2 3 | 2.9019 | 30.79 | 2 | 104.4 | 3.1 | 76.6 | 20.2 |
| −2 2 1 | 2.8978 | 30.83 | 2 | 132.5 | 4.9 | 16.4 | 0.9 |
| 1 −2 3 | 2.8781 | 31.05 | 2 | 162.3 | 7.3 | 95.3 | 30.8 |
| 2 2 −2 | 2.6569 | 33.71 | 2 | 116.8 | 3.2 | 71.3 | 14.8 |
| −2 1 3 | 2.5623 | 34.99 | 2 | 174.7 | 6.5 | 73.1 | 14.5 |
| 3 0 0 | 2.5366 | 35.36 | 2 | 184.5 | 7.1 | 80.7 | 17.4 |
| 0 3 −3 | 2.5299 | 35.45 | 2 | 186.0 | 7.2 | 80.8 | 17.3 |
| 1 4 0 | 2.5051 | 35.82 | 2 | 206.3 | 8.6 | 89.2 | 20.7 |
| 1 4 1 | 2.5008 | 35.88 | 2 | 154.2 | 4.8 | 5.5 | 0.1 |
| −1 2 4 | 2.4413 | 36.79 | 2 | 421.7 | 34.0 | 201.0 | 100.0 |
| 3 0 −1 | 2.4375 | 36.85 | 2 | 161.3 | 5.0 | 12.9 | 0.4 |
| 1 −2 4 | 2.4225 | 37.08 | 2 | 378.7 | 26.9 | 185.7 | 84.1 |
| 3 0 2 | 2.4118 | 37.25 | 2 | 416.8 | 32.3 | 201.8 | 98.6 |
| 1 4 −1 | 2.4049 | 37.36 | 2 | 187.4 | 6.5 | 21.8 | 1.1 |
| 1 4 2 | 2.3936 | 37.55 | 2 | 390.2 | 27.8 | 196.7 | 92.3 |
| 1 1 5 | 2.3180 | 38.82 | 2 | 246.5 | 10.3 | 32.6 | 2.4 |
| 2 2 4 | 2.2990 | 39.15 | 2 | 227.0 | 8.6 | 26.8 | 1.6 |
| 3 0 −2 | 2.2627 | 39.81 | 2 | 316.0 | 16.0 | 43.6 | 4.1 |
| 1 4 −2 | 2.2329 | 40.36 | 2 | 302.4 | 14.2 | 39.3 | 3.2 |
| 1 1 −5 | 2.1467 | 42.06 | 2 | 95.6 | 1.3 | 78.4 | 12.0 |
| 2 −4 0 | 2.1077 | 42.87 | 2 | 136.4 | 2.5 | 79.0 | 11.7 |
| 3 3 1 | 2.1069 | 42.89 | 2 | 95.1 | 1.2 | 82.3 | 12.7 |
| −1 2 5 | 2.0810 | 43.45 | 2 | 294.3 | 11.4 | 81.5 | 12.2 |
| −2 4 1 | 2.0783 | 43.51 | 2 | 214.5 | 6.1 | 62.0 | 7.0 |
| 2 −4 1 | 2.0725 | 43.64 | 2 | 234.5 | 7.2 | 71.6 | 9.4 |
| 1 −2 5 | 2.0664 | 43.77 | 2 | 318.7 | 13.2 | 107.0 | 20.8 |
| 2 2 −4 | 2.0471 | 44.21 | 2 | 293.1 | 10.9 | 63.5 | 7.2 |
| 0 3 5 | 2.0339 | 44.51 | 2 | 253.7 | 8.0 | 20.3 | 0.7 |
| 2 −1 5 | 2.0285 | 44.64 | 2 | 260.4 | 8.4 | 18.1 | 0.6 |
| 3 3 −1 | 2.0253 | 44.71 | 2 | 288.2 | 10.3 | 55.7 | 5.4 |
| 3 0 4 | 2.0210 | 44.81 | 2 | 261.7 | 8.4 | 25.2 | 1.1 |
| 1 4 4 | 2.0156 | 44.94 | 2 | 264.4 | 8.6 | 21.9 | 0.8 |
| 3 −3 0 | 2.0063 | 45.15 | 2 | 406.1 | 20.0 | 130.5 | 29.3 |
| 1 −5 0 | 1.9906 | 45.53 | 2 | 407.8 | 19.8 | 132.3 | 29.6 |
| 0 0 6 | 1.9848 | 45.67 | 2 | 289.9 | 9.9 | 44.7 | 3.4 |
| 3 3 3 | 1.9494 | 46.55 | 2 | 276.6 | 8.6 | 39.2 | 2.5 |
| −2 1 5 | 1.9222 | 47.25 | 2 | 205.0 | 4.6 | 62.7 | 6.2 |
| 0 3 −5 | 1.9038 | 47.73 | 2 | 220.7 | 5.2 | 46.3 | 3.3 |
| 4 1 1 | 1.8935 | 48.01 | 2 | 210.6 | 4.7 | 56.5 | 4.9 |
| −3 3 2 | 1.8848 | 48.25 | 2 | 167.6 | 2.9 | 91.7 | 12.9 |
| 2 5 1 | 1.8759 | 48.49 | 2 | 199.9 | 4.1 | 55.5 | 4.7 |
| −2 4 3 | 1.8679 | 48.71 | 2 | 284.6 | 8.3 | 7.6 | 0.1 |
| 1 −5 2 | 1.8632 | 48.84 | 2 | 154.4 | 2.4 | 89.2 | 12.0 |
| 2 −4 3 | 1.8552 | 49.06 | 2 | 280.7 | 7.9 | 6.0 | 0.1 |
| 4 1 2 | 1.8533 | 49.12 | 2 | 215.5 | 4.6 | 89.7 | 12.0 |
| 3 0 −4 | 1.8517 | 49.16 | 2 | 224.7 | 5.0 | 91.1 | 12.3 |
| 2 5 2 | 1.8389 | 49.53 | 2 | 243.2 | 5.8 | 99.6 | 14.6 |
| 4 1 −1 | 1.8356 | 49.63 | 2 | 216.9 | 4.6 | 89.2 | 11.6 |
| 1 4 −4 | 1.8313 | 49.75 | 2 | 188.4 | 3.5 | 85.1 | 10.5 |
| 2 5 −1 | 1.8156 | 50.21 | 2 | 188.3 | 3.4 | 77.0 | 8.5 |
| −1 2 6 | 1.8014 | 50.63 | 2 | 147.6 | 2.0 | 79.5 | 9.0 |
| 1 −2 6 | 1.7901 | 50.98 | 2 | 143.8 | 1.9 | 73.3 | 7.5 |
| 4 1 3 | 1.7749 | 51.44 | 2 | 152.8 | 2.1 | 79.0 | 8.6 |
| 2 2 6 | 1.7737 | 51.48 | 2 | 396.6 | 14.1 | 199.0 | 54.6 |
| 3 3 −3 | 1.7712 | 51.56 | 2 | 284.7 | 7.3 | 18.1 | 0.5 |
| 2 5 3 | 1.7639 | 51.79 | 2 | 166.2 | 2.5 | 83.9 | 9.6 |
| 0 6 1 | 1.7398 | 52.56 | 2 | 70.2 | 0.4 | 58.9 | 4.6 |
| 2 5 −2 | 1.7300 | 52.88 | 2 | 205.9 | 3.6 | 64.4 | 5.5 |
| 1 1 7 | 1.6924 | 54.15 | 2 | 254.8 | 5.2 | 18.8 | 0.4 |
| 0 3 −6 | 1.6740 | 54.80 | 2 | 80.0 | 0.5 | 82.6 | 8.5 |
| 3 3 5 | 1.6727 | 54.84 | 2 | 277.9 | 6.0 | 35.0 | 1.5 |
| 3 0 −5 | 1.6645 | 55.13 | 2 | 242.8 | 4.5 | 49.6 | 3.0 |
| −4 2 2 | 1.6631 | 55.18 | 2 | 166.9 | 2.1 | 105.9 | 13.8 |
| 1 4 −5 | 1.6481 | 55.73 | 2 | 265.3 | 5.3 | 56.7 | 3.9 |
| 4 −2 3 | 1.6458 | 55.81 | 2 | 249.9 | 4.7 | 9.4 | 0.1 |
| −3 3 4 | 1.6418 | 55.96 | 2 | 269.7 | 5.4 | 105.0 | 13.3 |
| 4 1 −3 | 1.6416 | 55.97 | 2 | 230.2 | 3.9 | 131.1 | 20.7 |
| 0 6 −2 | 1.6395 | 56.05 | 2 | 122.0 | 1.1 | 99.5 | 11.9 |
| 0 6 3 | 1.6371 | 56.14 | 2 | 257.3 | 4.9 | 8.7 | 0.1 |
| 2 5 −3 | 1.6244 | 56.61 | 2 | 236.3 | 4.0 | 137.3 | 22.3 |
| 1 −5 4 | 1.6219 | 56.71 | 2 | 278.8 | 5.6 | 103.1 | 12.5 |
| 2 2 −6 | 1.5972 | 57.67 | 2 | 268.1 | 5.0 | 69.5 | 5.5 |
| 1 1 −7 | 1.5964 | 57.70 | 2 | 367.8 | 9.4 | 125.9 | 18.2 |
| −4 2 3 | 1.5766 | 58.50 | 2 | 264.7 | 4.7 | 46.0 | 2.4 |
| 4 4 2 | 1.5657 | 58.94 | 2 | 378.7 | 9.5 | 139.4 | 21.6 |
| −1 5 5 | 1.5619 | 59.10 | 2 | 56.4 | 0.2 | 91.4 | 9.2 |
| 3 −3 5 | 1.5570 | 59.31 | 2 | 112.2 | 0.8 | 111.1 | 13.6 |
| 4 −2 4 | 1.5560 | 59.34 | 2 | 50.5 | 0.2 | 78.5 | 6.8 |
| 0 6 −3 | 1.5540 | 59.43 | 2 | 285.1 | 5.3 | 68.9 | 5.2 |
| 0 6 4 | 1.5511 | 59.55 | 2 | 113.8 | 0.8 | 97.2 | 10.3 |
| −2 1 7 | 1.4984 | 61.87 | 2 | 190.7 | 2.2 | 82.8 | 7.1 |
| 0 0 8 | 1.4886 | 62.32 | 2 | 201.2 | 2.4 | 159.6 | 26.0 |
| −4 2 4 | 1.4789 | 62.78 | 2 | 174.6 | 1.8 | 82.1 | 6.8 |
| 5 −1 2 | 1.4782 | 62.81 | 2 | 261.6 | 3.9 | 110.4 | 12.3 |
| 5 2 2 | 1.4730 | 63.06 | 2 | 174.0 | 1.7 | 76.5 | 5.9 |
| −5 1 1 | 1.4707 | 63.17 | 2 | 171.2 | 1.7 | 79.5 | 6.3 |
| 1 7 2 | 1.4635 | 63.51 | 2 | 269.9 | 4.1 | 105.7 | 11.1 |
| 4 4 4 | 1.4621 | 63.59 | 2 | 186.3 | 1.9 | 160.4 | 25.5 |
| 0 6 −4 | 1.4582 | 63.78 | 2 | 163.2 | 1.5 | 81.8 | 6.6 |
| 4 −2 5 | 1.4572 | 63.82 | 2 | 202.5 | 2.3 | 85.1 | 7.1 |
| 0 6 5 | 1.4552 | 63.92 | 2 | 197.9 | 2.2 | 72.2 | 5.1 |
| −2 4 6 | 1.4509 | 64.13 | 2 | 205.0 | 2.3 | 94.3 | 8.7 |
| 1 7 −1 | 1.4502 | 64.17 | 2 | 166.8 | 1.5 | 86.5 | 7.3 |
| 2 −4 6 | 1.4391 | 64.73 | 2 | 195.9 | 2.1 | 107.3 | 11.1 |
| −1 5 6 | 1.4378 | 64.79 | 2 | 314.1 | 5.3 | 122.3 | 14.4 |
| 5 −1 3 | 1.4369 | 64.83 | 2 | 192.4 | 2.0 | 78.6 | 6.0 |
| 3 −3 6 | 1.4320 | 65.08 | 2 | 287.6 | 4.4 | 99.1 | 9.4 |
| 1 7 3 | 1.4254 | 65.42 | 2 | 174.4 | 1.6 | 74.1 | 5.2 |
| −3 3 6 | 1.3910 | 67.25 | 2 | 256.8 | 3.3 | 72.5 | 4.8 |
| 5 −1 4 | 1.3801 | 67.86 | 2 | 138.1 | 0.9 | 97.2 | 8.5 |
| 1 7 4 | 1.3715 | 68.34 | 2 | 124.4 | 0.7 | 88.1 | 7.0 |
| −5 1 3 | 1.3659 | 68.66 | 2 | 26.9 | 0.0 | 111.8 | 11.1 |
| 4 −2 6 | 1.3571 | 69.17 | 2 | 229.5 | 2.5 | 164.3 | 23.8 |
| 0 6 6 | 1.3571 | 69.17 | 2 | 234.3 | 2.6 | 170.9 | 25.8 |
| 1 7 −3 | 1.3463 | 69.80 | 2 | 83.9 | 0.3 | 119.3 | 12.4 |

### Ordering F1-287

DFT's static cell, in P1, has a = 7.542, b = 10.428 and c = 11.920 Å, with α = 85.7°, β = 84.2° and γ = 87.0°. The thermal strain comes from the learned potential's phonons in twelve strained cells. To first order it is the elastic compliance times Σ E·γ/V, where E is a mode's energy with its zero-point part, γ its Grüneisen tensor and V the volume. At 300 K that gives 0.98%, 0.76% and 0.65% along a, b and c. The cell then has a = 7.616, b = 10.508 and c = 11.997 Å, with α = 85.8°, β = 84.5° and γ = 87.0°, which is 2.5% larger in volume. The fractional coordinates are left as DFT's.

#### Thermal motion

An atom of mass m has U = Σ E·e·e*/(m·ω²), averaged over the mesh's wave vectors and summed over the branches, where E is a mode's energy with its zero-point part and e the atom's part of its eigenvector. These come from the learned potential's harmonic phonons, on a mesh of 8×6×6. A finite mesh misses a little of the longest waves' motion. At 300 K the distinct sites have the following, in Å², with B = 8π²U for the mean.

| Element and Wyckoff letter | x | y | z | Least U | Middle | Greatest | Mean U | B |
| --- | --- | --- | --- | --- | --- | --- | --- | --- |
| Tl a | 0.9305 | 0.2909 | 0.0957 | 0.0197 | 0.0213 | 0.0251 | 0.0220 | 1.74 |
| K a | 0.5364 | 0.1933 | 0.5897 | 0.0189 | 0.0220 | 0.0250 | 0.0220 | 1.74 |
| Rb a | 0.7387 | 0.0436 | 0.9081 | 0.0158 | 0.0166 | 0.0213 | 0.0179 | 1.41 |
| K a | 0.1352 | 0.1393 | 0.4106 | 0.0174 | 0.0209 | 0.0241 | 0.0208 | 1.64 |
| P a | 0.2827 | 0.8991 | 0.6726 | 0.0095 | 0.0104 | 0.0169 | 0.0122 | 0.97 |
| P a | 0.4540 | 0.2134 | 0.1845 | 0.0096 | 0.0107 | 0.0176 | 0.0126 | 1.00 |
| P a | 0.3870 | 0.4322 | 0.3222 | 0.0097 | 0.0114 | 0.0164 | 0.0125 | 0.99 |
| P a | 0.2222 | 0.1079 | 0.8185 | 0.0096 | 0.0105 | 0.0166 | 0.0122 | 0.97 |
| O a | 0.4804 | 0.8663 | 0.7112 | 0.0097 | 0.0156 | 0.0168 | 0.0140 | 1.11 |
| O a | 0.4836 | 0.3581 | 0.2170 | 0.0101 | 0.0150 | 0.0183 | 0.0145 | 1.14 |
| O a | 0.1867 | 0.4619 | 0.2868 | 0.0106 | 0.0160 | 0.0182 | 0.0149 | 1.18 |
| O a | 0.1827 | 0.9677 | 0.7803 | 0.0102 | 0.0149 | 0.0157 | 0.0136 | 1.07 |
| O a | 0.8693 | 0.1005 | 0.6701 | 0.0106 | 0.0213 | 0.0324 | 0.0214 | 1.69 |
| O a | 0.2605 | 0.1910 | 0.1873 | 0.0119 | 0.0220 | 0.0332 | 0.0223 | 1.76 |
| O a | 0.8138 | 0.2257 | 0.3226 | 0.0108 | 0.0229 | 0.0332 | 0.0223 | 1.76 |
| O a | 0.4171 | 0.1258 | 0.8123 | 0.0106 | 0.0198 | 0.0305 | 0.0203 | 1.60 |
| O a | 0.3057 | 0.9924 | 0.5723 | 0.0111 | 0.0192 | 0.0309 | 0.0204 | 1.61 |
| O a | 0.5748 | 0.1948 | 0.0802 | 0.0104 | 0.0198 | 0.0410 | 0.0237 | 1.88 |
| O a | 0.3715 | 0.3435 | 0.4259 | 0.0117 | 0.0201 | 0.0331 | 0.0216 | 1.71 |
| O a | 0.1078 | 0.1249 | 0.9258 | 0.0110 | 0.0242 | 0.0327 | 0.0226 | 1.79 |
| Tl a | 0.5980 | 0.6255 | 0.0894 | 0.0189 | 0.0226 | 0.0238 | 0.0218 | 1.72 |
| Tl a | 0.1991 | 0.5213 | 0.5893 | 0.0191 | 0.0216 | 0.0221 | 0.0209 | 1.65 |
| Rb a | 0.3922 | 0.3720 | 0.9151 | 0.0161 | 0.0175 | 0.0226 | 0.0187 | 1.48 |
| Tl a | 0.8004 | 0.4772 | 0.4134 | 0.0186 | 0.0214 | 0.0230 | 0.0210 | 1.66 |
| P a | 0.9570 | 0.2242 | 0.6739 | 0.0101 | 0.0109 | 0.0172 | 0.0127 | 1.01 |
| P a | 0.1233 | 0.5576 | 0.1838 | 0.0098 | 0.0116 | 0.0187 | 0.0134 | 1.06 |
| P a | 0.0424 | 0.7755 | 0.3234 | 0.0098 | 0.0110 | 0.0170 | 0.0126 | 0.99 |
| P a | 0.8767 | 0.4365 | 0.8186 | 0.0096 | 0.0111 | 0.0174 | 0.0127 | 1.00 |
| O a | 0.1530 | 0.2023 | 0.7164 | 0.0102 | 0.0152 | 0.0181 | 0.0145 | 1.15 |
| O a | 0.1531 | 0.6988 | 0.2234 | 0.0102 | 0.0166 | 0.0187 | 0.0152 | 1.20 |
| O a | 0.8456 | 0.7956 | 0.2806 | 0.0102 | 0.0143 | 0.0160 | 0.0135 | 1.07 |
| O a | 0.8470 | 0.2960 | 0.7770 | 0.0103 | 0.0151 | 0.0183 | 0.0146 | 1.15 |
| O a | 0.5235 | 0.4363 | 0.6773 | 0.0108 | 0.0208 | 0.0293 | 0.0203 | 1.60 |
| O a | 0.9291 | 0.5377 | 0.1831 | 0.0116 | 0.0217 | 0.0398 | 0.0244 | 1.92 |
| O a | 0.4785 | 0.5559 | 0.3195 | 0.0111 | 0.0217 | 0.0337 | 0.0222 | 1.75 |
| O a | 0.0705 | 0.4575 | 0.8180 | 0.0108 | 0.0190 | 0.0353 | 0.0217 | 1.71 |
| O a | 0.9788 | 0.3133 | 0.5705 | 0.0117 | 0.0248 | 0.0337 | 0.0234 | 1.85 |
| O a | 0.2461 | 0.5428 | 0.0796 | 0.0115 | 0.0218 | 0.0381 | 0.0238 | 1.88 |
| O a | 0.0207 | 0.6908 | 0.4294 | 0.0113 | 0.0239 | 0.0362 | 0.0238 | 1.88 |
| O a | 0.7546 | 0.4499 | 0.9234 | 0.0122 | 0.0223 | 0.0346 | 0.0230 | 1.82 |
| K a | 0.2648 | 0.9538 | 0.0914 | 0.0185 | 0.0217 | 0.0242 | 0.0215 | 1.70 |
| K a | 0.8589 | 0.8563 | 0.5930 | 0.0167 | 0.0201 | 0.0215 | 0.0194 | 1.54 |
| Rb a | 0.0624 | 0.7086 | 0.9063 | 0.0163 | 0.0172 | 0.0227 | 0.0187 | 1.48 |
| Rb a | 0.4647 | 0.8057 | 0.4088 | 0.0164 | 0.0178 | 0.0222 | 0.0188 | 1.48 |
| P a | 0.6118 | 0.5604 | 0.6793 | 0.0096 | 0.0109 | 0.0155 | 0.0120 | 0.95 |
| P a | 0.7892 | 0.8911 | 0.1756 | 0.0095 | 0.0103 | 0.0158 | 0.0119 | 0.94 |
| P a | 0.7236 | 0.1015 | 0.3250 | 0.0098 | 0.0104 | 0.0175 | 0.0126 | 0.99 |
| P a | 0.5418 | 0.7765 | 0.8183 | 0.0092 | 0.0105 | 0.0150 | 0.0116 | 0.91 |
| O a | 0.8106 | 0.5331 | 0.7172 | 0.0101 | 0.0156 | 0.0185 | 0.0147 | 1.16 |
| O a | 0.8203 | 0.0306 | 0.2179 | 0.0098 | 0.0161 | 0.0165 | 0.0141 | 1.11 |
| O a | 0.5218 | 0.1259 | 0.2912 | 0.0103 | 0.0147 | 0.0172 | 0.0141 | 1.11 |
| O a | 0.5079 | 0.6326 | 0.7844 | 0.0105 | 0.0141 | 0.0160 | 0.0135 | 1.07 |
| O a | 0.1874 | 0.7787 | 0.6671 | 0.0106 | 0.0214 | 0.0337 | 0.0219 | 1.73 |
| O a | 0.5954 | 0.8744 | 0.1699 | 0.0107 | 0.0207 | 0.0305 | 0.0206 | 1.63 |
| O a | 0.1302 | 0.9001 | 0.3209 | 0.0112 | 0.0188 | 0.0346 | 0.0215 | 1.70 |
| O a | 0.7363 | 0.7939 | 0.8171 | 0.0103 | 0.0193 | 0.0274 | 0.0190 | 1.50 |
| O a | 0.6307 | 0.6515 | 0.5772 | 0.0112 | 0.0200 | 0.0302 | 0.0205 | 1.62 |
| O a | 0.9186 | 0.8750 | 0.0748 | 0.0108 | 0.0204 | 0.0294 | 0.0202 | 1.60 |
| O a | 0.7125 | 0.0137 | 0.4291 | 0.0106 | 0.0220 | 0.0331 | 0.0219 | 1.73 |
| O a | 0.4195 | 0.7990 | 0.9215 | 0.0109 | 0.0197 | 0.0286 | 0.0197 | 1.56 |

| T (K) | Mean U of Tl | Mean U of K | Mean U of Rb | Mean U of P | Mean U of O |
| --- | --- | --- | --- | --- | --- |
| 0 | 0.0019 | 0.0041 | 0.0027 | 0.0022 | 0.0044 |
| 100 | 0.0073 | 0.0078 | 0.0066 | 0.0048 | 0.0078 |
| 200 | 0.0143 | 0.0142 | 0.0125 | 0.0085 | 0.0134 |
| 300 | 0.0214 | 0.0209 | 0.0185 | 0.0124 | 0.0193 |
| 400 | 0.0285 | 0.0277 | 0.0246 | 0.0164 | 0.0253 |
| 600 | 0.0428 | 0.0413 | 0.0368 | 0.0243 | 0.0374 |
| 900 | 0.0641 | 0.0618 | 0.0552 | 0.0363 | 0.0558 |

#### The strongest X-ray line, worked through

For 0 1 0, d = 10.4683 Å, so 2θ = 8.44° and sin θ/λ = 0.0478 per Å. Each element's sum is over its atoms in the calculated cell of 60, and holds their phases and thermal factors.

| Element | f (electrons) | Sum, real part | Imaginary part |
| --- | --- | --- | --- |
| Tl | 79.91 | −2.929 | 0.267 |
| K | 18.27 | 2.557 | 0.631 |
| Rb | 36.05 | 0.353 | −0.912 |
| P | 14.50 | 0.182 | 0.062 |
| O | 7.82 | 0.503 | 0.160 |

Adding f times each sum gives |F| = 168.0 electrons. The line's strength is |F|² times the number of equivalent reflections, 2, times the Lorentz and polarisation factor (1 + cos²2θ)/(sin²θ·cos θ) = 366.4. Neutrons have the same form without the factor 1 + cos²2θ.

#### Lines

From 2θ = 3.1° to 70°, 323 distinct reflections reach 1% of the strongest for X-rays or for neutrons. These are the 150 strongest. Reflections that overlap are listed apart.

| h k l | d (Å) | 2θ (°) | Equivalents | X-ray F (electrons) | X-ray strength (strongest = 100) | Neutron F (fm) | Neutron strength (strongest = 100) |
| --- | --- | --- | --- | --- | --- | --- | --- |
| 0 0 1 | 11.9143 | 7.41 | 2 | 52.5 | 12.7 | 2.7 | 0.4 |
| 0 1 0 | 10.4683 | 8.44 | 2 | 168.0 | 100.0 | 10.0 | 4.3 |
| 0 1 −1 | 7.6081 | 11.62 | 2 | 78.1 | 11.3 | 5.1 | 0.6 |
| 1 0 0 | 7.5734 | 11.68 | 2 | 62.7 | 7.2 | 3.8 | 0.3 |
| 1 0 1 | 6.6750 | 13.25 | 2 | 94.6 | 12.8 | 8.6 | 1.3 |
| 1 1 0 | 6.2731 | 14.11 | 2 | 85.1 | 9.1 | 3.5 | 0.2 |
| 1 0 −1 | 6.1412 | 14.41 | 2 | 117.2 | 16.5 | 10.2 | 1.5 |
| 1 −1 0 | 6.0075 | 14.73 | 2 | 79.1 | 7.2 | 6.7 | 0.6 |
| 0 0 2 | 5.9571 | 14.86 | 2 | 60.8 | 4.2 | 70.7 | 69.7 |
| 1 1 1 | 5.8406 | 15.16 | 2 | 52.0 | 2.9 | 70.8 | 67.3 |
| 0 1 2 | 5.3383 | 16.59 | 2 | 107.4 | 10.4 | 8.9 | 0.9 |
| 1 1 −1 | 5.3001 | 16.71 | 2 | 87.9 | 6.9 | 87.6 | 84.9 |
| −1 1 1 | 5.2939 | 16.73 | 2 | 96.0 | 8.1 | 6.2 | 0.4 |
| 0 1 −2 | 5.0305 | 17.62 | 2 | 80.4 | 5.1 | 4.2 | 0.2 |
| 0 2 1 | 4.9187 | 18.02 | 2 | 121.6 | 11.2 | 8.8 | 0.7 |
| 0 2 −1 | 4.6748 | 18.97 | 2 | 151.2 | 15.6 | 10.5 | 0.9 |
| 1 −1 2 | 4.3022 | 20.63 | 2 | 120.3 | 8.3 | 9.2 | 0.6 |
| −1 1 2 | 4.1614 | 21.33 | 2 | 154.9 | 12.9 | 15.0 | 1.6 |
| 1 2 −1 | 3.9863 | 22.28 | 2 | 126.4 | 7.8 | 14.0 | 1.2 |
| −1 2 1 | 3.9809 | 22.31 | 2 | 124.6 | 7.6 | 40.0 | 10.1 |
| 1 −2 1 | 3.9698 | 22.38 | 2 | 138.0 | 9.2 | 35.0 | 7.7 |
| 2 0 1 | 3.7085 | 23.98 | 2 | 155.0 | 10.1 | 13.3 | 1.0 |
| 1 0 3 | 3.6581 | 24.31 | 2 | 155.1 | 9.8 | 16.7 | 1.5 |
| 2 1 0 | 3.6139 | 24.61 | 2 | 156.2 | 9.7 | 14.2 | 1.1 |
| 1 1 3 | 3.5491 | 25.07 | 2 | 362.1 | 50.2 | 4.7 | 0.1 |
| 2 −1 0 | 3.5102 | 25.35 | 2 | 163.9 | 10.0 | 68.6 | 23.1 |
| 0 3 0 | 3.4894 | 25.51 | 2 | 117.4 | 5.1 | 57.7 | 16.2 |
| −1 2 2 | 3.4492 | 25.81 | 2 | 317.4 | 36.3 | 31.3 | 4.6 |
| 1 −2 2 | 3.4347 | 25.92 | 2 | 335.1 | 40.1 | 40.3 | 7.7 |
| 2 −1 1 | 3.4251 | 25.99 | 2 | 300.1 | 31.9 | 20.4 | 1.9 |
| 0 3 1 | 3.4129 | 26.09 | 2 | 324.1 | 37.0 | 27.7 | 3.6 |
| 1 0 −3 | 3.3914 | 26.26 | 2 | 174.7 | 10.6 | 19.6 | 1.8 |
| −2 1 1 | 3.3119 | 26.90 | 2 | 230.4 | 17.5 | 8.3 | 0.3 |
| 0 3 −1 | 3.2881 | 27.10 | 2 | 210.7 | 14.4 | 13.7 | 0.8 |
| 1 1 −3 | 3.1905 | 27.94 | 2 | 536.0 | 87.4 | 125.3 | 64.2 |
| 2 2 0 | 3.1366 | 28.43 | 2 | 529.6 | 82.2 | 125.4 | 62.2 |
| 1 2 3 | 3.1266 | 28.53 | 2 | 173.5 | 8.8 | 18.6 | 1.4 |
| 2 −1 2 | 3.1097 | 28.68 | 2 | 394.5 | 44.8 | 139.0 | 75.1 |
| 0 3 2 | 3.1058 | 28.72 | 2 | 407.4 | 47.6 | 144.8 | 81.4 |
| −1 3 1 | 3.0321 | 29.43 | 2 | 131.9 | 4.7 | 13.5 | 0.7 |
| 0 0 4 | 2.9786 | 29.98 | 2 | 306.5 | 24.6 | 51.2 | 9.4 |
| 1 3 2 | 2.9671 | 30.09 | 2 | 134.6 | 4.7 | 14.0 | 0.7 |
| −2 1 2 | 2.9454 | 30.32 | 2 | 307.1 | 24.1 | 64.2 | 14.4 |
| 0 3 −2 | 2.9242 | 30.55 | 2 | 298.7 | 22.5 | 58.6 | 11.9 |
| 2 2 2 | 2.9203 | 30.59 | 2 | 321.9 | 26.0 | 49.1 | 8.3 |
| −1 2 3 | 2.8976 | 30.83 | 2 | 98.2 | 2.4 | 76.0 | 19.6 |
| 1 −2 3 | 2.8847 | 30.97 | 2 | 154.8 | 5.8 | 95.3 | 30.5 |
| 1 3 −2 | 2.7216 | 32.88 | 2 | 141.8 | 4.3 | 14.1 | 0.6 |
| 1 −1 4 | 2.7046 | 33.10 | 2 | 154.2 | 5.0 | 20.0 | 1.2 |
| 2 2 −2 | 2.6501 | 33.80 | 2 | 62.5 | 0.8 | 71.2 | 14.5 |
| −2 1 3 | 2.5527 | 35.13 | 2 | 149.6 | 4.2 | 73.1 | 14.2 |
| 0 3 −3 | 2.5360 | 35.37 | 2 | 171.0 | 5.4 | 80.7 | 17.1 |
| 3 0 0 | 2.5245 | 35.53 | 2 | 166.0 | 5.0 | 81.0 | 17.1 |
| 3 0 1 | 2.5170 | 35.64 | 2 | 157.7 | 4.5 | 5.7 | 0.1 |
| 1 4 0 | 2.5091 | 35.76 | 2 | 196.2 | 6.9 | 87.6 | 19.8 |
| −1 2 4 | 2.4380 | 36.84 | 2 | 424.1 | 30.1 | 202.4 | 100.0 |
| 1 −2 4 | 2.4278 | 37.00 | 2 | 374.7 | 23.3 | 185.4 | 83.2 |
| 1 4 −1 | 2.4088 | 37.30 | 2 | 184.1 | 5.5 | 21.8 | 1.1 |
| 3 0 2 | 2.4051 | 37.36 | 2 | 403.0 | 26.4 | 201.9 | 97.0 |
| 1 4 2 | 2.3966 | 37.50 | 2 | 386.2 | 24.0 | 197.6 | 92.3 |
| 2 −1 4 | 2.3439 | 38.37 | 2 | 179.0 | 4.9 | 38.2 | 3.3 |
| 1 1 5 | 2.3198 | 38.79 | 2 | 238.1 | 8.5 | 31.2 | 2.2 |
| 2 2 4 | 2.2988 | 39.16 | 2 | 200.4 | 5.9 | 26.1 | 1.5 |
| 3 0 −2 | 2.2513 | 40.02 | 2 | 308.7 | 13.3 | 41.4 | 3.6 |
| 1 4 −2 | 2.2364 | 40.30 | 2 | 308.0 | 13.0 | 40.9 | 3.5 |
| 1 1 −5 | 2.1455 | 42.08 | 2 | 48.3 | 0.3 | 78.4 | 11.8 |
| 2 −4 0 | 2.1085 | 42.86 | 2 | 132.5 | 2.1 | 79.3 | 11.7 |
| 3 3 1 | 2.1020 | 42.99 | 2 | 58.3 | 0.4 | 83.7 | 13.0 |
| −1 2 5 | 2.0785 | 43.50 | 2 | 292.2 | 9.9 | 81.9 | 12.1 |
| −2 4 1 | 2.0778 | 43.52 | 2 | 218.8 | 5.5 | 65.7 | 7.8 |
| 2 −4 1 | 2.0747 | 43.59 | 2 | 217.6 | 5.5 | 67.6 | 8.3 |
| 1 −2 5 | 2.0706 | 43.68 | 2 | 323.1 | 12.0 | 104.9 | 19.8 |
| 2 2 −4 | 2.0434 | 44.29 | 2 | 290.1 | 9.3 | 62.8 | 6.9 |
| 0 3 5 | 2.0343 | 44.50 | 2 | 255.1 | 7.2 | 21.5 | 0.8 |
| 2 −1 5 | 2.0309 | 44.58 | 2 | 249.2 | 6.8 | 18.1 | 0.6 |
| 3 3 −1 | 2.0196 | 44.84 | 2 | 289.8 | 9.1 | 57.1 | 5.6 |
| 3 0 4 | 2.0195 | 44.85 | 2 | 253.1 | 6.9 | 23.6 | 1.0 |
| 1 4 4 | 2.0174 | 44.89 | 2 | 276.1 | 8.2 | 23.6 | 1.0 |
| 3 −3 0 | 2.0025 | 45.25 | 2 | 411.6 | 17.9 | 132.6 | 29.7 |
| 1 −5 0 | 1.9948 | 45.43 | 2 | 409.9 | 17.6 | 131.7 | 29.1 |
| 0 0 6 | 1.9857 | 45.65 | 2 | 292.8 | 8.9 | 46.6 | 3.6 |
| 3 3 3 | 1.9469 | 46.61 | 2 | 273.8 | 7.4 | 39.5 | 2.5 |
| −2 1 5 | 1.9171 | 47.38 | 2 | 205.2 | 4.0 | 60.7 | 5.8 |
| 0 3 −5 | 1.9075 | 47.64 | 2 | 217.1 | 4.4 | 49.3 | 3.8 |
| 4 1 1 | 1.8855 | 48.23 | 2 | 200.0 | 3.7 | 56.2 | 4.8 |
| −3 3 2 | 1.8794 | 48.39 | 2 | 146.3 | 1.9 | 90.8 | 12.4 |
| 2 5 1 | 1.8770 | 48.46 | 2 | 213.7 | 4.1 | 53.4 | 4.3 |
| 1 −5 2 | 1.8683 | 48.70 | 2 | 148.4 | 2.0 | 92.2 | 12.7 |
| −2 4 3 | 1.8658 | 48.77 | 2 | 284.7 | 7.2 | 5.8 | 0.1 |
| 2 −4 3 | 1.8589 | 48.96 | 2 | 289.7 | 7.4 | 7.1 | 0.1 |
| 4 1 2 | 1.8469 | 49.30 | 2 | 215.4 | 4.0 | 90.6 | 12.0 |
| 3 0 −4 | 1.8441 | 49.38 | 2 | 211.5 | 3.9 | 89.6 | 11.7 |
| 2 5 2 | 1.8400 | 49.50 | 2 | 236.6 | 4.8 | 101.2 | 14.9 |
| 1 4 −4 | 1.8337 | 49.68 | 2 | 182.5 | 2.9 | 86.6 | 10.8 |
| 4 1 −1 | 1.8264 | 49.89 | 2 | 198.9 | 3.4 | 87.7 | 11.0 |
| 2 5 −1 | 1.8166 | 50.18 | 2 | 178.1 | 2.7 | 78.6 | 8.8 |
| −1 2 6 | 1.7996 | 50.69 | 2 | 121.7 | 1.2 | 79.8 | 8.9 |
| 1 −2 6 | 1.7934 | 50.87 | 2 | 124.6 | 1.3 | 73.0 | 7.4 |
| 2 2 6 | 1.7746 | 51.45 | 2 | 397.9 | 12.5 | 200.0 | 54.5 |
| 4 1 3 | 1.7701 | 51.59 | 2 | 142.0 | 1.6 | 81.1 | 8.9 |
| 3 3 −3 | 1.7667 | 51.70 | 2 | 279.8 | 6.1 | 18.0 | 0.4 |
| 2 5 3 | 1.7651 | 51.75 | 2 | 167.6 | 2.2 | 85.9 | 9.9 |
| 4 −2 1 | 1.7521 | 52.16 | 2 | 41.6 | 0.1 | 58.8 | 4.6 |
| 0 6 1 | 1.7436 | 52.43 | 2 | 33.9 | 0.1 | 59.3 | 4.6 |
| 2 5 −2 | 1.7309 | 52.85 | 2 | 196.7 | 2.9 | 61.2 | 4.9 |
| −2 1 6 | 1.6842 | 54.44 | 2 | 18.9 | 0.0 | 61.8 | 4.8 |
| 0 3 −6 | 1.6768 | 54.69 | 2 | 52.3 | 0.2 | 81.4 | 8.2 |
| 3 3 5 | 1.6720 | 54.86 | 2 | 284.7 | 5.5 | 37.5 | 1.7 |
| −4 2 2 | 1.6559 | 55.44 | 2 | 158.9 | 1.7 | 108.5 | 14.2 |
| 1 4 −5 | 1.6501 | 55.66 | 2 | 264.6 | 4.6 | 55.6 | 3.7 |
| 0 6 −2 | 1.6441 | 55.88 | 2 | 114.2 | 0.9 | 98.4 | 11.5 |
| 4 −2 3 | 1.6434 | 55.90 | 2 | 256.7 | 4.3 | 12.4 | 0.2 |
| 0 6 3 | 1.6396 | 56.04 | 2 | 258.9 | 4.4 | 2.3 | 0.0 |
| −3 3 4 | 1.6368 | 56.15 | 2 | 275.6 | 4.9 | 106.3 | 13.4 |
| 4 1 −3 | 1.6338 | 56.26 | 2 | 222.5 | 3.2 | 133.4 | 21.0 |
| 1 −5 4 | 1.6265 | 56.54 | 2 | 272.8 | 4.8 | 103.0 | 12.4 |
| 2 5 −3 | 1.6252 | 56.58 | 2 | 239.0 | 3.6 | 138.2 | 22.3 |
| 1 1 −7 | 1.5960 | 57.72 | 2 | 364.9 | 8.1 | 126.5 | 18.1 |
| 2 2 −6 | 1.5952 | 57.75 | 2 | 264.4 | 4.3 | 68.9 | 5.4 |
| 4 4 2 | 1.5624 | 59.08 | 2 | 384.6 | 8.6 | 140.1 | 21.5 |
| −1 5 5 | 1.5618 | 59.10 | 2 | 40.1 | 0.1 | 88.3 | 8.5 |
| 3 −3 5 | 1.5588 | 59.23 | 2 | 104.7 | 0.6 | 110.6 | 13.3 |
| 0 6 −3 | 1.5583 | 59.25 | 2 | 282.9 | 4.6 | 63.5 | 4.4 |
| 4 −2 4 | 1.5548 | 59.39 | 2 | 56.8 | 0.2 | 79.3 | 6.8 |
| 0 6 4 | 1.5529 | 59.48 | 2 | 100.5 | 0.6 | 97.0 | 10.2 |
| −2 1 7 | 1.4955 | 62.00 | 2 | 185.2 | 1.8 | 82.1 | 6.8 |
| 0 0 8 | 1.4893 | 62.29 | 2 | 195.3 | 2.0 | 160.3 | 25.9 |
| 5 −1 2 | 1.4732 | 63.05 | 2 | 277.7 | 3.9 | 112.0 | 12.4 |
| −4 2 4 | 1.4727 | 63.07 | 2 | 163.6 | 1.3 | 83.6 | 6.9 |
| 5 2 2 | 1.4676 | 63.32 | 2 | 152.8 | 1.2 | 75.1 | 5.6 |
| 1 7 2 | 1.4662 | 63.38 | 2 | 263.9 | 3.4 | 103.8 | 10.6 |
| −5 1 1 | 1.4636 | 63.51 | 2 | 155.7 | 1.2 | 79.7 | 6.2 |
| 0 6 −4 | 1.4621 | 63.58 | 2 | 165.2 | 1.3 | 81.8 | 6.6 |
| 4 4 4 | 1.4602 | 63.68 | 2 | 160.5 | 1.3 | 162.9 | 25.9 |
| 4 −2 5 | 1.4569 | 63.84 | 2 | 216.1 | 2.3 | 89.7 | 7.8 |
| 0 6 5 | 1.4564 | 63.86 | 2 | 186.7 | 1.7 | 67.9 | 4.5 |
| 1 7 −1 | 1.4535 | 64.01 | 2 | 178.4 | 1.5 | 89.6 | 7.8 |
| −2 4 6 | 1.4488 | 64.24 | 2 | 210.6 | 2.1 | 95.8 | 8.9 |
| 2 −4 6 | 1.4424 | 64.56 | 2 | 186.8 | 1.7 | 106.8 | 10.9 |
| −1 5 6 | 1.4375 | 64.81 | 2 | 315.3 | 4.7 | 123.6 | 14.6 |
| 3 −3 6 | 1.4341 | 64.98 | 2 | 299.3 | 4.2 | 101.3 | 9.7 |
| 5 −1 3 | 1.4331 | 65.03 | 2 | 173.0 | 1.4 | 75.1 | 5.4 |
| 1 7 3 | 1.4277 | 65.30 | 2 | 185.9 | 1.6 | 80.7 | 6.2 |
| −3 3 6 | 1.3871 | 67.47 | 2 | 254.6 | 2.8 | 69.8 | 4.4 |
| 5 −1 4 | 1.3773 | 68.01 | 2 | 113.0 | 0.5 | 96.2 | 8.2 |
| 1 7 4 | 1.3734 | 68.23 | 2 | 107.0 | 0.5 | 88.6 | 7.0 |
| −5 1 3 | 1.3591 | 69.05 | 2 | 41.5 | 0.1 | 113.0 | 11.2 |
| 0 6 6 | 1.3580 | 69.12 | 2 | 247.8 | 2.5 | 176.0 | 27.0 |
| 4 −2 6 | 1.3575 | 69.15 | 2 | 212.1 | 1.8 | 162.0 | 22.9 |
| 1 7 −3 | 1.3493 | 69.63 | 2 | 79.7 | 0.3 | 118.2 | 12.1 |

### Ordering F1-2576

DFT's static cell, in P1, has a = 7.499, b = 10.498 and c = 11.928 Å, with α = 86.2°, β = 84.0° and γ = 86.7°. The thermal strain comes from the learned potential's phonons in twelve strained cells. To first order it is the elastic compliance times Σ E·γ/V, where E is a mode's energy with its zero-point part, γ its Grüneisen tensor and V the volume. At 300 K that gives 1.08%, 0.79% and 0.60% along a, b and c. The cell then has a = 7.579, b = 10.580 and c = 11.999 Å, with α = 86.4°, β = 84.4° and γ = 86.7°, which is 2.6% larger in volume. The fractional coordinates are left as DFT's.

#### Thermal motion

An atom of mass m has U = Σ E·e·e*/(m·ω²), averaged over the mesh's wave vectors and summed over the branches, where E is a mode's energy with its zero-point part and e the atom's part of its eigenvector. These come from the learned potential's harmonic phonons, on a mesh of 8×6×6. A finite mesh misses a little of the longest waves' motion. At 300 K the distinct sites have the following, in Å², with B = 8π²U for the mean.

| Element and Wyckoff letter | x | y | z | Least U | Middle | Greatest | Mean U | B |
| --- | --- | --- | --- | --- | --- | --- | --- | --- |
| Rb a | 0.9287 | 0.2887 | 0.0899 | 0.0157 | 0.0165 | 0.0213 | 0.0178 | 1.41 |
| Tl a | 0.5315 | 0.1874 | 0.5927 | 0.0195 | 0.0230 | 0.0244 | 0.0223 | 1.76 |
| K a | 0.7267 | 0.0402 | 0.9117 | 0.0182 | 0.0240 | 0.0270 | 0.0231 | 1.82 |
| Rb a | 0.1348 | 0.1376 | 0.4118 | 0.0161 | 0.0178 | 0.0226 | 0.0188 | 1.49 |
| P a | 0.2865 | 0.8924 | 0.6808 | 0.0099 | 0.0112 | 0.0182 | 0.0131 | 1.03 |
| P a | 0.4512 | 0.2223 | 0.1755 | 0.0098 | 0.0105 | 0.0172 | 0.0125 | 0.99 |
| P a | 0.3831 | 0.4394 | 0.3169 | 0.0097 | 0.0106 | 0.0175 | 0.0126 | 1.00 |
| P a | 0.2057 | 0.1060 | 0.8249 | 0.0102 | 0.0112 | 0.0173 | 0.0129 | 1.02 |
| O a | 0.4866 | 0.8705 | 0.7187 | 0.0106 | 0.0177 | 0.0188 | 0.0157 | 1.24 |
| O a | 0.4889 | 0.3614 | 0.2152 | 0.0105 | 0.0155 | 0.0181 | 0.0147 | 1.16 |
| O a | 0.1845 | 0.4647 | 0.2760 | 0.0104 | 0.0151 | 0.0169 | 0.0141 | 1.12 |
| O a | 0.1804 | 0.9641 | 0.7852 | 0.0106 | 0.0162 | 0.0174 | 0.0147 | 1.16 |
| O a | 0.8503 | 0.1047 | 0.6844 | 0.0116 | 0.0227 | 0.0349 | 0.0231 | 1.82 |
| O a | 0.2549 | 0.2083 | 0.1760 | 0.0102 | 0.0211 | 0.0310 | 0.0208 | 1.64 |
| O a | 0.7994 | 0.2233 | 0.3231 | 0.0106 | 0.0194 | 0.0301 | 0.0200 | 1.58 |
| O a | 0.3994 | 0.1278 | 0.8281 | 0.0120 | 0.0211 | 0.0338 | 0.0223 | 1.76 |
| O a | 0.3005 | 0.9799 | 0.5776 | 0.0114 | 0.0211 | 0.0361 | 0.0229 | 1.80 |
| O a | 0.5734 | 0.2025 | 0.0711 | 0.0122 | 0.0217 | 0.0277 | 0.0205 | 1.62 |
| O a | 0.3595 | 0.3573 | 0.4233 | 0.0115 | 0.0236 | 0.0331 | 0.0227 | 1.79 |
| O a | 0.0749 | 0.1217 | 0.9259 | 0.0116 | 0.0208 | 0.0339 | 0.0221 | 1.75 |
| K a | 0.6035 | 0.6235 | 0.0901 | 0.0176 | 0.0215 | 0.0241 | 0.0211 | 1.66 |
| K a | 0.1938 | 0.5195 | 0.5945 | 0.0203 | 0.0240 | 0.0264 | 0.0236 | 1.86 |
| K a | 0.4035 | 0.3758 | 0.9068 | 0.0190 | 0.0230 | 0.0250 | 0.0223 | 1.76 |
| Rb a | 0.8062 | 0.4706 | 0.4066 | 0.0167 | 0.0171 | 0.0232 | 0.0190 | 1.50 |
| P a | 0.9432 | 0.2266 | 0.6838 | 0.0100 | 0.0111 | 0.0180 | 0.0130 | 1.03 |
| P a | 0.1290 | 0.5576 | 0.1702 | 0.0099 | 0.0104 | 0.0167 | 0.0123 | 0.97 |
| P a | 0.0576 | 0.7686 | 0.3170 | 0.0093 | 0.0107 | 0.0174 | 0.0125 | 0.98 |
| P a | 0.8768 | 0.4419 | 0.8247 | 0.0099 | 0.0110 | 0.0170 | 0.0126 | 1.00 |
| O a | 0.1437 | 0.1976 | 0.7200 | 0.0104 | 0.0162 | 0.0183 | 0.0149 | 1.18 |
| O a | 0.1603 | 0.6979 | 0.2103 | 0.0101 | 0.0155 | 0.0166 | 0.0141 | 1.11 |
| O a | 0.8557 | 0.7929 | 0.2818 | 0.0108 | 0.0157 | 0.0175 | 0.0147 | 1.16 |
| O a | 0.8414 | 0.3002 | 0.7891 | 0.0106 | 0.0157 | 0.0172 | 0.0145 | 1.15 |
| O a | 0.5204 | 0.4433 | 0.6818 | 0.0124 | 0.0225 | 0.0357 | 0.0235 | 1.86 |
| O a | 0.9342 | 0.5423 | 0.1652 | 0.0110 | 0.0187 | 0.0323 | 0.0207 | 1.63 |
| O a | 0.4764 | 0.5608 | 0.3134 | 0.0105 | 0.0199 | 0.0313 | 0.0206 | 1.62 |
| O a | 0.0732 | 0.4558 | 0.8259 | 0.0115 | 0.0219 | 0.0334 | 0.0223 | 1.76 |
| O a | 0.9626 | 0.3141 | 0.5807 | 0.0111 | 0.0203 | 0.0351 | 0.0222 | 1.75 |
| O a | 0.2606 | 0.5372 | 0.0699 | 0.0119 | 0.0201 | 0.0301 | 0.0207 | 1.63 |
| O a | 0.0483 | 0.6798 | 0.4198 | 0.0117 | 0.0200 | 0.0313 | 0.0210 | 1.66 |
| O a | 0.7496 | 0.4650 | 0.9261 | 0.0116 | 0.0188 | 0.0319 | 0.0207 | 1.64 |
| Tl a | 0.2650 | 0.9588 | 0.0907 | 0.0185 | 0.0202 | 0.0238 | 0.0208 | 1.64 |
| Tl a | 0.8743 | 0.8564 | 0.5886 | 0.0193 | 0.0236 | 0.0245 | 0.0225 | 1.77 |
| Tl a | 0.0752 | 0.7067 | 0.9104 | 0.0195 | 0.0202 | 0.0260 | 0.0219 | 1.73 |
| Rb a | 0.4677 | 0.7999 | 0.4127 | 0.0156 | 0.0163 | 0.0236 | 0.0185 | 1.46 |
| P a | 0.6193 | 0.5622 | 0.6805 | 0.0099 | 0.0114 | 0.0188 | 0.0134 | 1.06 |
| P a | 0.7869 | 0.8859 | 0.1790 | 0.0107 | 0.0113 | 0.0179 | 0.0133 | 1.05 |
| P a | 0.7088 | 0.1015 | 0.3213 | 0.0098 | 0.0107 | 0.0169 | 0.0125 | 0.98 |
| P a | 0.5581 | 0.7790 | 0.8210 | 0.0111 | 0.0115 | 0.0225 | 0.0150 | 1.18 |
| O a | 0.8197 | 0.5317 | 0.7173 | 0.0105 | 0.0159 | 0.0176 | 0.0147 | 1.16 |
| O a | 0.8155 | 0.0270 | 0.2183 | 0.0104 | 0.0165 | 0.0186 | 0.0152 | 1.20 |
| O a | 0.5111 | 0.1280 | 0.2796 | 0.0108 | 0.0146 | 0.0184 | 0.0146 | 1.15 |
| O a | 0.5223 | 0.6383 | 0.7853 | 0.0109 | 0.0167 | 0.0193 | 0.0156 | 1.23 |
| O a | 0.2032 | 0.7669 | 0.6790 | 0.0115 | 0.0220 | 0.0349 | 0.0228 | 1.80 |
| O a | 0.5930 | 0.8630 | 0.1805 | 0.0115 | 0.0219 | 0.0334 | 0.0223 | 1.76 |
| O a | 0.1435 | 0.8929 | 0.3171 | 0.0101 | 0.0201 | 0.0319 | 0.0207 | 1.63 |
| O a | 0.7540 | 0.7999 | 0.8139 | 0.0123 | 0.0240 | 0.0436 | 0.0266 | 2.10 |
| O a | 0.6416 | 0.6482 | 0.5764 | 0.0108 | 0.0224 | 0.0390 | 0.0241 | 1.90 |
| O a | 0.9087 | 0.8726 | 0.0733 | 0.0124 | 0.0241 | 0.0370 | 0.0245 | 1.94 |
| O a | 0.6865 | 0.0145 | 0.4248 | 0.0121 | 0.0227 | 0.0314 | 0.0221 | 1.74 |
| O a | 0.4433 | 0.7969 | 0.9285 | 0.0120 | 0.0250 | 0.0544 | 0.0304 | 2.40 |

| T (K) | Mean U of Rb | Mean U of Tl | Mean U of K | Mean U of P | Mean U of O |
| --- | --- | --- | --- | --- | --- |
| 0 | 0.0026 | 0.0019 | 0.0043 | 0.0022 | 0.0044 |
| 100 | 0.0066 | 0.0075 | 0.0084 | 0.0050 | 0.0080 |
| 200 | 0.0125 | 0.0146 | 0.0153 | 0.0089 | 0.0138 |
| 300 | 0.0185 | 0.0219 | 0.0225 | 0.0130 | 0.0199 |
| 400 | 0.0246 | 0.0291 | 0.0298 | 0.0171 | 0.0261 |
| 600 | 0.0368 | 0.0437 | 0.0445 | 0.0254 | 0.0387 |
| 900 | 0.0552 | 0.0655 | 0.0666 | 0.0379 | 0.0578 |

#### The strongest X-ray line, worked through

For 1 1 −3, d = 3.1991 Å, so 2θ = 27.87° and sin θ/λ = 0.1563 per Å. Each element's sum is over its atoms in the calculated cell of 60, and holds their phases and thermal factors.

| Element | f (electrons) | Sum, real part | Imaginary part |
| --- | --- | --- | --- |
| Rb | 31.38 | 3.684 | 0.424 |
| Tl | 72.38 | 3.650 | −0.542 |
| K | 15.05 | 3.611 | −0.129 |
| P | 11.45 | 7.255 | 0.006 |
| O | 6.37 | 2.808 | 0.065 |

Adding f times each sum gives |F| = 535.8 electrons. The line's strength is |F|² times the number of equivalent reflections, 2, times the Lorentz and polarisation factor (1 + cos²2θ)/(sin²θ·cos θ) = 31.7. Neutrons have the same form without the factor 1 + cos²2θ.

#### Lines

From 2θ = 3.1° to 70°, 339 distinct reflections reach 1% of the strongest for X-rays or for neutrons. These are the 150 strongest. Reflections that overlap are listed apart.

| h k l | d (Å) | 2θ (°) | Equivalents | X-ray F (electrons) | X-ray strength (strongest = 100) | Neutron F (fm) | Neutron strength (strongest = 100) |
| --- | --- | --- | --- | --- | --- | --- | --- |
| 0 0 1 | 11.9214 | 7.41 | 2 | 37.1 | 7.2 | 2.1 | 0.2 |
| 0 1 0 | 10.5447 | 8.38 | 2 | 112.5 | 51.8 | 8.7 | 3.3 |
| 0 1 1 | 8.1351 | 10.87 | 2 | 67.4 | 11.0 | 5.7 | 0.9 |
| 0 1 −1 | 7.6811 | 11.51 | 2 | 57.4 | 7.1 | 1.7 | 0.1 |
| 1 0 0 | 7.5323 | 11.74 | 2 | 52.1 | 5.6 | 4.3 | 0.4 |
| 1 0 1 | 6.6591 | 13.29 | 2 | 99.5 | 16.0 | 6.7 | 0.8 |
| 1 0 −1 | 6.1116 | 14.48 | 2 | 169.7 | 38.9 | 16.9 | 4.2 |
| 1 −1 0 | 5.9824 | 14.80 | 2 | 149.5 | 28.9 | 10.4 | 1.5 |
| 0 0 2 | 5.9607 | 14.85 | 2 | 85.9 | 9.5 | 70.8 | 70.5 |
| 1 1 1 | 5.8417 | 15.15 | 2 | 79.8 | 7.9 | 70.6 | 67.3 |
| 0 1 2 | 5.3225 | 16.64 | 2 | 95.2 | 9.2 | 8.1 | 0.7 |
| 1 1 −1 | 5.3177 | 16.66 | 2 | 102.3 | 10.6 | 87.7 | 86.2 |
| 0 2 0 | 5.2724 | 16.80 | 2 | 71.9 | 5.2 | 7.2 | 0.6 |
| −1 1 1 | 5.2582 | 16.85 | 2 | 115.9 | 13.3 | 9.3 | 1.0 |
| 0 1 −2 | 5.0651 | 17.49 | 2 | 170.3 | 26.7 | 11.2 | 1.3 |
| 0 2 1 | 4.9284 | 17.98 | 2 | 104.9 | 9.6 | 6.2 | 0.4 |
| 1 −1 2 | 4.3152 | 20.57 | 2 | 111.7 | 8.2 | 9.1 | 0.6 |
| 1 2 1 | 4.3016 | 20.63 | 2 | 169.5 | 18.8 | 13.9 | 1.4 |
| 1 −2 1 | 3.9838 | 22.30 | 2 | 118.9 | 7.9 | 39.7 | 10.0 |
| −1 2 1 | 3.9668 | 22.39 | 2 | 127.7 | 9.0 | 34.5 | 7.5 |
| 0 2 −2 | 3.8406 | 23.14 | 2 | 104.0 | 5.6 | 8.0 | 0.4 |
| 1 1 3 | 3.5459 | 25.09 | 2 | 362.4 | 57.1 | 4.7 | 0.1 |
| 0 3 0 | 3.5149 | 25.32 | 2 | 164.7 | 11.6 | 69.1 | 23.7 |
| 2 0 −1 | 3.4973 | 25.45 | 2 | 142.0 | 8.5 | 8.4 | 0.3 |
| 2 −1 0 | 3.4892 | 25.51 | 2 | 124.0 | 6.5 | 57.8 | 16.3 |
| 1 −2 2 | 3.4535 | 25.78 | 2 | 312.3 | 40.1 | 30.5 | 4.4 |
| −1 2 2 | 3.4313 | 25.95 | 2 | 338.3 | 46.4 | 40.4 | 7.7 |
| 0 3 1 | 3.4255 | 25.99 | 2 | 297.2 | 35.7 | 19.4 | 1.8 |
| 2 −1 1 | 3.4125 | 26.09 | 2 | 325.0 | 42.3 | 28.3 | 3.8 |
| 2 0 2 | 3.3295 | 26.75 | 2 | 121.9 | 5.6 | 18.4 | 1.5 |
| 0 3 −1 | 3.3198 | 26.83 | 2 | 232.6 | 20.4 | 12.0 | 0.6 |
| −2 1 1 | 3.2884 | 27.09 | 2 | 209.1 | 16.2 | 14.2 | 0.9 |
| 0 2 3 | 3.2654 | 27.29 | 2 | 141.5 | 7.3 | 12.2 | 0.6 |
| 1 3 0 | 3.2513 | 27.41 | 2 | 136.8 | 6.8 | 11.5 | 0.6 |
| 2 1 2 | 3.2493 | 27.43 | 2 | 150.2 | 8.1 | 13.7 | 0.8 |
| 1 1 −3 | 3.1991 | 27.87 | 2 | 535.8 | 100.0 | 124.9 | 64.5 |
| 2 2 0 | 3.1437 | 28.37 | 2 | 528.7 | 93.7 | 125.2 | 62.7 |
| 0 3 2 | 3.1073 | 28.71 | 2 | 392.0 | 50.2 | 139.0 | 75.5 |
| 2 −1 2 | 3.1056 | 28.72 | 2 | 406.4 | 53.9 | 145.0 | 82.0 |
| 0 2 −3 | 3.0887 | 28.88 | 2 | 128.8 | 5.4 | 6.6 | 0.2 |
| 0 0 4 | 2.9803 | 29.96 | 2 | 310.6 | 28.8 | 51.1 | 9.4 |
| 0 3 −2 | 2.9539 | 30.23 | 2 | 309.4 | 28.0 | 65.1 | 15.0 |
| 2 −2 1 | 2.9308 | 30.48 | 2 | 128.1 | 4.7 | 14.8 | 0.8 |
| −2 1 2 | 2.9249 | 30.54 | 2 | 288.5 | 23.8 | 58.1 | 11.7 |
| 2 2 2 | 2.9209 | 30.58 | 2 | 326.2 | 30.4 | 50.0 | 8.7 |
| 0 1 4 | 2.9124 | 30.67 | 2 | 141.8 | 5.7 | 9.0 | 0.3 |
| 1 −2 3 | 2.9018 | 30.79 | 2 | 104.2 | 3.1 | 76.9 | 20.2 |
| −1 2 3 | 2.8821 | 31.00 | 2 | 155.2 | 6.7 | 94.5 | 30.2 |
| 2 0 3 | 2.8728 | 31.11 | 2 | 139.1 | 5.3 | 16.0 | 0.9 |
| 1 2 −3 | 2.8157 | 31.75 | 2 | 143.2 | 5.4 | 14.8 | 0.7 |
| 2 2 −2 | 2.6588 | 33.68 | 2 | 86.0 | 1.7 | 69.7 | 14.1 |
| 2 3 0 | 2.6397 | 33.93 | 2 | 146.1 | 4.9 | 17.9 | 0.9 |
| 0 3 −3 | 2.5604 | 35.02 | 2 | 154.1 | 5.1 | 72.2 | 14.1 |
| −2 1 3 | 2.5370 | 35.35 | 2 | 182.3 | 6.9 | 80.4 | 17.1 |
| 1 4 0 | 2.5300 | 35.45 | 2 | 170.9 | 6.1 | 80.3 | 17.0 |
| 3 0 0 | 2.5108 | 35.73 | 2 | 206.2 | 8.7 | 88.7 | 20.4 |
| 1 −2 4 | 2.4417 | 36.78 | 2 | 422.4 | 34.1 | 201.5 | 100.0 |
| 1 4 −1 | 2.4321 | 36.93 | 2 | 163.1 | 5.0 | 14.6 | 0.5 |
| −1 2 4 | 2.4260 | 37.03 | 2 | 377.4 | 26.8 | 186.4 | 84.6 |
| 3 0 −1 | 2.4112 | 37.26 | 2 | 176.3 | 5.8 | 20.8 | 1.0 |
| 1 4 2 | 2.4056 | 37.35 | 2 | 408.4 | 30.8 | 203.0 | 98.7 |
| 3 0 2 | 2.3966 | 37.50 | 2 | 380.3 | 26.5 | 195.2 | 90.6 |
| 0 3 4 | 2.3409 | 38.42 | 2 | 167.3 | 4.9 | 36.4 | 3.0 |
| 1 1 5 | 2.3184 | 38.81 | 2 | 244.8 | 10.2 | 30.7 | 2.1 |
| 2 2 4 | 2.2970 | 39.19 | 2 | 207.5 | 7.2 | 23.0 | 1.2 |
| 1 4 −2 | 2.2590 | 39.87 | 2 | 302.8 | 14.7 | 42.3 | 3.8 |
| 3 0 −2 | 2.2392 | 40.24 | 2 | 309.8 | 15.0 | 40.5 | 3.4 |
| 1 1 −5 | 2.1499 | 41.99 | 2 | 71.1 | 0.7 | 78.0 | 11.8 |
| 2 −4 0 | 2.1083 | 42.86 | 2 | 120.9 | 2.0 | 78.9 | 11.6 |
| 3 3 1 | 2.1053 | 42.92 | 2 | 77.0 | 0.8 | 82.8 | 12.8 |
| 1 −2 5 | 2.0816 | 43.44 | 2 | 299.1 | 11.8 | 82.0 | 12.3 |
| 2 −4 1 | 2.0785 | 43.51 | 2 | 213.1 | 6.0 | 62.1 | 7.0 |
| −2 4 1 | 2.0737 | 43.61 | 2 | 228.4 | 6.8 | 70.8 | 9.1 |
| −1 2 5 | 2.0694 | 43.71 | 2 | 311.4 | 12.6 | 104.7 | 19.8 |
| 2 2 −4 | 2.0498 | 44.15 | 2 | 291.7 | 10.8 | 63.0 | 7.1 |
| 2 −1 5 | 2.0347 | 44.49 | 2 | 248.4 | 7.7 | 21.1 | 0.8 |
| 0 3 5 | 2.0284 | 44.64 | 2 | 256.3 | 8.2 | 18.3 | 0.6 |
| 3 3 −1 | 2.0253 | 44.71 | 2 | 289.8 | 10.4 | 56.1 | 5.5 |
| 1 4 4 | 2.0176 | 44.89 | 2 | 253.9 | 7.9 | 24.2 | 1.0 |
| 3 0 4 | 2.0167 | 44.91 | 2 | 273.6 | 9.2 | 22.4 | 0.9 |
| 1 −5 0 | 2.0037 | 45.22 | 2 | 413.0 | 20.6 | 132.4 | 29.9 |
| 3 −3 0 | 1.9941 | 45.45 | 2 | 405.7 | 19.6 | 132.4 | 29.6 |
| 0 0 6 | 1.9869 | 45.62 | 2 | 293.5 | 10.2 | 45.8 | 3.5 |
| 3 3 3 | 1.9472 | 46.60 | 2 | 273.6 | 8.4 | 39.1 | 2.5 |
| 0 3 −5 | 1.9222 | 47.25 | 2 | 194.9 | 4.1 | 63.7 | 6.4 |
| −2 1 5 | 1.9085 | 47.61 | 2 | 222.8 | 5.3 | 46.3 | 3.3 |
| 2 5 1 | 1.8887 | 48.14 | 2 | 191.6 | 3.8 | 60.3 | 5.6 |
| 1 −5 2 | 1.8825 | 48.31 | 2 | 160.7 | 2.7 | 93.2 | 13.2 |
| 4 1 1 | 1.8785 | 48.42 | 2 | 215.4 | 4.8 | 49.5 | 3.7 |
| 2 −4 3 | 1.8677 | 48.72 | 2 | 287.9 | 8.4 | 5.0 | 0.0 |
| −3 3 2 | 1.8674 | 48.72 | 2 | 146.0 | 2.2 | 89.2 | 11.9 |
| −2 4 3 | 1.8572 | 49.01 | 2 | 282.4 | 8.0 | 6.6 | 0.1 |
| 1 4 −4 | 1.8507 | 49.19 | 2 | 213.9 | 4.6 | 90.8 | 12.2 |
| 2 5 2 | 1.8486 | 49.25 | 2 | 215.1 | 4.6 | 88.1 | 11.4 |
| 4 1 2 | 1.8407 | 49.48 | 2 | 233.3 | 5.4 | 101.7 | 15.1 |
| 3 0 −4 | 1.8364 | 49.60 | 2 | 182.4 | 3.3 | 84.5 | 10.4 |
| 2 5 −1 | 1.8319 | 49.73 | 2 | 202.5 | 4.0 | 86.5 | 10.9 |
| 4 1 −1 | 1.8194 | 50.10 | 2 | 175.9 | 3.0 | 77.6 | 8.6 |
| 1 −2 6 | 1.8021 | 50.61 | 2 | 125.4 | 1.5 | 78.3 | 8.6 |
| −1 2 6 | 1.7926 | 50.90 | 2 | 137.7 | 1.7 | 74.6 | 7.8 |
| 2 2 6 | 1.7729 | 51.50 | 2 | 399.8 | 14.4 | 200.8 | 55.2 |
| 3 3 −3 | 1.7726 | 51.52 | 2 | 278.1 | 6.9 | 18.1 | 0.4 |
| 2 5 3 | 1.7706 | 51.58 | 2 | 145.9 | 1.9 | 80.3 | 8.8 |
| 4 1 3 | 1.7651 | 51.75 | 2 | 173.9 | 2.7 | 85.5 | 9.9 |
| 4 −2 1 | 1.7434 | 52.44 | 2 | 48.5 | 0.2 | 59.8 | 4.8 |
| 1 1 7 | 1.6931 | 54.13 | 2 | 245.6 | 4.8 | 16.8 | 0.4 |
| −2 1 6 | 1.6778 | 54.66 | 2 | 59.1 | 0.3 | 81.5 | 8.2 |
| 3 3 5 | 1.6710 | 54.90 | 2 | 286.4 | 6.4 | 36.8 | 1.7 |
| 1 4 −5 | 1.6642 | 55.15 | 2 | 258.4 | 5.1 | 51.9 | 3.3 |
| 0 6 −2 | 1.6599 | 55.30 | 2 | 161.6 | 2.0 | 107.6 | 14.1 |
| −4 2 2 | 1.6442 | 55.87 | 2 | 114.8 | 1.0 | 98.5 | 11.6 |
| 0 6 3 | 1.6428 | 55.93 | 2 | 255.7 | 4.9 | 9.8 | 0.1 |
| 1 −5 4 | 1.6404 | 56.01 | 2 | 276.9 | 5.7 | 108.0 | 13.9 |
| 2 5 −3 | 1.6398 | 56.04 | 2 | 217.8 | 3.5 | 130.1 | 20.2 |
| 4 −2 3 | 1.6394 | 56.05 | 2 | 256.5 | 4.9 | 2.8 | 0.0 |
| 4 1 −3 | 1.6284 | 56.46 | 2 | 244.2 | 4.3 | 137.4 | 22.3 |
| −3 3 4 | 1.6258 | 56.56 | 2 | 273.1 | 5.4 | 102.5 | 12.4 |
| 2 2 −6 | 1.5995 | 57.58 | 2 | 265.6 | 4.9 | 69.1 | 5.5 |
| 1 1 −7 | 1.5986 | 57.61 | 2 | 365.5 | 9.3 | 125.1 | 17.9 |
| 0 6 −3 | 1.5740 | 58.60 | 2 | 272.6 | 5.0 | 47.8 | 2.5 |
| 4 4 2 | 1.5643 | 59.00 | 2 | 383.7 | 9.7 | 140.0 | 21.6 |
| 3 −3 5 | 1.5627 | 59.07 | 2 | 47.7 | 0.1 | 89.3 | 8.8 |
| −4 2 3 | 1.5585 | 59.24 | 2 | 272.3 | 4.8 | 62.2 | 4.2 |
| −1 5 5 | 1.5569 | 59.31 | 2 | 106.7 | 0.7 | 111.5 | 13.6 |
| 0 6 4 | 1.5536 | 59.45 | 2 | 57.3 | 0.2 | 79.4 | 6.9 |
| 4 −2 4 | 1.5528 | 59.48 | 2 | 107.5 | 0.7 | 99.0 | 10.7 |
| 0 3 −7 | 1.4990 | 61.84 | 2 | 184.8 | 2.0 | 81.2 | 6.8 |
| 0 0 8 | 1.4902 | 62.25 | 2 | 200.4 | 2.4 | 160.0 | 26.0 |
| 0 6 −4 | 1.4770 | 62.87 | 2 | 148.7 | 1.3 | 79.0 | 6.3 |
| 1 7 2 | 1.4743 | 63.00 | 2 | 277.1 | 4.4 | 114.2 | 13.0 |
| 3 6 2 | 1.4696 | 63.22 | 2 | 159.5 | 1.4 | 77.1 | 5.9 |
| 1 7 −1 | 1.4670 | 63.35 | 2 | 144.3 | 1.2 | 77.3 | 5.9 |
| 5 −1 2 | 1.4663 | 63.38 | 2 | 264.4 | 3.9 | 102.4 | 10.4 |
| −4 2 4 | 1.4625 | 63.57 | 2 | 170.6 | 1.6 | 84.0 | 7.0 |
| 4 4 4 | 1.4604 | 63.67 | 2 | 166.1 | 1.5 | 160.3 | 25.3 |
| 0 6 5 | 1.4554 | 63.91 | 2 | 212.9 | 2.5 | 89.0 | 7.8 |
| −5 1 1 | 1.4542 | 63.97 | 2 | 179.0 | 1.8 | 89.7 | 7.9 |
| 2 −4 6 | 1.4509 | 64.13 | 2 | 196.3 | 2.1 | 94.2 | 8.6 |
| −2 4 6 | 1.4411 | 64.62 | 2 | 191.0 | 2.0 | 106.9 | 11.0 |
| 3 −3 6 | 1.4384 | 64.76 | 2 | 322.0 | 5.6 | 126.0 | 15.3 |
| 1 7 3 | 1.4333 | 65.02 | 2 | 168.9 | 1.5 | 73.5 | 5.2 |
| −1 5 6 | 1.4323 | 65.07 | 2 | 292.9 | 4.6 | 99.9 | 9.5 |
| 5 −1 3 | 1.4276 | 65.31 | 2 | 178.9 | 1.7 | 82.2 | 6.4 |
| 1 −5 6 | 1.3904 | 67.29 | 2 | 264.4 | 3.5 | 73.4 | 4.9 |
| 1 7 4 | 1.3769 | 68.03 | 2 | 126.7 | 0.8 | 99.8 | 8.9 |
| 5 −1 4 | 1.3732 | 68.24 | 2 | 104.7 | 0.5 | 82.6 | 6.1 |
| 1 7 −3 | 1.3633 | 68.81 | 2 | 48.1 | 0.1 | 116.1 | 11.9 |
| 4 −2 6 | 1.3580 | 69.11 | 2 | 235.2 | 2.6 | 173.0 | 26.3 |
| 0 6 6 | 1.3558 | 69.24 | 2 | 217.5 | 2.2 | 165.6 | 24.0 |
| −5 1 3 | 1.3503 | 69.57 | 2 | 62.1 | 0.2 | 113.1 | 11.1 |

### Ordering F1-1

DFT's static cell, in P1, has a = 7.582, b = 10.374 and c = 11.920 Å, with α = 85.4°, β = 84.3° and γ = 87.1°. The thermal strain comes from the learned potential's phonons in twelve strained cells. To first order it is the elastic compliance times Σ E·γ/V, where E is a mode's energy with its zero-point part, γ its Grüneisen tensor and V the volume. At 300 K that gives 0.92%, 0.85% and 0.59% along a, b and c. The cell then has a = 7.652, b = 10.462 and c = 11.991 Å, with α = 85.5°, β = 84.6° and γ = 87.0°, which is 2.5% larger in volume. The fractional coordinates are left as DFT's.

#### Thermal motion

An atom of mass m has U = Σ E·e·e*/(m·ω²), averaged over the mesh's wave vectors and summed over the branches, where E is a mode's energy with its zero-point part and e the atom's part of its eigenvector. These come from the learned potential's harmonic phonons, on a mesh of 8×6×6. A finite mesh misses a little of the longest waves' motion. At 300 K the distinct sites have the following, in Å², with B = 8π²U for the mean.

| Element and Wyckoff letter | x | y | z | Least U | Middle | Greatest | Mean U | B |
| --- | --- | --- | --- | --- | --- | --- | --- | --- |
| O a | 0.4822 | 0.8667 | 0.7175 | 0.0108 | 0.0166 | 0.0196 | 0.0157 | 1.24 |
| O a | 0.4829 | 0.3656 | 0.2240 | 0.0106 | 0.0167 | 0.0184 | 0.0152 | 1.20 |
| O a | 0.1816 | 0.4584 | 0.2914 | 0.0105 | 0.0162 | 0.0176 | 0.0148 | 1.17 |
| O a | 0.1769 | 0.9643 | 0.7757 | 0.0106 | 0.0164 | 0.0207 | 0.0159 | 1.26 |
| O a | 0.8477 | 0.1105 | 0.6754 | 0.0122 | 0.0234 | 0.0358 | 0.0238 | 1.88 |
| O a | 0.2601 | 0.2049 | 0.1808 | 0.0120 | 0.0216 | 0.0337 | 0.0224 | 1.77 |
| O a | 0.7923 | 0.2341 | 0.3310 | 0.0121 | 0.0211 | 0.0346 | 0.0226 | 1.78 |
| O a | 0.4023 | 0.1272 | 0.8100 | 0.0143 | 0.0202 | 0.0314 | 0.0220 | 1.73 |
| O a | 0.3060 | 0.9744 | 0.5696 | 0.0131 | 0.0229 | 0.0417 | 0.0259 | 2.04 |
| O a | 0.5755 | 0.2122 | 0.0779 | 0.0129 | 0.0221 | 0.0321 | 0.0224 | 1.77 |
| O a | 0.3629 | 0.3420 | 0.4324 | 0.0119 | 0.0228 | 0.0321 | 0.0223 | 1.76 |
| O a | 0.0889 | 0.1256 | 0.9166 | 0.0117 | 0.0234 | 0.0388 | 0.0246 | 1.94 |
| O a | 0.1430 | 0.2009 | 0.7077 | 0.0108 | 0.0163 | 0.0202 | 0.0158 | 1.25 |
| O a | 0.1560 | 0.6921 | 0.2159 | 0.0107 | 0.0157 | 0.0192 | 0.0152 | 1.20 |
| O a | 0.8634 | 0.7985 | 0.2892 | 0.0107 | 0.0173 | 0.0219 | 0.0166 | 1.31 |
| O a | 0.8493 | 0.3054 | 0.7808 | 0.0104 | 0.0160 | 0.0192 | 0.0152 | 1.20 |
| O a | 0.5371 | 0.4345 | 0.6658 | 0.0118 | 0.0217 | 0.0294 | 0.0210 | 1.66 |
| O a | 0.9224 | 0.5328 | 0.1891 | 0.0126 | 0.0212 | 0.0275 | 0.0204 | 1.61 |
| O a | 0.4667 | 0.5589 | 0.3339 | 0.0124 | 0.0220 | 0.0327 | 0.0224 | 1.77 |
| O a | 0.0784 | 0.4661 | 0.8109 | 0.0123 | 0.0218 | 0.0276 | 0.0206 | 1.62 |
| O a | 0.9596 | 0.3241 | 0.5713 | 0.0123 | 0.0200 | 0.0367 | 0.0230 | 1.81 |
| O a | 0.2337 | 0.5237 | 0.0802 | 0.0110 | 0.0220 | 0.0335 | 0.0221 | 1.75 |
| O a | 0.0480 | 0.6781 | 0.4264 | 0.0125 | 0.0192 | 0.0430 | 0.0249 | 1.97 |
| O a | 0.7660 | 0.4692 | 0.9187 | 0.0114 | 0.0205 | 0.0297 | 0.0205 | 1.62 |
| O a | 0.8192 | 0.5400 | 0.7078 | 0.0108 | 0.0157 | 0.0168 | 0.0144 | 1.14 |
| O a | 0.8235 | 0.0364 | 0.2263 | 0.0109 | 0.0159 | 0.0201 | 0.0156 | 1.23 |
| O a | 0.5158 | 0.1278 | 0.2848 | 0.0107 | 0.0163 | 0.0185 | 0.0152 | 1.20 |
| O a | 0.5159 | 0.6281 | 0.7752 | 0.0104 | 0.0168 | 0.0189 | 0.0154 | 1.21 |
| O a | 0.2004 | 0.7620 | 0.6781 | 0.0122 | 0.0204 | 0.0412 | 0.0246 | 1.94 |
| O a | 0.6049 | 0.8707 | 0.1862 | 0.0145 | 0.0206 | 0.0336 | 0.0229 | 1.81 |
| O a | 0.1600 | 0.8890 | 0.3182 | 0.0128 | 0.0238 | 0.0401 | 0.0255 | 2.02 |
| O a | 0.7332 | 0.7897 | 0.8258 | 0.0130 | 0.0219 | 0.0356 | 0.0235 | 1.86 |
| O a | 0.6336 | 0.6529 | 0.5666 | 0.0117 | 0.0223 | 0.0296 | 0.0212 | 1.67 |
| O a | 0.9199 | 0.8819 | 0.0819 | 0.0125 | 0.0250 | 0.0387 | 0.0254 | 2.01 |
| O a | 0.6904 | 0.0163 | 0.4313 | 0.0121 | 0.0227 | 0.0324 | 0.0224 | 1.77 |
| O a | 0.4144 | 0.7772 | 0.9224 | 0.0129 | 0.0241 | 0.0345 | 0.0238 | 1.88 |
| P a | 0.2862 | 0.8883 | 0.6754 | 0.0101 | 0.0133 | 0.0194 | 0.0142 | 1.12 |
| P a | 0.4533 | 0.2248 | 0.1821 | 0.0101 | 0.0128 | 0.0171 | 0.0133 | 1.05 |
| P a | 0.3797 | 0.4344 | 0.3301 | 0.0104 | 0.0126 | 0.0176 | 0.0135 | 1.07 |
| P a | 0.2092 | 0.1073 | 0.8121 | 0.0101 | 0.0134 | 0.0176 | 0.0137 | 1.08 |
| P a | 0.9430 | 0.2327 | 0.6741 | 0.0098 | 0.0132 | 0.0187 | 0.0139 | 1.10 |
| P a | 0.1168 | 0.5484 | 0.1845 | 0.0097 | 0.0121 | 0.0165 | 0.0128 | 1.01 |
| P a | 0.0637 | 0.7668 | 0.3220 | 0.0099 | 0.0132 | 0.0205 | 0.0145 | 1.15 |
| P a | 0.8840 | 0.4490 | 0.8141 | 0.0098 | 0.0121 | 0.0157 | 0.0126 | 0.99 |
| P a | 0.6206 | 0.5606 | 0.6687 | 0.0100 | 0.0122 | 0.0168 | 0.0130 | 1.03 |
| P a | 0.7966 | 0.8940 | 0.1861 | 0.0106 | 0.0138 | 0.0179 | 0.0141 | 1.11 |
| P a | 0.7109 | 0.1070 | 0.3285 | 0.0100 | 0.0128 | 0.0174 | 0.0134 | 1.06 |
| P a | 0.5418 | 0.7678 | 0.8199 | 0.0106 | 0.0131 | 0.0180 | 0.0139 | 1.10 |
| K a | 0.5270 | 0.1881 | 0.5891 | 0.0181 | 0.0209 | 0.0249 | 0.0213 | 1.68 |
| K a | 0.2036 | 0.5230 | 0.5886 | 0.0188 | 0.0211 | 0.0241 | 0.0214 | 1.69 |
| K a | 0.8003 | 0.4759 | 0.4104 | 0.0182 | 0.0206 | 0.0242 | 0.0210 | 1.66 |
| K a | 0.4737 | 0.8087 | 0.4078 | 0.0185 | 0.0219 | 0.0244 | 0.0216 | 1.71 |
| Rb a | 0.9353 | 0.2859 | 0.0871 | 0.0171 | 0.0188 | 0.0220 | 0.0193 | 1.52 |
| Rb a | 0.6005 | 0.6211 | 0.0945 | 0.0176 | 0.0186 | 0.0231 | 0.0198 | 1.56 |
| Rb a | 0.4041 | 0.3753 | 0.9045 | 0.0171 | 0.0189 | 0.0208 | 0.0189 | 1.49 |
| Rb a | 0.8704 | 0.8586 | 0.5905 | 0.0170 | 0.0193 | 0.0237 | 0.0200 | 1.58 |
| Tl a | 0.7335 | 0.0364 | 0.9070 | 0.0208 | 0.0248 | 0.0280 | 0.0246 | 1.94 |
| Tl a | 0.1285 | 0.1423 | 0.4094 | 0.0209 | 0.0221 | 0.0239 | 0.0223 | 1.76 |
| Tl a | 0.2731 | 0.9585 | 0.0885 | 0.0202 | 0.0251 | 0.0269 | 0.0241 | 1.90 |
| Tl a | 0.0688 | 0.7044 | 0.9132 | 0.0206 | 0.0229 | 0.0232 | 0.0222 | 1.75 |

| T (K) | Mean U of O | Mean U of P | Mean U of K | Mean U of Rb | Mean U of Tl |
| --- | --- | --- | --- | --- | --- |
| 0 | 0.0044 | 0.0022 | 0.0041 | 0.0027 | 0.0020 |
| 100 | 0.0082 | 0.0052 | 0.0080 | 0.0069 | 0.0079 |
| 200 | 0.0142 | 0.0093 | 0.0145 | 0.0131 | 0.0156 |
| 300 | 0.0204 | 0.0136 | 0.0213 | 0.0195 | 0.0233 |
| 400 | 0.0268 | 0.0179 | 0.0282 | 0.0259 | 0.0310 |
| 600 | 0.0397 | 0.0266 | 0.0421 | 0.0388 | 0.0465 |
| 900 | 0.0593 | 0.0398 | 0.0631 | 0.0581 | 0.0697 |

#### The strongest X-ray line, worked through

For 1 1 −3, d = 3.1886 Å, so 2θ = 27.96° and sin θ/λ = 0.1568 per Å. Each element's sum is over its atoms in the calculated cell of 60, and holds their phases and thermal factors.

| Element | f (electrons) | Sum, real part | Imaginary part |
| --- | --- | --- | --- |
| O | 6.36 | 2.817 | −0.136 |
| P | 11.43 | 7.198 | −0.006 |
| K | 15.04 | 3.652 | 0.071 |
| Rb | 31.36 | 3.621 | −0.468 |
| Tl | 72.34 | 3.698 | 0.541 |

Adding f times each sum gives |F| = 536.8 electrons. The line's strength is |F|² times the number of equivalent reflections, 2, times the Lorentz and polarisation factor (1 + cos²2θ)/(sin²θ·cos θ) = 31.4. Neutrons have the same form without the factor 1 + cos²2θ.

#### Lines

From 2θ = 3.1° to 70°, 309 distinct reflections reach 1% of the strongest for X-rays or for neutrons. These are the 150 strongest. Reflections that overlap are listed apart.

| h k l | d (Å) | 2θ (°) | Equivalents | X-ray F (electrons) | X-ray strength (strongest = 100) | Neutron F (fm) | Neutron strength (strongest = 100) |
| --- | --- | --- | --- | --- | --- | --- | --- |
| 0 0 1 | 11.9056 | 7.42 | 2 | 120.0 | 75.5 | 6.4 | 2.2 |
| 0 1 0 | 10.4197 | 8.48 | 2 | 117.3 | 55.1 | 5.1 | 1.0 |
| 0 1 1 | 8.1454 | 10.85 | 2 | 51.7 | 6.5 | 6.5 | 1.0 |
| 1 0 0 | 7.6112 | 11.62 | 2 | 96.2 | 19.6 | 7.4 | 1.2 |
| 0 1 −1 | 7.5681 | 11.68 | 2 | 109.8 | 25.3 | 6.5 | 0.9 |
| 1 0 1 | 6.6908 | 13.22 | 2 | 86.4 | 12.2 | 7.3 | 0.9 |
| 0 0 2 | 5.9528 | 14.87 | 2 | 85.2 | 9.3 | 70.6 | 66.3 |
| 1 1 1 | 5.8497 | 15.13 | 2 | 83.1 | 8.6 | 70.4 | 63.7 |
| 1 −1 1 | 5.4334 | 16.30 | 2 | 150.6 | 24.2 | 8.2 | 0.7 |
| 0 1 2 | 5.3419 | 16.58 | 2 | 85.0 | 7.4 | 5.8 | 0.4 |
| −1 1 1 | 5.3115 | 16.68 | 2 | 88.5 | 8.0 | 5.1 | 0.3 |
| 1 1 −1 | 5.3023 | 16.71 | 2 | 97.3 | 9.6 | 87.9 | 81.6 |
| 0 2 0 | 5.2098 | 17.01 | 2 | 68.9 | 4.6 | 3.0 | 0.1 |
| 1 1 2 | 4.6021 | 19.27 | 2 | 127.0 | 12.2 | 13.7 | 1.5 |
| 1 0 −2 | 4.4974 | 19.72 | 2 | 92.0 | 6.1 | 2.7 | 0.1 |
| 1 −2 0 | 4.2119 | 21.08 | 2 | 115.4 | 8.4 | 9.2 | 0.6 |
| 1 1 −2 | 4.0857 | 21.73 | 2 | 151.9 | 13.6 | 21.4 | 2.9 |
| 0 2 2 | 4.0727 | 21.80 | 2 | 141.9 | 11.8 | 11.3 | 0.8 |
| −1 2 1 | 3.9836 | 22.30 | 2 | 55.2 | 1.7 | 44.2 | 11.8 |
| 1 2 −1 | 3.9758 | 22.34 | 2 | 102.1 | 5.8 | 11.3 | 0.8 |
| 1 −2 1 | 3.9581 | 22.44 | 2 | 177.6 | 17.4 | 29.6 | 5.2 |
| 0 1 3 | 3.8035 | 23.37 | 2 | 97.0 | 4.8 | 11.7 | 0.8 |
| 0 2 −2 | 3.7840 | 23.49 | 2 | 113.6 | 6.5 | 12.6 | 0.9 |
| 1 2 2 | 3.7443 | 23.74 | 2 | 105.1 | 5.4 | 4.8 | 0.1 |
| 1 0 3 | 3.6559 | 24.33 | 2 | 106.2 | 5.3 | 10.7 | 0.6 |
| 2 1 0 | 3.6275 | 24.52 | 2 | 114.6 | 6.0 | 7.9 | 0.3 |
| 1 1 3 | 3.5507 | 25.06 | 2 | 361.9 | 57.3 | 4.1 | 0.1 |
| 2 −1 0 | 3.5240 | 25.25 | 2 | 250.1 | 26.9 | 75.8 | 27.2 |
| 0 3 0 | 3.4732 | 25.63 | 2 | 39.5 | 0.7 | 47.6 | 10.4 |
| −1 2 2 | 3.4550 | 25.76 | 2 | 278.6 | 32.0 | 25.5 | 3.0 |
| 2 −1 1 | 3.4338 | 25.93 | 2 | 266.2 | 28.9 | 16.0 | 1.2 |
| 1 −2 2 | 3.4218 | 26.02 | 2 | 372.1 | 56.0 | 46.0 | 9.5 |
| 0 3 1 | 3.4026 | 26.17 | 2 | 350.5 | 49.1 | 31.5 | 4.4 |
| 1 0 −3 | 3.3963 | 26.22 | 2 | 129.0 | 6.6 | 13.4 | 0.8 |
| −2 1 1 | 3.3270 | 26.77 | 2 | 282.2 | 30.3 | 5.4 | 0.1 |
| 0 3 −1 | 3.2698 | 27.25 | 2 | 171.8 | 10.8 | 17.2 | 1.2 |
| 1 1 −3 | 3.1886 | 27.96 | 2 | 536.8 | 100.0 | 124.8 | 60.7 |
| 2 2 0 | 3.1409 | 28.39 | 2 | 532.3 | 95.2 | 124.6 | 58.7 |
| 2 2 1 | 3.1300 | 28.49 | 2 | 131.2 | 5.7 | 13.7 | 0.7 |
| 1 2 3 | 3.1275 | 28.52 | 2 | 127.1 | 5.4 | 12.1 | 0.6 |
| 2 −1 2 | 3.1127 | 28.66 | 2 | 333.3 | 36.6 | 131.7 | 64.5 |
| 0 3 2 | 3.1015 | 28.76 | 2 | 460.6 | 69.3 | 150.7 | 83.8 |
| 2 0 −2 | 3.0833 | 28.93 | 2 | 137.6 | 6.1 | 10.3 | 0.4 |
| 1 3 −1 | 3.0237 | 29.52 | 2 | 127.7 | 5.0 | 5.5 | 0.1 |
| 0 0 4 | 2.9764 | 30.00 | 2 | 308.6 | 28.4 | 51.1 | 8.9 |
| −2 1 2 | 2.9582 | 30.19 | 2 | 329.5 | 32.0 | 67.5 | 15.4 |
| 2 2 2 | 2.9249 | 30.54 | 2 | 313.2 | 28.2 | 48.7 | 7.8 |
| 0 3 −2 | 2.9077 | 30.72 | 2 | 257.1 | 18.7 | 54.2 | 9.6 |
| −1 2 3 | 2.9032 | 30.77 | 2 | 31.7 | 0.3 | 62.8 | 12.8 |
| −2 2 1 | 2.8983 | 30.83 | 2 | 149.0 | 6.3 | 20.8 | 1.4 |
| 1 −2 3 | 2.8738 | 31.10 | 2 | 243.9 | 16.4 | 106.8 | 36.4 |
| 2 2 −2 | 2.6512 | 33.78 | 2 | 95.5 | 2.1 | 71.2 | 13.8 |
| 0 4 1 | 2.5850 | 34.67 | 2 | 152.2 | 5.1 | 19.5 | 1.0 |
| −2 1 3 | 2.5623 | 34.99 | 2 | 103.3 | 2.3 | 68.8 | 12.1 |
| 3 0 0 | 2.5371 | 35.35 | 2 | 109.0 | 2.5 | 72.9 | 13.3 |
| 3 0 1 | 2.5280 | 35.48 | 2 | 163.5 | 5.6 | 5.3 | 0.1 |
| 0 3 −3 | 2.5227 | 35.56 | 2 | 227.5 | 10.7 | 84.5 | 17.7 |
| 1 4 0 | 2.4992 | 35.90 | 2 | 248.6 | 12.5 | 92.3 | 20.8 |
| −1 2 4 | 2.4425 | 36.77 | 2 | 465.8 | 41.7 | 206.9 | 100.0 |
| 1 −2 4 | 2.4191 | 37.14 | 2 | 330.4 | 20.5 | 177.7 | 72.5 |
| 3 0 2 | 2.4133 | 37.23 | 2 | 459.1 | 39.4 | 207.4 | 98.3 |
| 1 4 −1 | 2.3979 | 37.48 | 2 | 249.0 | 11.4 | 27.3 | 1.7 |
| 1 4 2 | 2.3917 | 37.58 | 2 | 343.6 | 21.6 | 190.9 | 81.8 |
| 2 −1 4 | 2.3418 | 38.41 | 2 | 199.8 | 7.0 | 35.6 | 2.7 |
| 1 1 5 | 2.3196 | 38.79 | 2 | 236.4 | 9.5 | 29.7 | 1.9 |
| 2 2 4 | 2.3011 | 39.12 | 2 | 218.2 | 8.0 | 25.9 | 1.4 |
| 3 0 −2 | 2.2619 | 39.82 | 2 | 296.0 | 14.1 | 42.8 | 3.7 |
| 3 0 3 | 2.2303 | 40.41 | 2 | 184.2 | 5.3 | 20.5 | 0.8 |
| 1 4 −2 | 2.2259 | 40.49 | 2 | 313.8 | 15.3 | 40.5 | 3.2 |
| 1 1 −5 | 2.1438 | 42.12 | 2 | 69.7 | 0.7 | 76.1 | 10.6 |
| 2 −4 0 | 2.1060 | 42.91 | 2 | 121.7 | 2.0 | 81.0 | 11.6 |
| 3 3 1 | 2.1054 | 42.92 | 2 | 71.6 | 0.7 | 79.8 | 11.3 |
| −1 2 5 | 2.0820 | 43.43 | 2 | 309.1 | 12.7 | 71.4 | 8.8 |
| −2 4 1 | 2.0774 | 43.53 | 2 | 242.9 | 7.8 | 63.3 | 6.9 |
| 2 −4 1 | 2.0701 | 43.69 | 2 | 194.7 | 5.0 | 69.0 | 8.2 |
| 1 −2 5 | 2.0638 | 43.83 | 2 | 288.9 | 10.8 | 113.4 | 21.9 |
| 2 2 −4 | 2.0428 | 44.31 | 2 | 283.2 | 10.2 | 61.7 | 6.4 |
| 0 3 5 | 2.0354 | 44.47 | 2 | 223.4 | 6.3 | 22.8 | 0.9 |
| 2 −1 5 | 2.0283 | 44.64 | 2 | 282.4 | 9.9 | 17.9 | 0.5 |
| 3 0 4 | 2.0224 | 44.78 | 2 | 227.9 | 6.4 | 24.1 | 1.0 |
| 3 3 −1 | 2.0218 | 44.79 | 2 | 280.6 | 9.7 | 57.4 | 5.4 |
| 1 4 4 | 2.0163 | 44.92 | 2 | 287.3 | 10.1 | 21.5 | 0.8 |
| 3 −3 0 | 2.0063 | 45.16 | 2 | 401.9 | 19.6 | 128.8 | 26.9 |
| 1 −5 0 | 1.9874 | 45.61 | 2 | 411.2 | 20.1 | 131.7 | 27.6 |
| 0 0 6 | 1.9843 | 45.69 | 2 | 291.6 | 10.1 | 46.0 | 3.4 |
| 3 3 3 | 1.9499 | 46.54 | 2 | 279.3 | 8.9 | 40.2 | 2.5 |
| 1 −5 1 | 1.9454 | 46.65 | 2 | 230.2 | 6.0 | 31.3 | 1.5 |
| −2 1 5 | 1.9219 | 47.26 | 2 | 177.4 | 3.4 | 67.3 | 6.8 |
| 0 3 −5 | 1.8994 | 47.85 | 2 | 238.5 | 6.1 | 39.0 | 2.2 |
| 4 1 1 | 1.8938 | 48.00 | 2 | 185.1 | 3.6 | 60.0 | 5.2 |
| 4 1 0 | 1.8869 | 48.19 | 2 | 230.3 | 5.6 | 33.2 | 1.6 |
| −3 3 2 | 1.8852 | 48.23 | 2 | 132.7 | 1.8 | 88.4 | 11.3 |
| 2 5 1 | 1.8728 | 48.58 | 2 | 217.7 | 4.9 | 49.1 | 3.5 |
| −2 4 3 | 1.8682 | 48.70 | 2 | 281.7 | 8.1 | 1.6 | 0.0 |
| 1 −5 2 | 1.8589 | 48.96 | 2 | 179.8 | 3.3 | 92.3 | 12.0 |
| 4 1 2 | 1.8542 | 49.09 | 2 | 152.0 | 2.3 | 76.0 | 8.1 |
| 2 −4 3 | 1.8524 | 49.14 | 2 | 283.7 | 8.1 | 6.0 | 0.1 |
| 3 0 −4 | 1.8506 | 49.19 | 2 | 269.8 | 7.3 | 94.4 | 12.5 |
| 2 5 2 | 1.8369 | 49.59 | 2 | 303.9 | 9.1 | 110.9 | 17.0 |
| 4 1 −1 | 1.8348 | 49.65 | 2 | 260.6 | 6.6 | 92.5 | 11.8 |
| 1 4 −4 | 1.8257 | 49.91 | 2 | 146.8 | 2.1 | 81.4 | 9.0 |
| 2 5 −1 | 1.8108 | 50.35 | 2 | 149.2 | 2.1 | 75.8 | 7.7 |
| −1 2 6 | 1.8022 | 50.61 | 2 | 84.7 | 0.7 | 77.0 | 7.9 |
| 1 −2 6 | 1.7880 | 51.04 | 2 | 175.3 | 2.8 | 71.6 | 6.7 |
| 4 1 3 | 1.7760 | 51.41 | 2 | 94.6 | 0.8 | 78.2 | 8.0 |
| 2 2 6 | 1.7754 | 51.43 | 2 | 392.4 | 13.9 | 194.7 | 49.3 |
| 3 3 −3 | 1.7674 | 51.68 | 2 | 289.3 | 7.5 | 16.5 | 0.4 |
| 2 5 3 | 1.7631 | 51.81 | 2 | 198.9 | 3.5 | 82.9 | 8.8 |
| 1 1 7 | 1.6931 | 54.12 | 2 | 245.5 | 4.8 | 18.7 | 0.4 |
| 3 3 5 | 1.6740 | 54.79 | 2 | 269.0 | 5.7 | 35.1 | 1.4 |
| 0 3 −6 | 1.6705 | 54.92 | 2 | 115.2 | 1.0 | 93.1 | 10.1 |
| −4 2 2 | 1.6635 | 55.17 | 2 | 244.3 | 4.6 | 114.3 | 15.2 |
| 3 0 −5 | 1.6634 | 55.17 | 2 | 250.5 | 4.8 | 50.1 | 2.9 |
| 1 4 −5 | 1.6434 | 55.90 | 2 | 247.3 | 4.6 | 56.9 | 3.7 |
| −3 3 4 | 1.6423 | 55.94 | 2 | 290.2 | 6.3 | 105.7 | 12.7 |
| 4 1 −3 | 1.6402 | 56.02 | 2 | 166.1 | 2.1 | 124.3 | 17.5 |
| 0 6 3 | 1.6361 | 56.18 | 2 | 269.5 | 5.4 | 3.2 | 0.0 |
| 0 6 −2 | 1.6349 | 56.22 | 2 | 51.7 | 0.2 | 92.7 | 9.7 |
| 2 5 −3 | 1.6195 | 56.80 | 2 | 270.0 | 5.3 | 139.2 | 21.5 |
| 1 −5 4 | 1.6179 | 56.86 | 2 | 243.4 | 4.3 | 97.9 | 10.6 |
| 1 1 −7 | 1.5947 | 57.77 | 2 | 356.8 | 8.8 | 123.9 | 16.6 |
| 2 2 −6 | 1.5943 | 57.78 | 2 | 269.4 | 5.0 | 67.5 | 4.9 |
| 4 4 2 | 1.5650 | 58.97 | 2 | 366.8 | 8.9 | 134.8 | 19.0 |
| −1 5 5 | 1.5625 | 59.08 | 2 | 43.8 | 0.1 | 76.8 | 6.2 |
| 3 −3 5 | 1.5560 | 59.35 | 2 | 166.4 | 1.8 | 120.0 | 14.9 |
| 0 6 4 | 1.5508 | 59.57 | 2 | 171.8 | 1.9 | 109.4 | 12.3 |
| 0 6 −3 | 1.5494 | 59.63 | 2 | 300.4 | 5.8 | 73.6 | 5.6 |
| −2 1 7 | 1.4981 | 61.89 | 2 | 233.3 | 3.2 | 92.9 | 8.4 |
| 0 0 8 | 1.4882 | 62.34 | 2 | 195.0 | 2.2 | 153.3 | 22.6 |
| −4 2 4 | 1.4791 | 62.77 | 2 | 104.9 | 0.6 | 75.3 | 5.4 |
| 5 −1 2 | 1.4789 | 62.78 | 2 | 281.3 | 4.6 | 113.6 | 12.3 |
| 5 2 2 | 1.4733 | 63.05 | 2 | 216.0 | 2.7 | 84.6 | 6.8 |
| −5 1 1 | 1.4709 | 63.16 | 2 | 106.6 | 0.6 | 75.9 | 5.4 |
| 4 4 4 | 1.4624 | 63.57 | 2 | 180.9 | 1.8 | 158.4 | 23.5 |
| 1 7 2 | 1.4614 | 63.62 | 2 | 233.0 | 3.0 | 95.1 | 8.4 |
| 4 −2 5 | 1.4574 | 63.81 | 2 | 234.2 | 3.1 | 99.1 | 9.1 |
| 0 6 −4 | 1.4538 | 63.99 | 2 | 204.5 | 2.3 | 86.3 | 6.9 |
| −2 4 6 | 1.4516 | 64.10 | 2 | 206.7 | 2.4 | 85.9 | 6.8 |
| 1 7 −1 | 1.4463 | 64.36 | 2 | 210.3 | 2.4 | 92.6 | 7.9 |
| −1 5 6 | 1.4385 | 64.75 | 2 | 326.6 | 5.7 | 135.3 | 16.7 |
| 5 −1 3 | 1.4377 | 64.80 | 2 | 195.0 | 2.0 | 71.1 | 4.6 |
| 2 −4 6 | 1.4369 | 64.84 | 2 | 174.6 | 1.6 | 111.4 | 11.3 |
| 3 −3 6 | 1.4311 | 65.13 | 2 | 274.0 | 4.0 | 85.4 | 6.6 |
| 1 7 3 | 1.4240 | 65.50 | 2 | 152.2 | 1.2 | 81.1 | 5.9 |
| −3 3 6 | 1.3914 | 67.23 | 2 | 256.9 | 3.3 | 77.7 | 5.2 |
| 5 −1 4 | 1.3808 | 67.82 | 2 | 116.2 | 0.7 | 101.4 | 8.8 |
| 1 7 4 | 1.3708 | 68.38 | 2 | 136.3 | 0.9 | 83.7 | 5.9 |
| −5 1 3 | 1.3659 | 68.66 | 2 | 24.2 | 0.0 | 109.6 | 10.1 |
| 0 6 6 | 1.3576 | 69.14 | 2 | 224.4 | 2.4 | 170.4 | 24.2 |
| 4 −2 6 | 1.3572 | 69.16 | 2 | 218.6 | 2.2 | 159.8 | 21.2 |

### Limits

As a test, six supercells were drawn from the harmonic phonons' own distribution of displacements, with zero-point motion. This is the rms force that the harmonic constants miss in them, as a share of the whole, at the first of 100, 300 and 600 K where it passes 40%. The test's supercell is smaller than the phonons', and has harmonic constants of its own. A large share need not shift an element's mean frequency much.

| T (K) | All atoms of ordering F1-1250 | K | Tl | Rb | P | O |
| --- | --- | --- | --- | --- | --- | --- |
| 300 | 24% | 46% | 41% | 37% | 21% | 26% |

| T (K) | All atoms of ordering F1-287 | Tl | K | Rb | P | O |
| --- | --- | --- | --- | --- | --- | --- |
| 300 | 24% | 42% | 45% | 31% | 22% | 26% |

| T (K) | All atoms of ordering F1-2576 | Rb | Tl | K | P | O |
| --- | --- | --- | --- | --- | --- | --- |
| 300 | 25% | 39% | 40% | 47% | 22% | 27% |

| T (K) | All atoms of ordering F1-1 | O | P | K | Rb | Tl |
| --- | --- | --- | --- | --- | --- | --- |
| 300 | 24% | 26% | 22% | 40% | 34% | 45% |

Texture, absorption, anomalous scattering and diffuse scattering are left out. Each ordering is periodic, so lines that come only from its order would be weaker, broader or absent in a disordered sample. With the force constants interpolated between the supercell's own wave vectors, ordering F1-1250 has imaginary modes down to 0.15i THz, which are left out of any sum that meets them. At q = (0, 0, 1/8) in the conventional cell's reciprocal axes, interpolation gives 0.15i THz, and a supercell that holds that wave vector gives 0.19 THz. So that mode is an artefact of the interpolation. With the force constants interpolated between the supercell's own wave vectors, ordering F1-287 has imaginary modes down to 0.09i THz, which are left out of any sum that meets them. At q = (−1/15, −1/15, 1/15) in the conventional cell's reciprocal axes, interpolation gives 0.09i THz, and a supercell that holds that wave vector gives 0.17 THz. So that mode is an artefact of the interpolation. With the force constants interpolated between the supercell's own wave vectors, ordering F1-2576 has imaginary modes down to 0.11i THz, which are left out of any sum that meets them. At q = (−1/15, −1/15, 1/15) in the conventional cell's reciprocal axes, interpolation gives 0.11i THz, and a supercell that holds that wave vector gives 0.17 THz. So that mode is an artefact of the interpolation. With the force constants interpolated between the supercell's own wave vectors, ordering F1-1 has imaginary modes down to 0.21i THz, which are left out of any sum that meets them. At q = (−1/18, −1/18, 2/9) in the conventional cell's reciprocal axes, interpolation gives 0.21i THz, and a supercell that holds that wave vector gives 0.38 THz. So that mode is an artefact of the interpolation. For K in ordering F1-1250 46% of the rms force isn't harmonic at 300 K, so that element's motion is rough from there. For K in ordering F1-287 45% of the rms force isn't harmonic at 300 K, so that element's motion is rough from there. For K in ordering F1-2576 47% of the rms force isn't harmonic at 300 K, so that element's motion is rough from there. For Tl in ordering F1-1 45% of the rms force isn't harmonic at 300 K, so that element's motion is rough from there. No separate long-range electric term is added to the phonons, so the splitting of longitudinal from transverse optical modes is missing at Γ and rough near it.

## Local structure and the atoms' vibrations of polymorph F1

The phonons here are calculated in the learned interatomic potential that was used for the structure search.

Total scattering and X-ray absorption fine structure see distances between atoms, blurred by vibration. Neighbours tend to move together, so the blur is less than their separate motions would give. For two atoms joined by the unit vector d, the mean square relative displacement is σ² = d·U₁·d + d·U₂·d − 2⟨(d·u₁)(d·u₂)⟩, where U is an atom's own mean square displacement and the last term is summed over all the phonons with their phases.

Polymorph F1 is an ensemble of orderings. This covers ordering F1-1250 (P1, 60 atoms), ordering F1-287 (P1, 60 atoms), ordering F1-2576 (P1, 60 atoms) and ordering F1-1 (P1, 60 atoms), which stand for 39%, 36%, 14% and 11% of its weight at 300 K, each for itself and for any uncalculated orderings that are assigned to it.

### Ordering F1-1250

The phonons are the learned potential's, from a supercell of 2940 atoms and a mesh of 8×6×6 wave vectors. Distances are those of its static structure, with no thermal expansion.

#### Near contacts

Each row is a set of contacts that symmetry makes equal, in the first shell of its two elements. Two elements are listed if their shortest distance is within 1.25 times the larger of their nearest-neighbour distances. A shell ends at the widest gap in their distances that begins within 1.35 times the shortest. σ² is in Å². The last column is the share of the two atoms' separate motion at 300 K that their moving together removes.

| Pair | Length (Å) | In the primitive cell | σ² at 20 K | σ² at 100 K | σ² at 200 K | σ² at 300 K | σ² at 450 K | σ² at 600 K | Correlation |
| --- | --- | --- | --- | --- | --- | --- | --- | --- | --- |
| P–O | 1.479 | 1 | 0.0013 | 0.0013 | 0.0013 | 0.0013 | 0.0014 | 0.0015 | 95% |
| P–O | 1.480 | 1 | 0.0013 | 0.0013 | 0.0013 | 0.0013 | 0.0014 | 0.0015 | 96% |
| P–O | 1.481 | 1 | 0.0013 | 0.0013 | 0.0013 | 0.0013 | 0.0014 | 0.0015 | 95% |
| P–O | 1.481 | 1 | 0.0013 | 0.0013 | 0.0013 | 0.0013 | 0.0014 | 0.0015 | 95% |
| P–O | 1.481 | 1 | 0.0013 | 0.0013 | 0.0013 | 0.0013 | 0.0014 | 0.0015 | 95% |
| P–O | 1.481 | 1 | 0.0013 | 0.0013 | 0.0013 | 0.0013 | 0.0014 | 0.0015 | 95% |
| P–O | 1.482 | 1 | 0.0013 | 0.0013 | 0.0013 | 0.0013 | 0.0014 | 0.0015 | 96% |
| P–O | 1.482 | 1 | 0.0013 | 0.0013 | 0.0013 | 0.0014 | 0.0014 | 0.0015 | 95% |
| P–O | 1.482 | 1 | 0.0013 | 0.0013 | 0.0013 | 0.0013 | 0.0014 | 0.0015 | 95% |
| P–O | 1.482 | 1 | 0.0013 | 0.0013 | 0.0013 | 0.0013 | 0.0014 | 0.0015 | 95% |
| P–O | 1.482 | 1 | 0.0013 | 0.0013 | 0.0013 | 0.0014 | 0.0014 | 0.0015 | 95% |
| P–O | 1.482 | 1 | 0.0013 | 0.0013 | 0.0013 | 0.0014 | 0.0014 | 0.0015 | 96% |
| P–O | 1.483 | 1 | 0.0013 | 0.0013 | 0.0013 | 0.0014 | 0.0014 | 0.0015 | 95% |
| P–O | 1.483 | 1 | 0.0013 | 0.0013 | 0.0013 | 0.0013 | 0.0014 | 0.0015 | 95% |
| P–O | 1.483 | 1 | 0.0013 | 0.0013 | 0.0013 | 0.0014 | 0.0014 | 0.0015 | 95% |
| P–O | 1.483 | 1 | 0.0013 | 0.0013 | 0.0013 | 0.0014 | 0.0014 | 0.0015 | 95% |
| P–O | 1.483 | 1 | 0.0013 | 0.0013 | 0.0013 | 0.0014 | 0.0014 | 0.0015 | 95% |
| P–O | 1.484 | 1 | 0.0013 | 0.0013 | 0.0013 | 0.0014 | 0.0014 | 0.0015 | 95% |
| P–O | 1.485 | 1 | 0.0013 | 0.0013 | 0.0013 | 0.0014 | 0.0014 | 0.0015 | 95% |
| P–O | 1.485 | 1 | 0.0013 | 0.0013 | 0.0013 | 0.0014 | 0.0014 | 0.0015 | 95% |
| P–O | 1.486 | 1 | 0.0013 | 0.0013 | 0.0014 | 0.0014 | 0.0014 | 0.0015 | 95% |
| P–O | 1.486 | 1 | 0.0014 | 0.0014 | 0.0014 | 0.0014 | 0.0014 | 0.0016 | 95% |
| P–O | 1.486 | 1 | 0.0014 | 0.0014 | 0.0014 | 0.0014 | 0.0014 | 0.0016 | 96% |
| P–O | 1.489 | 1 | 0.0014 | 0.0014 | 0.0014 | 0.0014 | 0.0015 | 0.0016 | 95% |
| P–O | 1.604 | 1 | 0.0018 | 0.0018 | 0.0019 | 0.0020 | 0.0022 | 0.0025 | 92% |
| P–O | 1.606 | 1 | 0.0018 | 0.0018 | 0.0019 | 0.0020 | 0.0022 | 0.0025 | 92% |
| P–O | 1.607 | 1 | 0.0018 | 0.0019 | 0.0019 | 0.0020 | 0.0022 | 0.0026 | 93% |
| P–O | 1.607 | 1 | 0.0018 | 0.0018 | 0.0019 | 0.0020 | 0.0022 | 0.0025 | 92% |
| P–O | 1.607 | 1 | 0.0018 | 0.0018 | 0.0019 | 0.0020 | 0.0022 | 0.0026 | 92% |
| P–O | 1.607 | 1 | 0.0018 | 0.0019 | 0.0019 | 0.0020 | 0.0023 | 0.0026 | 93% |
| P–O | 1.607 | 1 | 0.0018 | 0.0018 | 0.0019 | 0.0020 | 0.0022 | 0.0026 | 93% |
| P–O | 1.608 | 1 | 0.0018 | 0.0019 | 0.0019 | 0.0020 | 0.0022 | 0.0026 | 92% |
| P–O | 1.609 | 1 | 0.0018 | 0.0018 | 0.0019 | 0.0020 | 0.0022 | 0.0026 | 92% |
| P–O | 1.609 | 1 | 0.0018 | 0.0019 | 0.0019 | 0.0020 | 0.0022 | 0.0026 | 92% |
| P–O | 1.609 | 1 | 0.0018 | 0.0019 | 0.0019 | 0.0020 | 0.0022 | 0.0026 | 93% |
| P–O | 1.610 | 1 | 0.0019 | 0.0019 | 0.0019 | 0.0020 | 0.0023 | 0.0026 | 93% |
| P–O | 1.610 | 1 | 0.0019 | 0.0019 | 0.0019 | 0.0020 | 0.0022 | 0.0026 | 92% |
| P–O | 1.610 | 1 | 0.0019 | 0.0019 | 0.0019 | 0.0020 | 0.0023 | 0.0026 | 92% |
| P–O | 1.610 | 1 | 0.0019 | 0.0019 | 0.0019 | 0.0020 | 0.0023 | 0.0026 | 93% |
| P–O | 1.611 | 1 | 0.0019 | 0.0019 | 0.0019 | 0.0020 | 0.0023 | 0.0026 | 92% |
| P–O | 1.611 | 1 | 0.0019 | 0.0019 | 0.0019 | 0.0020 | 0.0023 | 0.0026 | 93% |
| P–O | 1.611 | 1 | 0.0019 | 0.0019 | 0.0019 | 0.0020 | 0.0023 | 0.0026 | 92% |
| P–O | 1.612 | 1 | 0.0019 | 0.0019 | 0.0019 | 0.0020 | 0.0023 | 0.0026 | 92% |
| P–O | 1.612 | 1 | 0.0019 | 0.0019 | 0.0019 | 0.0020 | 0.0023 | 0.0026 | 93% |
| P–O | 1.613 | 1 | 0.0019 | 0.0019 | 0.0019 | 0.0020 | 0.0023 | 0.0026 | 92% |
| P–O | 1.614 | 1 | 0.0019 | 0.0019 | 0.0019 | 0.0020 | 0.0023 | 0.0027 | 92% |
| P–O | 1.615 | 1 | 0.0019 | 0.0019 | 0.0019 | 0.0020 | 0.0023 | 0.0027 | 92% |
| P–O | 1.615 | 1 | 0.0019 | 0.0019 | 0.0019 | 0.0020 | 0.0023 | 0.0026 | 92% |
| K–O | 2.726 | 1 | 0.0057 | 0.0079 | 0.0126 | 0.0178 | 0.0258 | 0.0340 | 43% |
| K–O | 2.740 | 1 | 0.0057 | 0.0079 | 0.0127 | 0.0180 | 0.0262 | 0.0345 | 40% |
| K–O | 2.748 | 1 | 0.0076 | 0.0101 | 0.0162 | 0.0230 | 0.0335 | 0.0443 | 59% |
| K–O | 2.763 | 1 | 0.0060 | 0.0086 | 0.0139 | 0.0198 | 0.0289 | 0.0381 | 39% |
| K–O | 2.791 | 1 | 0.0064 | 0.0096 | 0.0161 | 0.0230 | 0.0337 | 0.0445 | 31% |
| K–O | 2.797 | 1 | 0.0082 | 0.0113 | 0.0185 | 0.0265 | 0.0388 | 0.0513 | 53% |
| K–O | 2.803 | 1 | 0.0063 | 0.0093 | 0.0154 | 0.0219 | 0.0321 | 0.0424 | 30% |
| K–O | 2.805 | 1 | 0.0076 | 0.0099 | 0.0157 | 0.0222 | 0.0324 | 0.0427 | 48% |
| K–O | 2.813 | 1 | 0.0084 | 0.0117 | 0.0193 | 0.0276 | 0.0404 | 0.0534 | 51% |
| K–O | 2.814 | 1 | 0.0082 | 0.0112 | 0.0183 | 0.0261 | 0.0382 | 0.0504 | 49% |
| K–O | 2.816 | 1 | 0.0066 | 0.0102 | 0.0171 | 0.0246 | 0.0361 | 0.0477 | 28% |
| K–O | 2.820 | 1 | 0.0080 | 0.0107 | 0.0172 | 0.0245 | 0.0358 | 0.0472 | 46% |
| K–O | 2.825 | 1 | 0.0078 | 0.0104 | 0.0166 | 0.0236 | 0.0345 | 0.0456 | 46% |
| K–O | 2.826 | 1 | 0.0079 | 0.0105 | 0.0169 | 0.0240 | 0.0350 | 0.0462 | 43% |
| K–O | 2.846 | 1 | 0.0091 | 0.0137 | 0.0232 | 0.0335 | 0.0494 | 0.0654 | 43% |
| K–O | 2.847 | 1 | 0.0089 | 0.0131 | 0.0221 | 0.0319 | 0.0469 | 0.0621 | 42% |
| K–O | 2.848 | 1 | 0.0094 | 0.0148 | 0.0255 | 0.0369 | 0.0545 | 0.0722 | 43% |
| K–O | 2.858 | 1 | 0.0073 | 0.0118 | 0.0202 | 0.0292 | 0.0430 | 0.0570 | 25% |
| K–O | 2.865 | 1 | 0.0072 | 0.0117 | 0.0200 | 0.0289 | 0.0424 | 0.0562 | 22% |
| K–O | 2.880 | 1 | 0.0095 | 0.0148 | 0.0255 | 0.0369 | 0.0545 | 0.0722 | 35% |
| K–O | 2.906 | 1 | 0.0086 | 0.0123 | 0.0202 | 0.0290 | 0.0426 | 0.0563 | 33% |
| K–O | 2.911 | 1 | 0.0089 | 0.0130 | 0.0217 | 0.0312 | 0.0459 | 0.0607 | 30% |
| K–O | 2.912 | 1 | 0.0091 | 0.0135 | 0.0228 | 0.0328 | 0.0482 | 0.0638 | 31% |
| K–O | 2.941 | 1 | 0.0098 | 0.0155 | 0.0267 | 0.0387 | 0.0571 | 0.0757 | 25% |
| K–O | 3.109 | 1 | 0.0075 | 0.0120 | 0.0205 | 0.0296 | 0.0435 | 0.0576 | 28% |
| K–O | 3.122 | 1 | 0.0074 | 0.0120 | 0.0206 | 0.0297 | 0.0436 | 0.0577 | 25% |
| K–O | 3.166 | 1 | 0.0078 | 0.0129 | 0.0223 | 0.0322 | 0.0474 | 0.0628 | 24% |
| K–O | 3.170 | 1 | 0.0075 | 0.0123 | 0.0211 | 0.0305 | 0.0448 | 0.0593 | 26% |
| Rb–O | 2.829 | 1 | 0.0046 | 0.0067 | 0.0108 | 0.0153 | 0.0223 | 0.0294 | 49% |
| Rb–O | 2.835 | 1 | 0.0044 | 0.0067 | 0.0111 | 0.0158 | 0.0231 | 0.0304 | 44% |
| Rb–O | 2.840 | 1 | 0.0046 | 0.0069 | 0.0113 | 0.0160 | 0.0234 | 0.0308 | 46% |
| Rb–O | 2.861 | 1 | 0.0048 | 0.0073 | 0.0121 | 0.0173 | 0.0252 | 0.0333 | 43% |
| Rb–O | 2.865 | 1 | 0.0049 | 0.0074 | 0.0123 | 0.0176 | 0.0257 | 0.0339 | 43% |
| Rb–O | 2.869 | 1 | 0.0048 | 0.0075 | 0.0125 | 0.0178 | 0.0261 | 0.0344 | 41% |
| Rb–O | 2.870 | 1 | 0.0048 | 0.0074 | 0.0123 | 0.0176 | 0.0257 | 0.0339 | 41% |
| Rb–O | 2.872 | 1 | 0.0048 | 0.0075 | 0.0125 | 0.0179 | 0.0261 | 0.0345 | 41% |
| Rb–O | 2.874 | 1 | 0.0064 | 0.0089 | 0.0146 | 0.0209 | 0.0306 | 0.0405 | 55% |
| Rb–O | 2.882 | 1 | 0.0061 | 0.0080 | 0.0126 | 0.0178 | 0.0260 | 0.0343 | 53% |
| Rb–O | 2.895 | 1 | 0.0061 | 0.0080 | 0.0127 | 0.0179 | 0.0260 | 0.0343 | 53% |
| Rb–O | 2.908 | 1 | 0.0062 | 0.0083 | 0.0133 | 0.0188 | 0.0274 | 0.0362 | 49% |
| Rb–O | 2.913 | 1 | 0.0066 | 0.0093 | 0.0152 | 0.0217 | 0.0318 | 0.0420 | 51% |
| Rb–O | 2.914 | 1 | 0.0067 | 0.0093 | 0.0152 | 0.0217 | 0.0317 | 0.0419 | 53% |
| Rb–O | 2.918 | 1 | 0.0063 | 0.0084 | 0.0133 | 0.0189 | 0.0275 | 0.0363 | 50% |
| Rb–O | 2.919 | 1 | 0.0068 | 0.0098 | 0.0162 | 0.0233 | 0.0341 | 0.0451 | 50% |
| Rb–O | 2.934 | 1 | 0.0069 | 0.0098 | 0.0162 | 0.0232 | 0.0341 | 0.0450 | 54% |
| Rb–O | 2.954 | 1 | 0.0066 | 0.0092 | 0.0150 | 0.0214 | 0.0313 | 0.0413 | 46% |
| Rb–O | 2.965 | 1 | 0.0077 | 0.0120 | 0.0205 | 0.0296 | 0.0437 | 0.0579 | 51% |
| Rb–O | 2.967 | 1 | 0.0065 | 0.0091 | 0.0147 | 0.0209 | 0.0306 | 0.0404 | 44% |
| Rb–O | 2.969 | 1 | 0.0076 | 0.0120 | 0.0206 | 0.0299 | 0.0441 | 0.0584 | 46% |
| Rb–O | 2.976 | 1 | 0.0075 | 0.0112 | 0.0190 | 0.0273 | 0.0402 | 0.0533 | 46% |
| Rb–O | 2.985 | 1 | 0.0068 | 0.0098 | 0.0161 | 0.0231 | 0.0338 | 0.0447 | 41% |
| Rb–O | 2.999 | 1 | 0.0069 | 0.0101 | 0.0167 | 0.0239 | 0.0351 | 0.0464 | 41% |
| Rb–O | 3.069 | 1 | 0.0055 | 0.0089 | 0.0151 | 0.0216 | 0.0317 | 0.0420 | 39% |
| Rb–O | 3.087 | 1 | 0.0056 | 0.0092 | 0.0155 | 0.0223 | 0.0328 | 0.0433 | 37% |
| Rb–O | 3.126 | 1 | 0.0057 | 0.0097 | 0.0165 | 0.0238 | 0.0350 | 0.0463 | 36% |
| Rb–O | 3.157 | 1 | 0.0058 | 0.0096 | 0.0165 | 0.0238 | 0.0350 | 0.0463 | 34% |
| Tl–O | 2.801 | 1 | 0.0068 | 0.0112 | 0.0194 | 0.0281 | 0.0414 | 0.0549 | 51% |
| Tl–O | 2.821 | 1 | 0.0062 | 0.0097 | 0.0163 | 0.0234 | 0.0344 | 0.0455 | 42% |
| Tl–O | 2.824 | 1 | 0.0070 | 0.0119 | 0.0207 | 0.0300 | 0.0443 | 0.0588 | 44% |
| Tl–O | 2.831 | 1 | 0.0047 | 0.0093 | 0.0165 | 0.0240 | 0.0354 | 0.0469 | 30% |
| Tl–O | 2.839 | 1 | 0.0063 | 0.0104 | 0.0177 | 0.0256 | 0.0377 | 0.0499 | 37% |
| Tl–O | 2.848 | 1 | 0.0046 | 0.0087 | 0.0153 | 0.0222 | 0.0327 | 0.0433 | 36% |
| Tl–O | 2.861 | 1 | 0.0080 | 0.0147 | 0.0264 | 0.0386 | 0.0571 | 0.0758 | 43% |
| Tl–O | 2.865 | 1 | 0.0048 | 0.0095 | 0.0168 | 0.0244 | 0.0360 | 0.0477 | 30% |
| Tl–O | 2.873 | 1 | 0.0073 | 0.0125 | 0.0219 | 0.0318 | 0.0470 | 0.0623 | 41% |
| Tl–O | 2.878 | 1 | 0.0062 | 0.0099 | 0.0167 | 0.0241 | 0.0354 | 0.0468 | 40% |
| Tl–O | 2.891 | 1 | 0.0076 | 0.0138 | 0.0246 | 0.0360 | 0.0533 | 0.0707 | 38% |
| Tl–O | 2.905 | 1 | 0.0066 | 0.0110 | 0.0188 | 0.0272 | 0.0402 | 0.0532 | 34% |
| Tl–O | 2.907 | 1 | 0.0052 | 0.0109 | 0.0197 | 0.0287 | 0.0425 | 0.0563 | 24% |
| Tl–O | 2.913 | 1 | 0.0079 | 0.0148 | 0.0265 | 0.0388 | 0.0575 | 0.0763 | 33% |
| Tl–O | 2.915 | 1 | 0.0049 | 0.0098 | 0.0174 | 0.0253 | 0.0373 | 0.0494 | 27% |
| Tl–O | 2.918 | 1 | 0.0053 | 0.0117 | 0.0212 | 0.0310 | 0.0458 | 0.0608 | 23% |
| Tl–O | 2.932 | 1 | 0.0077 | 0.0141 | 0.0251 | 0.0367 | 0.0543 | 0.0721 | 34% |
| Tl–O | 2.937 | 1 | 0.0047 | 0.0098 | 0.0176 | 0.0257 | 0.0380 | 0.0503 | 24% |
| Tl–O | 2.938 | 1 | 0.0071 | 0.0129 | 0.0226 | 0.0329 | 0.0486 | 0.0644 | 31% |
| Tl–O | 2.940 | 1 | 0.0055 | 0.0124 | 0.0226 | 0.0330 | 0.0490 | 0.0650 | 21% |
| Tl–O | 2.976 | 1 | 0.0071 | 0.0129 | 0.0226 | 0.0329 | 0.0486 | 0.0645 | 25% |
| Tl–O | 2.989 | 1 | 0.0072 | 0.0135 | 0.0240 | 0.0349 | 0.0517 | 0.0686 | 25% |
| Tl–O | 3.018 | 1 | 0.0068 | 0.0118 | 0.0205 | 0.0297 | 0.0438 | 0.0581 | 28% |
| Tl–O | 3.022 | 1 | 0.0096 | 0.0209 | 0.0386 | 0.0569 | 0.0847 | 0.1126 | 19% |
| Tl–O | 3.125 | 1 | 0.0047 | 0.0087 | 0.0150 | 0.0217 | 0.0319 | 0.0421 | 39% |
| Tl–O | 3.138 | 1 | 0.0049 | 0.0090 | 0.0156 | 0.0226 | 0.0332 | 0.0439 | 36% |
| Tl–O | 3.157 | 1 | 0.0049 | 0.0093 | 0.0162 | 0.0235 | 0.0346 | 0.0458 | 35% |
| Tl–O | 3.161 | 1 | 0.0049 | 0.0095 | 0.0167 | 0.0242 | 0.0357 | 0.0472 | 36% |
| Rb–P | 3.465 | 1 | 0.0040 | 0.0068 | 0.0120 | 0.0174 | 0.0256 | 0.0340 | 46% |
| Rb–P | 3.479 | 1 | 0.0041 | 0.0071 | 0.0126 | 0.0183 | 0.0271 | 0.0359 | 45% |
| Rb–P | 3.498 | 1 | 0.0039 | 0.0068 | 0.0118 | 0.0172 | 0.0253 | 0.0335 | 47% |
| Rb–P | 3.558 | 1 | 0.0041 | 0.0072 | 0.0128 | 0.0186 | 0.0274 | 0.0364 | 41% |
| Rb–P | 3.573 | 1 | 0.0036 | 0.0054 | 0.0092 | 0.0132 | 0.0194 | 0.0256 | 62% |
| Rb–P | 3.577 | 1 | 0.0042 | 0.0074 | 0.0131 | 0.0190 | 0.0281 | 0.0373 | 43% |
| Rb–P | 3.578 | 1 | 0.0044 | 0.0081 | 0.0144 | 0.0210 | 0.0311 | 0.0413 | 39% |
| Rb–P | 3.585 | 1 | 0.0042 | 0.0076 | 0.0134 | 0.0196 | 0.0289 | 0.0383 | 43% |
| Rb–P | 3.602 | 1 | 0.0038 | 0.0060 | 0.0103 | 0.0149 | 0.0220 | 0.0291 | 60% |
| Rb–P | 3.608 | 1 | 0.0039 | 0.0061 | 0.0106 | 0.0153 | 0.0225 | 0.0299 | 58% |
| Rb–P | 3.609 | 1 | 0.0043 | 0.0080 | 0.0142 | 0.0207 | 0.0307 | 0.0407 | 40% |
| Rb–P | 3.629 | 1 | 0.0040 | 0.0065 | 0.0113 | 0.0164 | 0.0241 | 0.0320 | 60% |
| Rb–P | 3.729 | 1 | 0.0038 | 0.0062 | 0.0108 | 0.0156 | 0.0230 | 0.0304 | 53% |
| Rb–P | 3.762 | 1 | 0.0038 | 0.0062 | 0.0108 | 0.0157 | 0.0231 | 0.0306 | 53% |
| Rb–P | 3.797 | 1 | 0.0040 | 0.0068 | 0.0119 | 0.0173 | 0.0256 | 0.0339 | 52% |
| Rb–P | 3.816 | 1 | 0.0037 | 0.0060 | 0.0103 | 0.0149 | 0.0219 | 0.0290 | 56% |
| Rb–P | 4.130 | 1 | 0.0038 | 0.0065 | 0.0114 | 0.0165 | 0.0243 | 0.0322 | 42% |
| Rb–P | 4.152 | 1 | 0.0040 | 0.0070 | 0.0124 | 0.0180 | 0.0265 | 0.0352 | 37% |
| Rb–P | 4.166 | 1 | 0.0038 | 0.0065 | 0.0114 | 0.0166 | 0.0244 | 0.0324 | 41% |
| Rb–P | 4.172 | 1 | 0.0040 | 0.0070 | 0.0123 | 0.0179 | 0.0265 | 0.0351 | 38% |
| Rb–P | 4.194 | 1 | 0.0041 | 0.0072 | 0.0128 | 0.0186 | 0.0275 | 0.0364 | 38% |
| Rb–P | 4.202 | 1 | 0.0040 | 0.0071 | 0.0124 | 0.0181 | 0.0268 | 0.0355 | 36% |
| Rb–P | 4.212 | 1 | 0.0040 | 0.0069 | 0.0121 | 0.0176 | 0.0259 | 0.0344 | 38% |
| Rb–P | 4.216 | 1 | 0.0038 | 0.0064 | 0.0112 | 0.0163 | 0.0240 | 0.0318 | 41% |
| Rb–P | 4.297 | 1 | 0.0051 | 0.0103 | 0.0189 | 0.0278 | 0.0412 | 0.0548 | 23% |
| Rb–P | 4.312 | 1 | 0.0050 | 0.0102 | 0.0186 | 0.0272 | 0.0404 | 0.0537 | 25% |
| Rb–P | 4.365 | 1 | 0.0052 | 0.0107 | 0.0197 | 0.0289 | 0.0429 | 0.0570 | 21% |
| Rb–P | 4.414 | 1 | 0.0051 | 0.0104 | 0.0190 | 0.0279 | 0.0415 | 0.0551 | 23% |
| Tl–P | 3.445 | 1 | 0.0034 | 0.0067 | 0.0121 | 0.0177 | 0.0262 | 0.0347 | 47% |
| Tl–P | 3.468 | 1 | 0.0034 | 0.0069 | 0.0126 | 0.0184 | 0.0272 | 0.0361 | 44% |
| Tl–P | 3.478 | 1 | 0.0036 | 0.0076 | 0.0138 | 0.0203 | 0.0301 | 0.0399 | 41% |
| Tl–P | 3.512 | 1 | 0.0036 | 0.0077 | 0.0141 | 0.0207 | 0.0306 | 0.0407 | 40% |
| Tl–P | 3.544 | 1 | 0.0032 | 0.0060 | 0.0107 | 0.0156 | 0.0231 | 0.0306 | 59% |
| Tl–P | 3.546 | 1 | 0.0032 | 0.0060 | 0.0106 | 0.0155 | 0.0229 | 0.0303 | 61% |
| Tl–P | 3.550 | 1 | 0.0038 | 0.0082 | 0.0151 | 0.0223 | 0.0330 | 0.0438 | 36% |
| Tl–P | 3.563 | 1 | 0.0039 | 0.0086 | 0.0158 | 0.0233 | 0.0345 | 0.0459 | 35% |
| Tl–P | 3.563 | 1 | 0.0038 | 0.0083 | 0.0153 | 0.0225 | 0.0334 | 0.0444 | 38% |
| Tl–P | 3.570 | 1 | 0.0035 | 0.0069 | 0.0125 | 0.0183 | 0.0270 | 0.0359 | 58% |
| Tl–P | 3.576 | 1 | 0.0033 | 0.0063 | 0.0112 | 0.0164 | 0.0243 | 0.0322 | 56% |
| Tl–P | 3.585 | 1 | 0.0040 | 0.0093 | 0.0172 | 0.0253 | 0.0376 | 0.0500 | 33% |
| Tl–P | 3.716 | 1 | 0.0036 | 0.0076 | 0.0138 | 0.0203 | 0.0302 | 0.0400 | 48% |
| Tl–P | 3.757 | 1 | 0.0037 | 0.0079 | 0.0144 | 0.0212 | 0.0315 | 0.0418 | 45% |
| Tl–P | 3.764 | 1 | 0.0037 | 0.0081 | 0.0150 | 0.0221 | 0.0328 | 0.0435 | 44% |
| Tl–P | 3.805 | 1 | 0.0043 | 0.0104 | 0.0195 | 0.0288 | 0.0429 | 0.0570 | 34% |
| Tl–P | 4.152 | 1 | 0.0039 | 0.0090 | 0.0167 | 0.0246 | 0.0366 | 0.0486 | 28% |
| Tl–P | 4.159 | 1 | 0.0039 | 0.0093 | 0.0173 | 0.0255 | 0.0379 | 0.0503 | 25% |
| Tl–P | 4.176 | 1 | 0.0039 | 0.0092 | 0.0172 | 0.0254 | 0.0377 | 0.0501 | 25% |
| Tl–P | 4.207 | 1 | 0.0041 | 0.0102 | 0.0190 | 0.0281 | 0.0418 | 0.0555 | 22% |
| Tl–P | 4.211 | 1 | 0.0039 | 0.0092 | 0.0170 | 0.0251 | 0.0373 | 0.0496 | 23% |
| Tl–P | 4.218 | 1 | 0.0046 | 0.0121 | 0.0229 | 0.0340 | 0.0506 | 0.0673 | 17% |
| Tl–P | 4.224 | 1 | 0.0043 | 0.0108 | 0.0204 | 0.0301 | 0.0449 | 0.0597 | 20% |
| Tl–P | 4.302 | 1 | 0.0040 | 0.0096 | 0.0179 | 0.0264 | 0.0392 | 0.0521 | 21% |
| Tl–P | 4.387 | 1 | 0.0042 | 0.0097 | 0.0181 | 0.0267 | 0.0397 | 0.0527 | 26% |
| Tl–P | 4.439 | 1 | 0.0042 | 0.0096 | 0.0179 | 0.0264 | 0.0392 | 0.0521 | 26% |
| Tl–P | 4.453 | 1 | 0.0042 | 0.0099 | 0.0184 | 0.0271 | 0.0403 | 0.0535 | 24% |
| Tl–P | 4.477 | 1 | 0.0044 | 0.0107 | 0.0200 | 0.0296 | 0.0440 | 0.0585 | 22% |

Where a shell is narrow, a measurement sees its thermal σ² and the static variance of its lengths added together. By kind, and split at any gap of over 0.2 Å, these are:

| Pair | Contacts in the primitive cell | Mean length (Å) | Static variance (Å²) | Thermal σ² at 20 K (Å²) | At 300 K | Range of lengths (Å) | Range of σ² at 300 K |
| --- | --- | --- | --- | --- | --- | --- | --- |
| P–O | 48 | 1.546 | 0.0040 | 0.0016 | 0.0017 | 1.479 to 1.615 | 0.0013 to 0.0020 |
| K–O | 28 | 2.874 | 0.0146 | 0.0078 | 0.0276 | 2.726 to 3.170 | 0.0178 to 0.0387 |
| Rb–O | 28 | 2.938 | 0.0072 | 0.0060 | 0.0210 | 2.829 to 3.157 | 0.0153 to 0.0299 |
| Tl–O | 28 | 2.937 | 0.0104 | 0.0062 | 0.0298 | 2.801 to 3.161 | 0.0217 to 0.0569 |
| Rb–P from 3.46 Å | 16 | 3.617 | 0.0107 | 0.0040 | 0.0172 | 3.465 to 3.816 | 0.0132 to 0.0210 |
| Rb–P from 4.13 Å | 12 | 4.236 | 0.0074 | 0.0043 | 0.0209 | 4.130 to 4.414 | 0.0163 to 0.0289 |
| Tl–P from 3.44 Å | 16 | 3.590 | 0.0114 | 0.0036 | 0.0205 | 3.445 to 3.805 | 0.0155 to 0.0288 |
| Tl–P from 4.15 Å | 12 | 4.284 | 0.0137 | 0.0041 | 0.0274 | 4.152 to 4.477 | 0.0246 to 0.0340 |

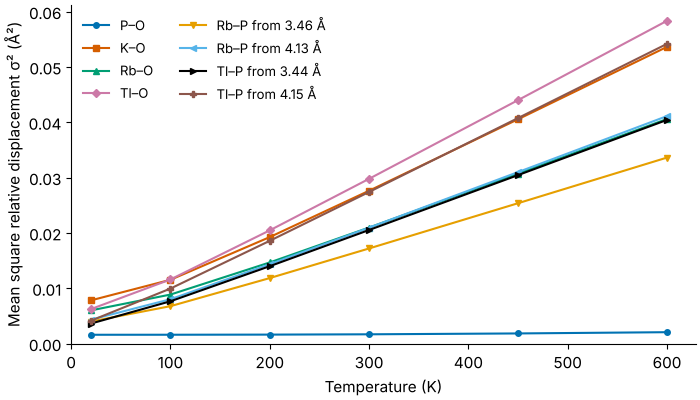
The mean σ² of each kind of near contact in ordering F1-1250. A stiff bond has a small value that rises slowly.

#### Pair distribution

Every pair within 13.5 Å adds a Gaussian of variance σ² at its distance. With ρᵢⱼ(r) the pairs of two elements per Å and per atom, each counted from both of its atoms, ρ the atoms per Å³ and w an element's weight, G(r) = Σ wᵢ·wⱼ·ρᵢⱼ(r)/(⟨w⟩²·r) − 4πr·ρ. Here ρ = 1/15.628. For X-rays w is taken as the atomic number, and for neutrons it is the natural element's scattering length in pymatgen's table. At 300 K, in 1/Å²:

| r (Å) | X-rays | neutrons |
| --- | --- | --- |
| 1.20 | −0.96 | −0.96 |
| 1.30 | −1.05 | −1.05 |
| 1.40 | −0.92 | −0.70 |
| 1.50 | 1.06 | 3.58 |
| 1.60 | 0.55 | 2.58 |
| 1.70 | −1.14 | −0.88 |
| 1.80 | −1.45 | −1.45 |
| 1.90 | −1.53 | −1.53 |
| 2.00 | −1.61 | −1.61 |
| 2.10 | −1.69 | −1.69 |
| 2.20 | −1.77 | −1.77 |
| 2.30 | −1.82 | −1.76 |
| 2.40 | −1.50 | −0.20 |
| 2.50 | −0.75 | 2.85 |
| 2.60 | −0.80 | 1.34 |
| 2.70 | −0.68 | −0.63 |
| 2.80 | 0.20 | 0.10 |
| 2.90 | 1.06 | 1.10 |
| 3.00 | 0.11 | 0.36 |
| 3.10 | −0.71 | −0.28 |
| 3.20 | −0.97 | −0.33 |
| 3.30 | −0.56 | 0.20 |
| 3.40 | 0.20 | 0.47 |
| 3.50 | 0.93 | 0.44 |
| 3.60 | 1.24 | 0.54 |
| 3.70 | 1.00 | 0.45 |
| 3.80 | 0.66 | 0.10 |
| 3.90 | 0.74 | −0.14 |
| 4.00 | 1.66 | 0.60 |
| 4.10 | 2.27 | 0.49 |
| 4.20 | 2.24 | −0.17 |
| 4.30 | 1.66 | −0.62 |
| 4.40 | 0.69 | −0.90 |
| 4.50 | −0.16 | −0.76 |
| 4.60 | −0.60 | −0.64 |
| 4.70 | −0.58 | −0.90 |
| 4.80 | −0.10 | −0.82 |
| 4.90 | 0.45 | −0.32 |
| 5.00 | 0.53 | 0.06 |
| 5.10 | 0.06 | 0.24 |
| 5.20 | −0.63 | 0.32 |
| 5.30 | −1.20 | 0.39 |
| 5.40 | −1.65 | 0.30 |
| 5.50 | −2.02 | 0.02 |
| 5.60 | −2.24 | −0.31 |
| 5.70 | −2.24 | −0.55 |
| 5.80 | −1.95 | −0.61 |
| 5.90 | −1.38 | −0.42 |
| 6.00 | −0.72 | −0.06 |
| 6.10 | −0.26 | 0.23 |
| 6.20 | −0.03 | 0.31 |
| 6.30 | 0.27 | 0.36 |
| 6.40 | 0.74 | 0.53 |
| 6.50 | 1.01 | 0.59 |
| 6.60 | 0.72 | 0.28 |
| 6.70 | 0.11 | −0.26 |
| 6.80 | −0.23 | −0.66 |
| 6.90 | −0.10 | −0.77 |
| 7.00 | 0.27 | −0.66 |
| 7.10 | 0.70 | −0.37 |
| 7.20 | 1.19 | 0.16 |
| 7.30 | 1.73 | 0.89 |
| 7.40 | 2.14 | 1.55 |
| 7.50 | 2.21 | 1.83 |
| 7.60 | 1.88 | 1.66 |
| 7.70 | 1.22 | 1.18 |
| 7.80 | 0.44 | 0.62 |
| 7.90 | −0.11 | 0.23 |
| 8.00 | −0.24 | 0.08 |

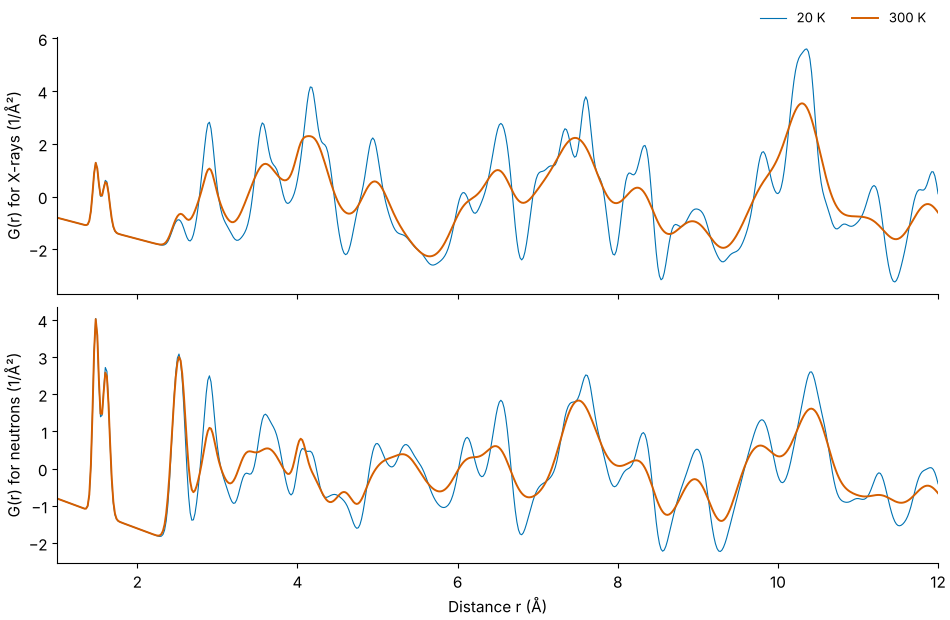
The reduced pair distribution function of ordering F1-1250 at 20 and 300 K, weighted for X-rays and for neutrons. The peaks' widths come from harmonic vibration alone, with no instrument's blur.

#### Kinetic energies and isotopes

An atom's kinetic energy K is half of its share of every mode's energy, and its mean force constant is its mass times its mean square angular frequency. K exceeds the classical 3kT/2 by an amount that, when hot, goes as the force constant over the mass, so among one element's sites the stiffest draws the heavy isotopes most. Modes too soft to count elsewhere are given their classical energy here. For a nominal isotope one unit heavier than the element's mean mass m, whether or not it has one, ln β = (K/kT − 3/2)/(m + 1), to first order in the mass. For the first site below at 300 K that is (64.147/25.852 − 1.5)/(16.00 + 1) = 57.73×10⁻³. Between two phases at equilibrium the difference of their 1000 ln β is the vibrational part of the fractionation, per thousand. In the heaviest elements the nucleus's size matters more.

| Element | Atoms | Nearest neighbour (Å) | K at 20 K (meV) | K at 300 K | K at 600 K | Force constant (N/m) | 1000 ln β at 300 K | At 600 K |
| --- | --- | --- | --- | --- | --- | --- | --- | --- |
| O | 1 | 1.607 | 53.035 | 64.147 | 92.338 | 401 | 57.73 | 16.82 |
| O | 1 | 1.609 | 53.208 | 64.308 | 92.442 | 404 | 58.09 | 16.94 |
| O | 1 | 1.607 | 53.384 | 64.471 | 92.559 | 407 | 58.46 | 17.07 |
| O | 1 | 1.608 | 53.262 | 64.202 | 92.345 | 401 | 57.85 | 16.83 |
| O | 1 | 1.483 | 45.436 | 60.672 | 90.913 | 374 | 49.82 | 15.20 |
| O | 1 | 1.483 | 45.932 | 60.903 | 91.043 | 377 | 50.35 | 15.35 |
| O | 1 | 1.482 | 45.982 | 61.028 | 91.139 | 380 | 50.63 | 15.45 |
| O | 1 | 1.489 | 45.137 | 60.314 | 90.622 | 364 | 49.01 | 14.87 |
| O | 1 | 1.483 | 45.149 | 60.495 | 90.797 | 370 | 49.42 | 15.07 |
| O | 1 | 1.483 | 45.309 | 60.673 | 90.929 | 374 | 49.82 | 15.21 |
| O | 1 | 1.482 | 45.188 | 60.648 | 90.915 | 374 | 49.77 | 15.20 |
| O | 1 | 1.481 | 45.853 | 60.900 | 91.071 | 378 | 50.34 | 15.38 |
| O | 1 | 1.604 | 53.703 | 64.600 | 92.634 | 409 | 58.76 | 17.16 |
| O | 1 | 1.610 | 53.150 | 64.215 | 92.381 | 402 | 57.88 | 16.87 |
| O | 1 | 1.611 | 53.200 | 64.196 | 92.351 | 401 | 57.84 | 16.83 |
| O | 1 | 1.607 | 53.355 | 64.347 | 92.447 | 404 | 58.18 | 16.94 |
| O | 1 | 1.486 | 44.816 | 60.290 | 90.627 | 365 | 48.95 | 14.87 |
| O | 1 | 1.482 | 46.080 | 61.063 | 91.171 | 381 | 50.71 | 15.49 |
| O | 1 | 1.482 | 45.670 | 60.797 | 90.979 | 375 | 50.11 | 15.27 |
| O | 1 | 1.486 | 45.211 | 60.381 | 90.672 | 366 | 49.16 | 14.92 |
| O | 1 | 1.479 | 45.862 | 61.088 | 91.226 | 384 | 50.77 | 15.55 |
| O | 1 | 1.483 | 45.169 | 60.501 | 90.801 | 370 | 49.43 | 15.07 |
| O | 1 | 1.481 | 45.933 | 60.995 | 91.145 | 381 | 50.56 | 15.46 |
| O | 1 | 1.482 | 44.969 | 60.584 | 90.883 | 373 | 49.62 | 15.16 |
| O | 1 | 1.607 | 52.811 | 64.218 | 92.436 | 404 | 57.89 | 16.93 |
| O | 1 | 1.606 | 53.472 | 64.474 | 92.550 | 407 | 58.47 | 17.06 |
| O | 1 | 1.610 | 53.038 | 64.123 | 92.304 | 400 | 57.67 | 16.78 |
| O | 1 | 1.609 | 53.158 | 64.295 | 92.431 | 403 | 58.06 | 16.92 |
| O | 1 | 1.486 | 45.267 | 60.472 | 90.747 | 368 | 49.36 | 15.01 |
| O | 1 | 1.485 | 45.734 | 60.746 | 90.923 | 373 | 49.99 | 15.21 |
| O | 1 | 1.485 | 45.675 | 60.677 | 90.889 | 372 | 49.83 | 15.17 |
| O | 1 | 1.482 | 45.982 | 60.926 | 91.049 | 377 | 50.40 | 15.35 |
| O | 1 | 1.480 | 45.423 | 60.810 | 91.030 | 378 | 50.13 | 15.33 |
| O | 1 | 1.481 | 45.388 | 60.703 | 90.952 | 375 | 49.89 | 15.24 |
| O | 1 | 1.484 | 45.068 | 60.489 | 90.794 | 370 | 49.40 | 15.06 |
| O | 1 | 1.481 | 45.251 | 60.754 | 91.001 | 377 | 50.01 | 15.30 |
| P | 1 | 1.483 | 59.010 | 70.297 | 96.840 | 1044 | 38.13 | 11.66 |
| P | 1 | 1.483 | 59.354 | 70.635 | 97.094 | 1060 | 38.54 | 11.82 |
| P | 1 | 1.482 | 59.587 | 70.811 | 97.203 | 1066 | 38.75 | 11.88 |
| P | 1 | 1.481 | 59.417 | 70.569 | 97.015 | 1054 | 38.46 | 11.77 |
| P | 1 | 1.479 | 59.409 | 70.666 | 97.131 | 1063 | 38.58 | 11.84 |
| P | 1 | 1.482 | 59.489 | 70.678 | 97.113 | 1060 | 38.59 | 11.83 |
| P | 1 | 1.481 | 59.455 | 70.651 | 97.103 | 1060 | 38.56 | 11.82 |
| P | 1 | 1.482 | 59.245 | 70.514 | 96.979 | 1052 | 38.39 | 11.75 |
| P | 1 | 1.480 | 59.302 | 70.605 | 97.053 | 1056 | 38.50 | 11.79 |
| P | 1 | 1.481 | 59.527 | 70.713 | 97.131 | 1061 | 38.64 | 11.84 |
| P | 1 | 1.482 | 59.314 | 70.592 | 97.056 | 1057 | 38.49 | 11.80 |
| P | 1 | 1.481 | 59.433 | 70.694 | 97.132 | 1062 | 38.61 | 11.84 |
| K | 1 | 2.803 | 10.203 | 39.746 | 78.045 | 30 | 0.93 | 0.24 |
| K | 1 | 2.740 | 10.896 | 39.882 | 78.114 | 35 | 1.06 | 0.27 |
| K | 1 | 2.763 | 10.560 | 39.819 | 78.082 | 33 | 1.00 | 0.25 |
| K | 1 | 2.726 | 11.131 | 39.935 | 78.141 | 36 | 1.12 | 0.28 |
| Rb | 1 | 2.869 | 8.076 | 39.399 | 77.869 | 43 | 0.28 | 0.07 |
| Rb | 1 | 2.840 | 8.065 | 39.399 | 77.869 | 43 | 0.28 | 0.07 |
| Rb | 1 | 2.829 | 8.124 | 39.412 | 77.875 | 43 | 0.28 | 0.07 |
| Rb | 1 | 2.835 | 8.094 | 39.400 | 77.870 | 43 | 0.28 | 0.07 |
| Tl | 1 | 2.865 | 4.793 | 38.981 | 77.659 | 34 | 0.04 | 0.01 |
| Tl | 1 | 2.821 | 4.787 | 38.982 | 77.659 | 34 | 0.04 | 0.01 |
| Tl | 1 | 2.824 | 4.737 | 38.976 | 77.657 | 33 | 0.04 | 0.01 |
| Tl | 1 | 2.801 | 4.918 | 38.996 | 77.666 | 36 | 0.04 | 0.01 |

### Ordering F1-287

The phonons are the learned potential's, from a supercell of 2940 atoms and a mesh of 8×6×6 wave vectors. Distances are those of its static structure, with no thermal expansion.

#### Near contacts

Each row is a set of contacts that symmetry makes equal, in the first shell of its two elements. Two elements are listed if their shortest distance is within 1.25 times the larger of their nearest-neighbour distances. A shell ends at the widest gap in their distances that begins within 1.35 times the shortest. σ² is in Å². The last column is the share of the two atoms' separate motion at 300 K that their moving together removes.

| Pair | Length (Å) | In the primitive cell | σ² at 20 K | σ² at 100 K | σ² at 200 K | σ² at 300 K | σ² at 450 K | σ² at 600 K | Correlation |
| --- | --- | --- | --- | --- | --- | --- | --- | --- | --- |
| P–O | 1.480 | 1 | 0.0013 | 0.0013 | 0.0013 | 0.0013 | 0.0014 | 0.0015 | 95% |
| P–O | 1.481 | 1 | 0.0013 | 0.0013 | 0.0013 | 0.0013 | 0.0014 | 0.0015 | 95% |
| P–O | 1.481 | 1 | 0.0013 | 0.0013 | 0.0013 | 0.0013 | 0.0014 | 0.0015 | 95% |
| P–O | 1.481 | 1 | 0.0013 | 0.0013 | 0.0013 | 0.0013 | 0.0014 | 0.0015 | 95% |
| P–O | 1.481 | 1 | 0.0013 | 0.0013 | 0.0013 | 0.0013 | 0.0014 | 0.0015 | 95% |
| P–O | 1.482 | 1 | 0.0013 | 0.0013 | 0.0013 | 0.0013 | 0.0014 | 0.0015 | 95% |
| P–O | 1.482 | 1 | 0.0013 | 0.0013 | 0.0013 | 0.0013 | 0.0014 | 0.0015 | 95% |
| P–O | 1.482 | 1 | 0.0013 | 0.0013 | 0.0013 | 0.0013 | 0.0014 | 0.0015 | 95% |
| P–O | 1.482 | 1 | 0.0013 | 0.0013 | 0.0013 | 0.0013 | 0.0014 | 0.0015 | 95% |
| P–O | 1.482 | 1 | 0.0013 | 0.0013 | 0.0013 | 0.0014 | 0.0014 | 0.0015 | 95% |
| P–O | 1.482 | 1 | 0.0013 | 0.0013 | 0.0013 | 0.0014 | 0.0014 | 0.0015 | 95% |
| P–O | 1.482 | 1 | 0.0013 | 0.0013 | 0.0013 | 0.0014 | 0.0014 | 0.0015 | 95% |
| P–O | 1.482 | 1 | 0.0013 | 0.0013 | 0.0013 | 0.0013 | 0.0014 | 0.0015 | 95% |
| P–O | 1.482 | 1 | 0.0013 | 0.0013 | 0.0013 | 0.0013 | 0.0014 | 0.0015 | 94% |
| P–O | 1.483 | 1 | 0.0013 | 0.0013 | 0.0013 | 0.0013 | 0.0014 | 0.0015 | 95% |
| P–O | 1.483 | 1 | 0.0013 | 0.0013 | 0.0013 | 0.0014 | 0.0014 | 0.0015 | 96% |
| P–O | 1.483 | 1 | 0.0013 | 0.0013 | 0.0013 | 0.0014 | 0.0014 | 0.0015 | 94% |
| P–O | 1.484 | 1 | 0.0013 | 0.0013 | 0.0013 | 0.0014 | 0.0014 | 0.0015 | 95% |
| P–O | 1.485 | 1 | 0.0013 | 0.0013 | 0.0013 | 0.0014 | 0.0014 | 0.0015 | 95% |
| P–O | 1.485 | 1 | 0.0013 | 0.0013 | 0.0013 | 0.0014 | 0.0014 | 0.0015 | 94% |
| P–O | 1.486 | 1 | 0.0013 | 0.0014 | 0.0014 | 0.0014 | 0.0014 | 0.0015 | 94% |
| P–O | 1.487 | 1 | 0.0014 | 0.0014 | 0.0014 | 0.0014 | 0.0014 | 0.0016 | 95% |
| P–O | 1.488 | 1 | 0.0014 | 0.0014 | 0.0014 | 0.0014 | 0.0015 | 0.0016 | 95% |
| P–O | 1.488 | 1 | 0.0014 | 0.0014 | 0.0014 | 0.0014 | 0.0015 | 0.0016 | 95% |
| P–O | 1.604 | 1 | 0.0018 | 0.0018 | 0.0019 | 0.0020 | 0.0022 | 0.0025 | 92% |
| P–O | 1.604 | 1 | 0.0018 | 0.0018 | 0.0019 | 0.0020 | 0.0022 | 0.0025 | 92% |
| P–O | 1.605 | 1 | 0.0018 | 0.0018 | 0.0019 | 0.0020 | 0.0022 | 0.0026 | 93% |
| P–O | 1.607 | 1 | 0.0018 | 0.0018 | 0.0019 | 0.0020 | 0.0022 | 0.0025 | 92% |
| P–O | 1.608 | 1 | 0.0018 | 0.0019 | 0.0019 | 0.0020 | 0.0023 | 0.0026 | 92% |
| P–O | 1.608 | 1 | 0.0018 | 0.0019 | 0.0019 | 0.0020 | 0.0022 | 0.0026 | 92% |
| P–O | 1.608 | 1 | 0.0018 | 0.0019 | 0.0019 | 0.0020 | 0.0022 | 0.0026 | 92% |
| P–O | 1.608 | 1 | 0.0018 | 0.0019 | 0.0019 | 0.0020 | 0.0022 | 0.0026 | 92% |
| P–O | 1.609 | 1 | 0.0018 | 0.0019 | 0.0019 | 0.0020 | 0.0022 | 0.0026 | 92% |
| P–O | 1.609 | 1 | 0.0019 | 0.0019 | 0.0019 | 0.0020 | 0.0023 | 0.0026 | 92% |
| P–O | 1.610 | 1 | 0.0019 | 0.0019 | 0.0019 | 0.0020 | 0.0022 | 0.0026 | 92% |
| P–O | 1.610 | 1 | 0.0019 | 0.0019 | 0.0019 | 0.0020 | 0.0023 | 0.0026 | 92% |
| P–O | 1.610 | 1 | 0.0019 | 0.0019 | 0.0019 | 0.0020 | 0.0023 | 0.0026 | 92% |
| P–O | 1.610 | 1 | 0.0019 | 0.0019 | 0.0019 | 0.0020 | 0.0022 | 0.0026 | 92% |
| P–O | 1.610 | 1 | 0.0019 | 0.0019 | 0.0019 | 0.0020 | 0.0023 | 0.0026 | 93% |
| P–O | 1.610 | 1 | 0.0018 | 0.0019 | 0.0019 | 0.0020 | 0.0022 | 0.0026 | 92% |
| P–O | 1.611 | 1 | 0.0019 | 0.0019 | 0.0019 | 0.0020 | 0.0023 | 0.0026 | 92% |
| P–O | 1.611 | 1 | 0.0019 | 0.0019 | 0.0019 | 0.0020 | 0.0023 | 0.0026 | 91% |
| P–O | 1.611 | 1 | 0.0019 | 0.0019 | 0.0019 | 0.0020 | 0.0023 | 0.0026 | 92% |
| P–O | 1.611 | 1 | 0.0019 | 0.0019 | 0.0019 | 0.0020 | 0.0023 | 0.0026 | 93% |
| P–O | 1.613 | 1 | 0.0019 | 0.0019 | 0.0019 | 0.0020 | 0.0023 | 0.0027 | 93% |
| P–O | 1.615 | 1 | 0.0019 | 0.0019 | 0.0019 | 0.0020 | 0.0023 | 0.0027 | 92% |
| P–O | 1.615 | 1 | 0.0019 | 0.0019 | 0.0019 | 0.0020 | 0.0023 | 0.0026 | 92% |
| P–O | 1.616 | 1 | 0.0019 | 0.0019 | 0.0019 | 0.0020 | 0.0023 | 0.0027 | 92% |
| K–O | 2.745 | 1 | 0.0057 | 0.0080 | 0.0129 | 0.0183 | 0.0266 | 0.0351 | 36% |
| K–O | 2.752 | 1 | 0.0060 | 0.0083 | 0.0134 | 0.0189 | 0.0276 | 0.0364 | 37% |
| K–O | 2.768 | 1 | 0.0078 | 0.0104 | 0.0167 | 0.0238 | 0.0347 | 0.0459 | 56% |
| K–O | 2.773 | 1 | 0.0078 | 0.0103 | 0.0166 | 0.0235 | 0.0344 | 0.0454 | 55% |
| K–O | 2.776 | 1 | 0.0062 | 0.0090 | 0.0147 | 0.0210 | 0.0307 | 0.0405 | 35% |
| K–O | 2.786 | 1 | 0.0075 | 0.0096 | 0.0152 | 0.0214 | 0.0312 | 0.0411 | 46% |
| K–O | 2.792 | 1 | 0.0077 | 0.0102 | 0.0163 | 0.0230 | 0.0336 | 0.0444 | 50% |
| K–O | 2.795 | 1 | 0.0064 | 0.0096 | 0.0159 | 0.0228 | 0.0334 | 0.0441 | 28% |
| K–O | 2.802 | 1 | 0.0078 | 0.0103 | 0.0163 | 0.0231 | 0.0338 | 0.0446 | 45% |
| K–O | 2.804 | 1 | 0.0066 | 0.0099 | 0.0165 | 0.0237 | 0.0347 | 0.0458 | 28% |
| K–O | 2.821 | 1 | 0.0069 | 0.0106 | 0.0179 | 0.0258 | 0.0378 | 0.0500 | 26% |
| K–O | 2.824 | 1 | 0.0065 | 0.0100 | 0.0167 | 0.0240 | 0.0351 | 0.0465 | 25% |
| K–O | 2.825 | 1 | 0.0083 | 0.0118 | 0.0196 | 0.0282 | 0.0413 | 0.0546 | 41% |
| K–O | 2.826 | 1 | 0.0079 | 0.0105 | 0.0169 | 0.0240 | 0.0350 | 0.0462 | 43% |
| K–O | 2.827 | 1 | 0.0085 | 0.0123 | 0.0206 | 0.0296 | 0.0435 | 0.0576 | 43% |
| K–O | 2.836 | 1 | 0.0067 | 0.0104 | 0.0176 | 0.0253 | 0.0371 | 0.0491 | 24% |
| K–O | 2.844 | 1 | 0.0089 | 0.0130 | 0.0218 | 0.0313 | 0.0460 | 0.0609 | 44% |
| K–O | 2.850 | 1 | 0.0086 | 0.0125 | 0.0209 | 0.0301 | 0.0442 | 0.0586 | 37% |
| K–O | 2.871 | 1 | 0.0086 | 0.0123 | 0.0203 | 0.0290 | 0.0426 | 0.0564 | 33% |
| K–O | 2.876 | 1 | 0.0093 | 0.0142 | 0.0242 | 0.0350 | 0.0516 | 0.0683 | 33% |
| K–O | 2.877 | 1 | 0.0088 | 0.0127 | 0.0212 | 0.0305 | 0.0447 | 0.0592 | 35% |
| K–O | 2.882 | 1 | 0.0084 | 0.0117 | 0.0191 | 0.0273 | 0.0400 | 0.0529 | 35% |
| K–O | 2.890 | 1 | 0.0088 | 0.0126 | 0.0210 | 0.0301 | 0.0442 | 0.0584 | 34% |
| K–O | 2.980 | 1 | 0.0096 | 0.0146 | 0.0248 | 0.0358 | 0.0528 | 0.0699 | 21% |
| K–O | 3.072 | 1 | 0.0071 | 0.0108 | 0.0182 | 0.0260 | 0.0382 | 0.0504 | 26% |
| K–O | 3.112 | 1 | 0.0076 | 0.0121 | 0.0206 | 0.0296 | 0.0435 | 0.0576 | 25% |
| K–O | 3.133 | 1 | 0.0073 | 0.0116 | 0.0198 | 0.0285 | 0.0418 | 0.0553 | 26% |
| K–O | 3.136 | 1 | 0.0077 | 0.0124 | 0.0211 | 0.0305 | 0.0448 | 0.0593 | 23% |
| Rb–O | 2.833 | 1 | 0.0044 | 0.0067 | 0.0110 | 0.0157 | 0.0228 | 0.0301 | 42% |
| Rb–O | 2.836 | 1 | 0.0046 | 0.0069 | 0.0114 | 0.0162 | 0.0236 | 0.0312 | 45% |
| Rb–O | 2.853 | 1 | 0.0047 | 0.0071 | 0.0117 | 0.0166 | 0.0242 | 0.0320 | 43% |
| Rb–O | 2.855 | 1 | 0.0047 | 0.0072 | 0.0119 | 0.0169 | 0.0247 | 0.0326 | 41% |
| Rb–O | 2.857 | 1 | 0.0048 | 0.0072 | 0.0119 | 0.0169 | 0.0247 | 0.0326 | 42% |
| Rb–O | 2.860 | 1 | 0.0047 | 0.0073 | 0.0120 | 0.0172 | 0.0251 | 0.0331 | 41% |
| Rb–O | 2.869 | 1 | 0.0049 | 0.0075 | 0.0126 | 0.0180 | 0.0263 | 0.0347 | 40% |
| Rb–O | 2.894 | 1 | 0.0051 | 0.0081 | 0.0138 | 0.0197 | 0.0289 | 0.0382 | 36% |
| Rb–O | 2.898 | 1 | 0.0061 | 0.0080 | 0.0126 | 0.0178 | 0.0259 | 0.0342 | 50% |
| Rb–O | 2.901 | 1 | 0.0061 | 0.0081 | 0.0128 | 0.0181 | 0.0264 | 0.0349 | 50% |
| Rb–O | 2.906 | 1 | 0.0070 | 0.0102 | 0.0171 | 0.0246 | 0.0361 | 0.0477 | 51% |
| Rb–O | 2.917 | 1 | 0.0062 | 0.0083 | 0.0131 | 0.0185 | 0.0270 | 0.0356 | 49% |
| Rb–O | 2.924 | 1 | 0.0068 | 0.0097 | 0.0161 | 0.0230 | 0.0338 | 0.0447 | 48% |
| Rb–O | 2.929 | 1 | 0.0062 | 0.0084 | 0.0133 | 0.0189 | 0.0275 | 0.0363 | 47% |
| Rb–O | 2.933 | 1 | 0.0071 | 0.0102 | 0.0169 | 0.0243 | 0.0357 | 0.0472 | 52% |
| Rb–O | 2.944 | 1 | 0.0071 | 0.0103 | 0.0171 | 0.0245 | 0.0359 | 0.0475 | 50% |
| Rb–O | 2.955 | 1 | 0.0065 | 0.0090 | 0.0145 | 0.0207 | 0.0302 | 0.0399 | 44% |
| Rb–O | 2.960 | 1 | 0.0072 | 0.0105 | 0.0176 | 0.0252 | 0.0371 | 0.0491 | 49% |
| Rb–O | 2.963 | 1 | 0.0074 | 0.0110 | 0.0186 | 0.0267 | 0.0393 | 0.0521 | 51% |
| Rb–O | 2.967 | 1 | 0.0076 | 0.0117 | 0.0200 | 0.0290 | 0.0427 | 0.0565 | 44% |
| Rb–O | 2.987 | 1 | 0.0077 | 0.0119 | 0.0205 | 0.0296 | 0.0436 | 0.0578 | 40% |
| Rb–O | 2.995 | 1 | 0.0068 | 0.0097 | 0.0158 | 0.0226 | 0.0331 | 0.0438 | 39% |
| Rb–O | 2.999 | 1 | 0.0069 | 0.0100 | 0.0164 | 0.0235 | 0.0345 | 0.0456 | 38% |
| Rb–O | 3.009 | 1 | 0.0071 | 0.0105 | 0.0174 | 0.0250 | 0.0368 | 0.0487 | 37% |
| Rb–O | 3.071 | 1 | 0.0055 | 0.0089 | 0.0150 | 0.0215 | 0.0316 | 0.0418 | 39% |
| Rb–O | 3.124 | 1 | 0.0056 | 0.0094 | 0.0161 | 0.0232 | 0.0341 | 0.0452 | 34% |
| Rb–O | 3.133 | 1 | 0.0057 | 0.0096 | 0.0164 | 0.0237 | 0.0348 | 0.0460 | 31% |
| Rb–O | 3.156 | 1 | 0.0057 | 0.0100 | 0.0172 | 0.0248 | 0.0365 | 0.0483 | 29% |
| Tl–O | 2.810 | 1 | 0.0070 | 0.0118 | 0.0205 | 0.0297 | 0.0439 | 0.0582 | 45% |
| Tl–O | 2.838 | 1 | 0.0063 | 0.0101 | 0.0171 | 0.0246 | 0.0361 | 0.0479 | 38% |
| Tl–O | 2.838 | 1 | 0.0062 | 0.0097 | 0.0164 | 0.0236 | 0.0347 | 0.0460 | 41% |
| Tl–O | 2.840 | 1 | 0.0046 | 0.0086 | 0.0149 | 0.0216 | 0.0318 | 0.0421 | 34% |
| Tl–O | 2.845 | 1 | 0.0062 | 0.0098 | 0.0166 | 0.0239 | 0.0351 | 0.0465 | 40% |
| Tl–O | 2.845 | 1 | 0.0072 | 0.0124 | 0.0219 | 0.0318 | 0.0470 | 0.0624 | 41% |
| Tl–O | 2.848 | 1 | 0.0076 | 0.0131 | 0.0232 | 0.0337 | 0.0499 | 0.0662 | 44% |
| Tl–O | 2.856 | 1 | 0.0075 | 0.0131 | 0.0231 | 0.0337 | 0.0498 | 0.0661 | 40% |
| Tl–O | 2.857 | 1 | 0.0065 | 0.0106 | 0.0181 | 0.0261 | 0.0384 | 0.0509 | 37% |
| Tl–O | 2.857 | 1 | 0.0073 | 0.0126 | 0.0222 | 0.0323 | 0.0477 | 0.0633 | 43% |
| Tl–O | 2.872 | 1 | 0.0076 | 0.0140 | 0.0250 | 0.0366 | 0.0541 | 0.0719 | 37% |
| Tl–O | 2.891 | 1 | 0.0047 | 0.0091 | 0.0159 | 0.0231 | 0.0341 | 0.0451 | 30% |
| Tl–O | 2.897 | 1 | 0.0077 | 0.0140 | 0.0250 | 0.0365 | 0.0540 | 0.0717 | 36% |
| Tl–O | 2.906 | 1 | 0.0049 | 0.0100 | 0.0179 | 0.0261 | 0.0385 | 0.0511 | 24% |
| Tl–O | 2.908 | 1 | 0.0050 | 0.0104 | 0.0186 | 0.0271 | 0.0400 | 0.0531 | 21% |
| Tl–O | 2.917 | 1 | 0.0051 | 0.0110 | 0.0198 | 0.0289 | 0.0428 | 0.0567 | 21% |
| Tl–O | 2.928 | 1 | 0.0050 | 0.0101 | 0.0180 | 0.0262 | 0.0387 | 0.0512 | 24% |
| Tl–O | 2.930 | 1 | 0.0054 | 0.0116 | 0.0211 | 0.0308 | 0.0456 | 0.0605 | 20% |
| Tl–O | 2.939 | 1 | 0.0070 | 0.0125 | 0.0219 | 0.0318 | 0.0470 | 0.0624 | 29% |
| Tl–O | 2.946 | 1 | 0.0048 | 0.0100 | 0.0179 | 0.0262 | 0.0386 | 0.0512 | 23% |
| Tl–O | 2.946 | 1 | 0.0067 | 0.0115 | 0.0199 | 0.0289 | 0.0426 | 0.0564 | 30% |
| Tl–O | 2.953 | 1 | 0.0086 | 0.0173 | 0.0315 | 0.0463 | 0.0687 | 0.0913 | 26% |
| Tl–O | 2.977 | 1 | 0.0068 | 0.0120 | 0.0209 | 0.0304 | 0.0449 | 0.0595 | 26% |
| Tl–O | 2.996 | 1 | 0.0071 | 0.0132 | 0.0232 | 0.0338 | 0.0500 | 0.0663 | 23% |
| Tl–O | 3.101 | 1 | 0.0047 | 0.0085 | 0.0146 | 0.0210 | 0.0309 | 0.0408 | 39% |
| Tl–O | 3.156 | 1 | 0.0050 | 0.0094 | 0.0165 | 0.0239 | 0.0352 | 0.0466 | 32% |
| Tl–O | 3.173 | 1 | 0.0051 | 0.0097 | 0.0169 | 0.0245 | 0.0361 | 0.0479 | 31% |
| Tl–O | 3.193 | 1 | 0.0051 | 0.0100 | 0.0176 | 0.0256 | 0.0378 | 0.0500 | 29% |
| Rb–P | 3.451 | 1 | 0.0039 | 0.0067 | 0.0118 | 0.0171 | 0.0252 | 0.0334 | 44% |
| Rb–P | 3.503 | 1 | 0.0041 | 0.0073 | 0.0128 | 0.0187 | 0.0276 | 0.0365 | 40% |
| Rb–P | 3.513 | 1 | 0.0042 | 0.0075 | 0.0132 | 0.0192 | 0.0284 | 0.0377 | 39% |
| Rb–P | 3.527 | 1 | 0.0040 | 0.0069 | 0.0121 | 0.0176 | 0.0259 | 0.0344 | 43% |
| Rb–P | 3.530 | 1 | 0.0040 | 0.0069 | 0.0120 | 0.0175 | 0.0258 | 0.0341 | 43% |
| Rb–P | 3.534 | 1 | 0.0040 | 0.0069 | 0.0121 | 0.0176 | 0.0260 | 0.0345 | 42% |
| Rb–P | 3.563 | 1 | 0.0037 | 0.0056 | 0.0095 | 0.0137 | 0.0202 | 0.0267 | 62% |
| Rb–P | 3.587 | 1 | 0.0043 | 0.0077 | 0.0137 | 0.0199 | 0.0294 | 0.0390 | 37% |
| Rb–P | 3.611 | 1 | 0.0039 | 0.0062 | 0.0107 | 0.0155 | 0.0228 | 0.0302 | 57% |
| Rb–P | 3.614 | 1 | 0.0039 | 0.0062 | 0.0108 | 0.0156 | 0.0230 | 0.0305 | 59% |
| Rb–P | 3.618 | 1 | 0.0039 | 0.0063 | 0.0109 | 0.0158 | 0.0233 | 0.0309 | 56% |
| Rb–P | 3.642 | 1 | 0.0045 | 0.0085 | 0.0153 | 0.0224 | 0.0332 | 0.0440 | 35% |
| Rb–P | 3.761 | 1 | 0.0041 | 0.0070 | 0.0124 | 0.0180 | 0.0266 | 0.0352 | 50% |
| Rb–P | 3.764 | 1 | 0.0039 | 0.0064 | 0.0112 | 0.0162 | 0.0239 | 0.0316 | 50% |
| Rb–P | 3.793 | 1 | 0.0041 | 0.0070 | 0.0122 | 0.0178 | 0.0263 | 0.0349 | 46% |
| Rb–P | 3.805 | 1 | 0.0039 | 0.0063 | 0.0110 | 0.0160 | 0.0236 | 0.0312 | 53% |
| Rb–P | 4.158 | 1 | 0.0040 | 0.0070 | 0.0124 | 0.0180 | 0.0266 | 0.0353 | 35% |
| Rb–P | 4.168 | 1 | 0.0039 | 0.0066 | 0.0116 | 0.0168 | 0.0248 | 0.0329 | 40% |
| Rb–P | 4.171 | 1 | 0.0040 | 0.0069 | 0.0122 | 0.0177 | 0.0261 | 0.0346 | 37% |
| Rb–P | 4.173 | 1 | 0.0040 | 0.0069 | 0.0122 | 0.0178 | 0.0262 | 0.0348 | 37% |
| Rb–P | 4.181 | 1 | 0.0040 | 0.0071 | 0.0125 | 0.0182 | 0.0268 | 0.0356 | 36% |
| Rb–P | 4.187 | 1 | 0.0040 | 0.0068 | 0.0119 | 0.0173 | 0.0256 | 0.0339 | 36% |
| Rb–P | 4.202 | 1 | 0.0038 | 0.0065 | 0.0114 | 0.0166 | 0.0245 | 0.0324 | 39% |
| Rb–P | 4.205 | 1 | 0.0042 | 0.0075 | 0.0134 | 0.0195 | 0.0288 | 0.0382 | 33% |
| Rb–P | 4.304 | 1 | 0.0050 | 0.0103 | 0.0188 | 0.0277 | 0.0411 | 0.0545 | 21% |
| Rb–P | 4.382 | 1 | 0.0052 | 0.0107 | 0.0195 | 0.0287 | 0.0427 | 0.0567 | 18% |
| Rb–P | 4.401 | 1 | 0.0051 | 0.0105 | 0.0193 | 0.0284 | 0.0421 | 0.0559 | 20% |
| Rb–P | 4.455 | 1 | 0.0052 | 0.0109 | 0.0200 | 0.0294 | 0.0437 | 0.0580 | 16% |
| Tl–P | 3.478 | 1 | 0.0035 | 0.0072 | 0.0130 | 0.0191 | 0.0282 | 0.0375 | 41% |
| Tl–P | 3.483 | 1 | 0.0035 | 0.0071 | 0.0129 | 0.0189 | 0.0279 | 0.0371 | 41% |
| Tl–P | 3.496 | 1 | 0.0035 | 0.0072 | 0.0131 | 0.0193 | 0.0285 | 0.0379 | 42% |
| Tl–P | 3.499 | 1 | 0.0036 | 0.0076 | 0.0139 | 0.0204 | 0.0302 | 0.0401 | 40% |
| Tl–P | 3.528 | 1 | 0.0037 | 0.0080 | 0.0147 | 0.0216 | 0.0321 | 0.0426 | 37% |
| Tl–P | 3.537 | 1 | 0.0032 | 0.0058 | 0.0103 | 0.0149 | 0.0221 | 0.0293 | 60% |
| Tl–P | 3.557 | 1 | 0.0038 | 0.0085 | 0.0156 | 0.0229 | 0.0340 | 0.0452 | 33% |
| Tl–P | 3.562 | 1 | 0.0033 | 0.0063 | 0.0112 | 0.0164 | 0.0242 | 0.0321 | 58% |
| Tl–P | 3.573 | 1 | 0.0034 | 0.0064 | 0.0116 | 0.0170 | 0.0251 | 0.0333 | 55% |
| Tl–P | 3.574 | 1 | 0.0040 | 0.0091 | 0.0169 | 0.0249 | 0.0370 | 0.0492 | 30% |
| Tl–P | 3.595 | 1 | 0.0035 | 0.0069 | 0.0125 | 0.0183 | 0.0272 | 0.0361 | 52% |
| Tl–P | 3.599 | 1 | 0.0039 | 0.0089 | 0.0164 | 0.0241 | 0.0358 | 0.0475 | 33% |
| Tl–P | 3.714 | 1 | 0.0034 | 0.0070 | 0.0127 | 0.0186 | 0.0275 | 0.0366 | 49% |
| Tl–P | 3.742 | 1 | 0.0036 | 0.0076 | 0.0138 | 0.0203 | 0.0301 | 0.0400 | 46% |
| Tl–P | 3.749 | 1 | 0.0036 | 0.0076 | 0.0138 | 0.0203 | 0.0302 | 0.0400 | 46% |
| Tl–P | 3.776 | 1 | 0.0039 | 0.0089 | 0.0164 | 0.0242 | 0.0360 | 0.0478 | 38% |
| Tl–P | 4.150 | 1 | 0.0036 | 0.0080 | 0.0148 | 0.0218 | 0.0323 | 0.0429 | 29% |
| Tl–P | 4.203 | 1 | 0.0037 | 0.0084 | 0.0156 | 0.0229 | 0.0340 | 0.0452 | 26% |
| Tl–P | 4.212 | 1 | 0.0044 | 0.0111 | 0.0210 | 0.0310 | 0.0462 | 0.0614 | 15% |
| Tl–P | 4.219 | 1 | 0.0040 | 0.0097 | 0.0181 | 0.0266 | 0.0396 | 0.0526 | 20% |
| Tl–P | 4.233 | 1 | 0.0040 | 0.0094 | 0.0176 | 0.0259 | 0.0385 | 0.0512 | 20% |
| Tl–P | 4.233 | 1 | 0.0040 | 0.0095 | 0.0177 | 0.0261 | 0.0388 | 0.0515 | 19% |
| Tl–P | 4.238 | 1 | 0.0041 | 0.0101 | 0.0190 | 0.0280 | 0.0416 | 0.0553 | 19% |
| Tl–P | 4.296 | 1 | 0.0039 | 0.0094 | 0.0176 | 0.0259 | 0.0385 | 0.0512 | 20% |
| Tl–P | 4.366 | 1 | 0.0042 | 0.0095 | 0.0176 | 0.0259 | 0.0384 | 0.0511 | 25% |
| Tl–P | 4.450 | 1 | 0.0044 | 0.0104 | 0.0194 | 0.0286 | 0.0426 | 0.0566 | 18% |
| Tl–P | 4.455 | 1 | 0.0044 | 0.0105 | 0.0196 | 0.0289 | 0.0430 | 0.0572 | 18% |
| Tl–P | 4.511 | 1 | 0.0045 | 0.0108 | 0.0203 | 0.0300 | 0.0446 | 0.0594 | 18% |

Where a shell is narrow, a measurement sees its thermal σ² and the static variance of its lengths added together. By kind, and split at any gap of over 0.2 Å, these are:

| Pair | Contacts in the primitive cell | Mean length (Å) | Static variance (Å²) | Thermal σ² at 20 K (Å²) | At 300 K | Range of lengths (Å) | Range of σ² at 300 K |
| --- | --- | --- | --- | --- | --- | --- | --- |
| P–O | 48 | 1.546 | 0.0040 | 0.0016 | 0.0017 | 1.480 to 1.616 | 0.0013 to 0.0020 |
| K–O | 28 | 2.867 | 0.0125 | 0.0077 | 0.0264 | 2.745 to 3.136 | 0.0183 to 0.0358 |
| Rb–O | 28 | 2.947 | 0.0076 | 0.0061 | 0.0215 | 2.833 to 3.156 | 0.0157 to 0.0296 |
| Tl–O | 28 | 2.931 | 0.0107 | 0.0062 | 0.0289 | 2.810 to 3.193 | 0.0210 to 0.0463 |
| Rb–P from 3.45 Å | 16 | 3.614 | 0.0117 | 0.0040 | 0.0174 | 3.451 to 3.805 | 0.0137 to 0.0224 |
| Rb–P from 4.16 Å | 12 | 4.249 | 0.0105 | 0.0044 | 0.0213 | 4.158 to 4.455 | 0.0166 to 0.0294 |
| Tl–P from 3.48 Å | 16 | 3.591 | 0.0093 | 0.0036 | 0.0201 | 3.478 to 3.776 | 0.0149 to 0.0249 |
| Tl–P from 4.15 Å | 12 | 4.297 | 0.0129 | 0.0041 | 0.0268 | 4.150 to 4.511 | 0.0218 to 0.0310 |

#### Pair distribution

Every pair within 13.5 Å adds a Gaussian of variance σ² at its distance. With ρᵢⱼ(r) the pairs of two elements per Å and per atom, each counted from both of its atoms, ρ the atoms per Å³ and w an element's weight, G(r) = Σ wᵢ·wⱼ·ρᵢⱼ(r)/(⟨w⟩²·r) − 4πr·ρ. Here ρ = 1/15.623. For X-rays w is taken as the atomic number, and for neutrons it is the natural element's scattering length in pymatgen's table. At 300 K, in 1/Å²:

| r (Å) | X-rays | neutrons |
| --- | --- | --- |
| 1.20 | −0.97 | −0.97 |
| 1.30 | −1.05 | −1.05 |
| 1.40 | −0.92 | −0.70 |
| 1.50 | 1.07 | 3.58 |
| 1.60 | 0.55 | 2.58 |
| 1.70 | −1.14 | −0.88 |
| 1.80 | −1.45 | −1.45 |
| 1.90 | −1.53 | −1.53 |
| 2.00 | −1.61 | −1.61 |
| 2.10 | −1.69 | −1.69 |
| 2.20 | −1.77 | −1.77 |
| 2.30 | −1.82 | −1.76 |
| 2.40 | −1.50 | −0.19 |
| 2.50 | −0.75 | 2.84 |
| 2.60 | −0.80 | 1.33 |
| 2.70 | −0.67 | −0.63 |
| 2.80 | 0.22 | 0.10 |
| 2.90 | 1.07 | 1.10 |
| 3.00 | 0.12 | 0.37 |
| 3.10 | −0.73 | −0.29 |
| 3.20 | −1.01 | −0.34 |
| 3.30 | −0.62 | 0.16 |
| 3.40 | 0.16 | 0.44 |
| 3.50 | 0.95 | 0.46 |
| 3.60 | 1.33 | 0.56 |
| 3.70 | 1.19 | 0.48 |
| 3.80 | 0.93 | 0.13 |
| 3.90 | 0.99 | −0.12 |
| 4.00 | 1.81 | 0.58 |
| 4.10 | 2.34 | 0.45 |
| 4.20 | 2.34 | −0.18 |
| 4.30 | 1.85 | −0.59 |
| 4.40 | 0.90 | −0.87 |
| 4.50 | −0.05 | −0.78 |
| 4.60 | −0.60 | −0.67 |
| 4.70 | −0.62 | −0.90 |
| 4.80 | −0.08 | −0.83 |
| 4.90 | 0.57 | −0.34 |
| 5.00 | 0.72 | 0.05 |
| 5.10 | 0.21 | 0.26 |
| 5.20 | −0.56 | 0.35 |
| 5.30 | −1.19 | 0.42 |
| 5.40 | −1.63 | 0.34 |
| 5.50 | −1.99 | 0.04 |
| 5.60 | −2.22 | −0.31 |
| 5.70 | −2.25 | −0.57 |
| 5.80 | −2.00 | −0.64 |
| 5.90 | −1.44 | −0.44 |
| 6.00 | −0.77 | −0.05 |
| 6.10 | −0.32 | 0.25 |
| 6.20 | −0.15 | 0.30 |
| 6.30 | 0.13 | 0.34 |
| 6.40 | 0.67 | 0.53 |
| 6.50 | 1.04 | 0.60 |
| 6.60 | 0.81 | 0.28 |
| 6.70 | 0.21 | −0.26 |
| 6.80 | −0.15 | −0.67 |
| 6.90 | −0.03 | −0.79 |
| 7.00 | 0.30 | −0.68 |
| 7.10 | 0.64 | −0.38 |
| 7.20 | 1.05 | 0.17 |
| 7.30 | 1.55 | 0.92 |
| 7.40 | 1.97 | 1.60 |
| 7.50 | 2.03 | 1.88 |
| 7.60 | 1.64 | 1.68 |
| 7.70 | 0.92 | 1.16 |
| 7.80 | 0.13 | 0.58 |
| 7.90 | −0.41 | 0.17 |
| 8.00 | −0.51 | 0.02 |

#### Kinetic energies and isotopes

An atom's kinetic energy K is half of its share of every mode's energy, and its mean force constant is its mass times its mean square angular frequency. K exceeds the classical 3kT/2 by an amount that, when hot, goes as the force constant over the mass, so among one element's sites the stiffest draws the heavy isotopes most. Modes too soft to count elsewhere are given their classical energy here. For a nominal isotope one unit heavier than the element's mean mass m, whether or not it has one, ln β = (K/kT − 3/2)/(m + 1), to first order in the mass. For the first site below at 300 K that is (64.287/25.852 − 1.5)/(16.00 + 1) = 58.05×10⁻³. Between two phases at equilibrium the difference of their 1000 ln β is the vibrational part of the fractionation, per thousand. In the heaviest elements the nucleus's size matters more.

| Element | Atoms | Nearest neighbour (Å) | K at 20 K (meV) | K at 300 K | K at 600 K | Force constant (N/m) | 1000 ln β at 300 K | At 600 K |
| --- | --- | --- | --- | --- | --- | --- | --- | --- |
| O | 1 | 1.609 | 53.193 | 64.287 | 92.439 | 404 | 58.05 | 16.93 |
| O | 1 | 1.608 | 53.136 | 64.280 | 92.429 | 403 | 58.03 | 16.92 |
| O | 1 | 1.610 | 52.802 | 64.031 | 92.263 | 399 | 57.46 | 16.73 |
| O | 1 | 1.607 | 53.896 | 64.706 | 92.675 | 410 | 59.00 | 17.20 |
| O | 1 | 1.482 | 45.746 | 60.923 | 91.091 | 379 | 50.39 | 15.40 |
| O | 1 | 1.483 | 45.668 | 60.815 | 90.990 | 376 | 50.15 | 15.29 |
| O | 1 | 1.487 | 45.101 | 60.365 | 90.665 | 366 | 49.12 | 14.92 |
| O | 1 | 1.482 | 46.416 | 61.214 | 91.250 | 383 | 51.05 | 15.58 |
| O | 1 | 1.482 | 46.010 | 61.006 | 91.133 | 380 | 50.58 | 15.45 |
| O | 1 | 1.481 | 45.428 | 60.796 | 91.015 | 377 | 50.10 | 15.31 |
| O | 1 | 1.481 | 45.411 | 60.727 | 90.973 | 376 | 49.94 | 15.27 |
| O | 1 | 1.482 | 45.074 | 60.598 | 90.892 | 373 | 49.65 | 15.17 |
| O | 1 | 1.604 | 53.255 | 64.407 | 92.537 | 407 | 58.32 | 17.04 |
| O | 1 | 1.605 | 52.846 | 64.097 | 92.319 | 400 | 57.61 | 16.80 |
| O | 1 | 1.610 | 53.671 | 64.522 | 92.552 | 406 | 58.58 | 17.06 |
| O | 1 | 1.608 | 53.115 | 64.214 | 92.375 | 402 | 57.88 | 16.86 |
| O | 1 | 1.485 | 45.445 | 60.569 | 90.819 | 370 | 49.59 | 15.09 |
| O | 1 | 1.488 | 44.586 | 60.041 | 90.451 | 359 | 48.39 | 14.67 |
| O | 1 | 1.488 | 45.023 | 60.276 | 90.599 | 363 | 48.92 | 14.84 |
| O | 1 | 1.485 | 45.761 | 60.758 | 90.934 | 374 | 50.02 | 15.22 |
| O | 1 | 1.484 | 44.944 | 60.422 | 90.743 | 368 | 49.25 | 15.00 |
| O | 1 | 1.482 | 45.261 | 60.646 | 90.905 | 373 | 49.76 | 15.19 |
| O | 1 | 1.482 | 44.878 | 60.475 | 90.801 | 371 | 49.37 | 15.07 |
| O | 1 | 1.482 | 44.964 | 60.436 | 90.768 | 369 | 49.28 | 15.03 |
| O | 1 | 1.608 | 52.978 | 64.211 | 92.400 | 403 | 57.87 | 16.89 |
| O | 1 | 1.604 | 53.546 | 64.542 | 92.611 | 409 | 58.63 | 17.13 |
| O | 1 | 1.608 | 53.289 | 64.323 | 92.448 | 404 | 58.13 | 16.94 |
| O | 1 | 1.615 | 52.982 | 63.978 | 92.182 | 396 | 57.34 | 16.64 |
| O | 1 | 1.483 | 45.492 | 60.728 | 90.942 | 374 | 49.95 | 15.23 |
| O | 1 | 1.486 | 45.336 | 60.484 | 90.754 | 368 | 49.39 | 15.02 |
| O | 1 | 1.481 | 46.024 | 61.030 | 91.147 | 381 | 50.64 | 15.46 |
| O | 1 | 1.482 | 46.366 | 61.150 | 91.207 | 382 | 50.91 | 15.53 |
| O | 1 | 1.482 | 45.731 | 60.857 | 91.044 | 378 | 50.24 | 15.35 |
| O | 1 | 1.481 | 46.046 | 61.072 | 91.189 | 382 | 50.73 | 15.51 |
| O | 1 | 1.480 | 45.568 | 60.929 | 91.129 | 381 | 50.41 | 15.44 |
| O | 1 | 1.483 | 45.445 | 60.637 | 90.893 | 373 | 49.74 | 15.17 |
| P | 1 | 1.482 | 59.651 | 70.863 | 97.248 | 1068 | 38.82 | 11.91 |
| P | 1 | 1.481 | 59.425 | 70.687 | 97.126 | 1061 | 38.60 | 11.84 |
| P | 1 | 1.481 | 59.036 | 70.322 | 96.855 | 1045 | 38.16 | 11.67 |
| P | 1 | 1.482 | 59.741 | 70.946 | 97.309 | 1072 | 38.92 | 11.95 |
| P | 1 | 1.482 | 59.489 | 70.722 | 97.139 | 1062 | 38.65 | 11.85 |
| P | 1 | 1.482 | 59.029 | 70.302 | 96.823 | 1042 | 38.14 | 11.65 |
| P | 1 | 1.481 | 59.324 | 70.617 | 97.087 | 1060 | 38.52 | 11.81 |
| P | 1 | 1.482 | 59.279 | 70.498 | 96.976 | 1052 | 38.37 | 11.75 |
| P | 1 | 1.482 | 59.160 | 70.418 | 96.936 | 1050 | 38.28 | 11.72 |
| P | 1 | 1.481 | 59.597 | 70.771 | 97.172 | 1064 | 38.70 | 11.87 |
| P | 1 | 1.480 | 59.445 | 70.676 | 97.109 | 1060 | 38.59 | 11.83 |
| P | 1 | 1.482 | 59.402 | 70.623 | 97.086 | 1059 | 38.53 | 11.81 |
| K | 1 | 2.773 | 10.495 | 39.806 | 78.076 | 32 | 0.99 | 0.25 |
| K | 1 | 2.752 | 11.016 | 39.911 | 78.128 | 36 | 1.09 | 0.28 |
| K | 1 | 2.802 | 10.588 | 39.818 | 78.081 | 33 | 1.00 | 0.25 |
| K | 1 | 2.745 | 11.229 | 39.947 | 78.147 | 37 | 1.13 | 0.28 |
| Rb | 1 | 2.833 | 8.166 | 39.414 | 77.877 | 44 | 0.28 | 0.07 |
| Rb | 1 | 2.857 | 7.984 | 39.385 | 77.862 | 42 | 0.27 | 0.07 |
| Rb | 1 | 2.853 | 7.933 | 39.378 | 77.858 | 41 | 0.27 | 0.07 |
| Rb | 1 | 2.836 | 7.862 | 39.365 | 77.852 | 40 | 0.26 | 0.07 |
| Tl | 1 | 2.810 | 4.796 | 38.983 | 77.660 | 34 | 0.04 | 0.01 |
| Tl | 1 | 2.838 | 4.778 | 38.979 | 77.658 | 33 | 0.04 | 0.01 |
| Tl | 1 | 2.845 | 4.879 | 38.991 | 77.664 | 35 | 0.04 | 0.01 |
| Tl | 1 | 2.838 | 4.917 | 38.995 | 77.666 | 36 | 0.04 | 0.01 |

### Ordering F1-2576

The phonons are the learned potential's, from a supercell of 2940 atoms and a mesh of 8×6×6 wave vectors. Distances are those of its static structure, with no thermal expansion.

#### Near contacts

Each row is a set of contacts that symmetry makes equal, in the first shell of its two elements. Two elements are listed if their shortest distance is within 1.25 times the larger of their nearest-neighbour distances. A shell ends at the widest gap in their distances that begins within 1.35 times the shortest. σ² is in Å². The last column is the share of the two atoms' separate motion at 300 K that their moving together removes.

| Pair | Length (Å) | In the primitive cell | σ² at 20 K | σ² at 100 K | σ² at 200 K | σ² at 300 K | σ² at 450 K | σ² at 600 K | Correlation |
| --- | --- | --- | --- | --- | --- | --- | --- | --- | --- |
| P–O | 1.480 | 1 | 0.0013 | 0.0013 | 0.0013 | 0.0013 | 0.0014 | 0.0015 | 95% |
| P–O | 1.480 | 1 | 0.0013 | 0.0013 | 0.0013 | 0.0013 | 0.0014 | 0.0015 | 96% |
| P–O | 1.481 | 1 | 0.0013 | 0.0013 | 0.0013 | 0.0013 | 0.0014 | 0.0015 | 95% |
| P–O | 1.481 | 1 | 0.0013 | 0.0013 | 0.0013 | 0.0013 | 0.0014 | 0.0015 | 95% |
| P–O | 1.481 | 1 | 0.0013 | 0.0013 | 0.0013 | 0.0013 | 0.0014 | 0.0015 | 95% |
| P–O | 1.481 | 1 | 0.0013 | 0.0013 | 0.0013 | 0.0013 | 0.0014 | 0.0015 | 96% |
| P–O | 1.482 | 1 | 0.0013 | 0.0013 | 0.0013 | 0.0013 | 0.0014 | 0.0015 | 95% |
| P–O | 1.482 | 1 | 0.0013 | 0.0013 | 0.0013 | 0.0013 | 0.0014 | 0.0015 | 95% |
| P–O | 1.482 | 1 | 0.0013 | 0.0013 | 0.0013 | 0.0013 | 0.0014 | 0.0015 | 95% |
| P–O | 1.482 | 1 | 0.0013 | 0.0013 | 0.0013 | 0.0013 | 0.0014 | 0.0015 | 94% |
| P–O | 1.482 | 1 | 0.0013 | 0.0013 | 0.0013 | 0.0013 | 0.0014 | 0.0015 | 95% |
| P–O | 1.482 | 1 | 0.0013 | 0.0013 | 0.0013 | 0.0013 | 0.0014 | 0.0015 | 95% |
| P–O | 1.483 | 1 | 0.0013 | 0.0013 | 0.0013 | 0.0014 | 0.0014 | 0.0015 | 94% |
| P–O | 1.483 | 1 | 0.0013 | 0.0013 | 0.0013 | 0.0014 | 0.0014 | 0.0015 | 96% |
| P–O | 1.483 | 1 | 0.0013 | 0.0013 | 0.0013 | 0.0014 | 0.0014 | 0.0015 | 95% |
| P–O | 1.483 | 1 | 0.0013 | 0.0013 | 0.0013 | 0.0014 | 0.0014 | 0.0015 | 95% |
| P–O | 1.484 | 1 | 0.0013 | 0.0013 | 0.0013 | 0.0014 | 0.0014 | 0.0015 | 95% |
| P–O | 1.484 | 1 | 0.0013 | 0.0013 | 0.0013 | 0.0014 | 0.0014 | 0.0015 | 95% |
| P–O | 1.485 | 1 | 0.0013 | 0.0013 | 0.0013 | 0.0014 | 0.0014 | 0.0015 | 95% |
| P–O | 1.485 | 1 | 0.0013 | 0.0013 | 0.0013 | 0.0014 | 0.0014 | 0.0015 | 94% |
| P–O | 1.486 | 1 | 0.0013 | 0.0013 | 0.0014 | 0.0014 | 0.0014 | 0.0015 | 95% |
| P–O | 1.487 | 1 | 0.0014 | 0.0014 | 0.0014 | 0.0014 | 0.0014 | 0.0016 | 95% |
| P–O | 1.487 | 1 | 0.0014 | 0.0014 | 0.0014 | 0.0014 | 0.0014 | 0.0016 | 96% |
| P–O | 1.489 | 1 | 0.0014 | 0.0014 | 0.0014 | 0.0014 | 0.0015 | 0.0016 | 95% |
| P–O | 1.602 | 1 | 0.0018 | 0.0018 | 0.0019 | 0.0020 | 0.0022 | 0.0025 | 93% |
| P–O | 1.605 | 1 | 0.0018 | 0.0018 | 0.0019 | 0.0020 | 0.0022 | 0.0026 | 93% |
| P–O | 1.606 | 1 | 0.0018 | 0.0018 | 0.0019 | 0.0020 | 0.0022 | 0.0026 | 92% |
| P–O | 1.607 | 1 | 0.0018 | 0.0019 | 0.0019 | 0.0020 | 0.0022 | 0.0026 | 93% |
| P–O | 1.607 | 1 | 0.0018 | 0.0018 | 0.0019 | 0.0020 | 0.0022 | 0.0026 | 93% |
| P–O | 1.608 | 1 | 0.0018 | 0.0018 | 0.0019 | 0.0020 | 0.0022 | 0.0026 | 92% |
| P–O | 1.608 | 1 | 0.0018 | 0.0019 | 0.0019 | 0.0020 | 0.0022 | 0.0026 | 93% |
| P–O | 1.609 | 1 | 0.0019 | 0.0019 | 0.0019 | 0.0020 | 0.0023 | 0.0026 | 92% |
| P–O | 1.609 | 1 | 0.0018 | 0.0019 | 0.0019 | 0.0020 | 0.0022 | 0.0026 | 92% |
| P–O | 1.609 | 1 | 0.0019 | 0.0019 | 0.0019 | 0.0020 | 0.0023 | 0.0026 | 93% |
| P–O | 1.609 | 1 | 0.0018 | 0.0019 | 0.0019 | 0.0020 | 0.0022 | 0.0026 | 92% |
| P–O | 1.610 | 1 | 0.0018 | 0.0019 | 0.0019 | 0.0020 | 0.0022 | 0.0026 | 92% |
| P–O | 1.610 | 1 | 0.0019 | 0.0019 | 0.0019 | 0.0020 | 0.0023 | 0.0026 | 92% |
| P–O | 1.610 | 1 | 0.0018 | 0.0019 | 0.0019 | 0.0020 | 0.0022 | 0.0026 | 91% |
| P–O | 1.610 | 1 | 0.0019 | 0.0019 | 0.0019 | 0.0020 | 0.0023 | 0.0026 | 92% |
| P–O | 1.611 | 1 | 0.0019 | 0.0019 | 0.0019 | 0.0020 | 0.0023 | 0.0026 | 92% |
| P–O | 1.611 | 1 | 0.0019 | 0.0019 | 0.0019 | 0.0020 | 0.0023 | 0.0026 | 92% |
| P–O | 1.611 | 1 | 0.0019 | 0.0019 | 0.0019 | 0.0020 | 0.0023 | 0.0026 | 92% |
| P–O | 1.611 | 1 | 0.0019 | 0.0019 | 0.0019 | 0.0020 | 0.0023 | 0.0026 | 93% |
| P–O | 1.612 | 1 | 0.0019 | 0.0019 | 0.0019 | 0.0020 | 0.0023 | 0.0026 | 93% |
| P–O | 1.613 | 1 | 0.0019 | 0.0019 | 0.0019 | 0.0020 | 0.0023 | 0.0026 | 93% |
| P–O | 1.613 | 1 | 0.0019 | 0.0019 | 0.0019 | 0.0020 | 0.0023 | 0.0026 | 92% |
| P–O | 1.614 | 1 | 0.0019 | 0.0019 | 0.0019 | 0.0020 | 0.0023 | 0.0027 | 93% |
| P–O | 1.616 | 1 | 0.0019 | 0.0019 | 0.0019 | 0.0021 | 0.0023 | 0.0027 | 92% |
| K–O | 2.761 | 1 | 0.0061 | 0.0086 | 0.0140 | 0.0200 | 0.0291 | 0.0384 | 39% |
| K–O | 2.765 | 1 | 0.0059 | 0.0084 | 0.0136 | 0.0193 | 0.0281 | 0.0371 | 38% |
| K–O | 2.768 | 1 | 0.0062 | 0.0089 | 0.0145 | 0.0206 | 0.0301 | 0.0397 | 38% |
| K–O | 2.793 | 1 | 0.0080 | 0.0108 | 0.0175 | 0.0249 | 0.0364 | 0.0481 | 53% |
| K–O | 2.799 | 1 | 0.0083 | 0.0115 | 0.0188 | 0.0269 | 0.0394 | 0.0521 | 54% |
| K–O | 2.805 | 1 | 0.0077 | 0.0100 | 0.0158 | 0.0223 | 0.0326 | 0.0430 | 45% |
| K–O | 2.807 | 1 | 0.0065 | 0.0097 | 0.0163 | 0.0233 | 0.0342 | 0.0452 | 30% |
| K–O | 2.819 | 1 | 0.0080 | 0.0109 | 0.0177 | 0.0252 | 0.0368 | 0.0487 | 42% |
| K–O | 2.822 | 1 | 0.0087 | 0.0126 | 0.0212 | 0.0305 | 0.0449 | 0.0594 | 45% |
| K–O | 2.822 | 1 | 0.0083 | 0.0116 | 0.0192 | 0.0275 | 0.0404 | 0.0534 | 45% |
| K–O | 2.830 | 1 | 0.0069 | 0.0109 | 0.0185 | 0.0267 | 0.0392 | 0.0519 | 26% |
| K–O | 2.837 | 1 | 0.0088 | 0.0126 | 0.0210 | 0.0302 | 0.0443 | 0.0587 | 48% |
| K–O | 2.839 | 1 | 0.0071 | 0.0113 | 0.0193 | 0.0278 | 0.0409 | 0.0541 | 26% |
| K–O | 2.842 | 1 | 0.0080 | 0.0110 | 0.0178 | 0.0253 | 0.0371 | 0.0490 | 38% |
| K–O | 2.849 | 1 | 0.0082 | 0.0112 | 0.0181 | 0.0258 | 0.0377 | 0.0499 | 42% |
| K–O | 2.854 | 1 | 0.0088 | 0.0129 | 0.0217 | 0.0313 | 0.0460 | 0.0609 | 40% |
| K–O | 2.858 | 1 | 0.0069 | 0.0111 | 0.0189 | 0.0273 | 0.0402 | 0.0532 | 21% |
| K–O | 2.865 | 1 | 0.0091 | 0.0133 | 0.0223 | 0.0321 | 0.0472 | 0.0625 | 43% |
| K–O | 2.874 | 1 | 0.0073 | 0.0121 | 0.0209 | 0.0303 | 0.0446 | 0.0591 | 18% |
| K–O | 2.877 | 1 | 0.0095 | 0.0146 | 0.0251 | 0.0364 | 0.0537 | 0.0711 | 35% |
| K–O | 2.895 | 1 | 0.0090 | 0.0131 | 0.0219 | 0.0315 | 0.0463 | 0.0613 | 33% |
| K–O | 2.896 | 1 | 0.0091 | 0.0137 | 0.0231 | 0.0334 | 0.0491 | 0.0650 | 31% |
| K–O | 2.947 | 1 | 0.0097 | 0.0150 | 0.0256 | 0.0371 | 0.0547 | 0.0725 | 25% |
| K–O | 2.947 | 1 | 0.0094 | 0.0142 | 0.0242 | 0.0349 | 0.0514 | 0.0681 | 25% |
| K–O | 3.049 | 1 | 0.0073 | 0.0114 | 0.0193 | 0.0278 | 0.0408 | 0.0540 | 31% |
| K–O | 3.147 | 1 | 0.0076 | 0.0124 | 0.0213 | 0.0308 | 0.0453 | 0.0599 | 24% |
| K–O | 3.170 | 1 | 0.0076 | 0.0121 | 0.0206 | 0.0297 | 0.0436 | 0.0578 | 24% |
| K–O | 3.173 | 1 | 0.0076 | 0.0124 | 0.0213 | 0.0307 | 0.0452 | 0.0598 | 24% |
| Rb–O | 2.814 | 1 | 0.0045 | 0.0065 | 0.0105 | 0.0148 | 0.0216 | 0.0284 | 50% |
| Rb–O | 2.820 | 1 | 0.0045 | 0.0065 | 0.0106 | 0.0150 | 0.0219 | 0.0288 | 46% |
| Rb–O | 2.827 | 1 | 0.0045 | 0.0067 | 0.0109 | 0.0155 | 0.0227 | 0.0299 | 44% |
| Rb–O | 2.841 | 1 | 0.0046 | 0.0069 | 0.0113 | 0.0161 | 0.0235 | 0.0309 | 44% |
| Rb–O | 2.850 | 1 | 0.0047 | 0.0071 | 0.0116 | 0.0165 | 0.0241 | 0.0318 | 42% |
| Rb–O | 2.854 | 1 | 0.0047 | 0.0072 | 0.0119 | 0.0169 | 0.0247 | 0.0327 | 42% |
| Rb–O | 2.874 | 1 | 0.0047 | 0.0074 | 0.0123 | 0.0176 | 0.0258 | 0.0341 | 39% |
| Rb–O | 2.876 | 1 | 0.0049 | 0.0076 | 0.0127 | 0.0182 | 0.0266 | 0.0352 | 37% |
| Rb–O | 2.878 | 1 | 0.0059 | 0.0076 | 0.0119 | 0.0168 | 0.0244 | 0.0322 | 52% |
| Rb–O | 2.879 | 1 | 0.0066 | 0.0092 | 0.0150 | 0.0213 | 0.0312 | 0.0413 | 60% |
| Rb–O | 2.884 | 1 | 0.0060 | 0.0078 | 0.0122 | 0.0171 | 0.0249 | 0.0328 | 54% |
| Rb–O | 2.889 | 1 | 0.0066 | 0.0093 | 0.0152 | 0.0218 | 0.0320 | 0.0422 | 52% |
| Rb–O | 2.899 | 1 | 0.0064 | 0.0089 | 0.0145 | 0.0206 | 0.0302 | 0.0399 | 52% |
| Rb–O | 2.904 | 1 | 0.0066 | 0.0092 | 0.0150 | 0.0214 | 0.0313 | 0.0413 | 57% |
| Rb–O | 2.906 | 1 | 0.0062 | 0.0082 | 0.0129 | 0.0183 | 0.0266 | 0.0351 | 51% |
| Rb–O | 2.908 | 1 | 0.0061 | 0.0082 | 0.0130 | 0.0184 | 0.0269 | 0.0355 | 49% |
| Rb–O | 2.923 | 1 | 0.0069 | 0.0097 | 0.0160 | 0.0229 | 0.0336 | 0.0444 | 55% |
| Rb–O | 2.946 | 1 | 0.0071 | 0.0105 | 0.0178 | 0.0255 | 0.0376 | 0.0497 | 46% |
| Rb–O | 2.957 | 1 | 0.0074 | 0.0112 | 0.0191 | 0.0276 | 0.0406 | 0.0537 | 44% |
| Rb–O | 2.971 | 1 | 0.0067 | 0.0094 | 0.0153 | 0.0219 | 0.0320 | 0.0423 | 44% |
| Rb–O | 2.984 | 1 | 0.0069 | 0.0100 | 0.0165 | 0.0237 | 0.0347 | 0.0460 | 42% |
| Rb–O | 2.987 | 1 | 0.0067 | 0.0096 | 0.0158 | 0.0226 | 0.0331 | 0.0438 | 42% |
| Rb–O | 2.988 | 1 | 0.0066 | 0.0093 | 0.0152 | 0.0217 | 0.0317 | 0.0419 | 40% |
| Rb–O | 2.998 | 1 | 0.0077 | 0.0117 | 0.0200 | 0.0288 | 0.0425 | 0.0562 | 45% |
| Rb–O | 3.090 | 1 | 0.0056 | 0.0092 | 0.0156 | 0.0224 | 0.0329 | 0.0435 | 40% |
| Rb–O | 3.102 | 1 | 0.0056 | 0.0094 | 0.0160 | 0.0231 | 0.0339 | 0.0448 | 39% |
| Rb–O | 3.152 | 1 | 0.0057 | 0.0097 | 0.0167 | 0.0241 | 0.0354 | 0.0468 | 38% |
| Rb–O | 3.186 | 1 | 0.0058 | 0.0099 | 0.0170 | 0.0244 | 0.0359 | 0.0476 | 31% |
| Tl–O | 2.777 | 1 | 0.0072 | 0.0125 | 0.0220 | 0.0320 | 0.0473 | 0.0628 | 52% |
| Tl–O | 2.805 | 1 | 0.0063 | 0.0100 | 0.0168 | 0.0243 | 0.0357 | 0.0472 | 43% |
| Tl–O | 2.826 | 1 | 0.0068 | 0.0111 | 0.0191 | 0.0277 | 0.0408 | 0.0540 | 47% |
| Tl–O | 2.847 | 1 | 0.0044 | 0.0084 | 0.0147 | 0.0213 | 0.0313 | 0.0414 | 35% |
| Tl–O | 2.850 | 1 | 0.0047 | 0.0093 | 0.0164 | 0.0239 | 0.0352 | 0.0466 | 32% |
| Tl–O | 2.856 | 1 | 0.0073 | 0.0124 | 0.0218 | 0.0317 | 0.0468 | 0.0620 | 43% |
| Tl–O | 2.874 | 1 | 0.0051 | 0.0107 | 0.0191 | 0.0279 | 0.0412 | 0.0546 | 25% |
| Tl–O | 2.876 | 1 | 0.0063 | 0.0099 | 0.0166 | 0.0239 | 0.0352 | 0.0465 | 39% |
| Tl–O | 2.881 | 1 | 0.0065 | 0.0107 | 0.0182 | 0.0263 | 0.0388 | 0.0514 | 37% |
| Tl–O | 2.889 | 1 | 0.0065 | 0.0109 | 0.0187 | 0.0270 | 0.0399 | 0.0528 | 35% |
| Tl–O | 2.891 | 1 | 0.0050 | 0.0104 | 0.0186 | 0.0271 | 0.0400 | 0.0531 | 26% |
| Tl–O | 2.897 | 1 | 0.0078 | 0.0144 | 0.0257 | 0.0376 | 0.0557 | 0.0740 | 37% |
| Tl–O | 2.905 | 1 | 0.0078 | 0.0144 | 0.0258 | 0.0377 | 0.0558 | 0.0740 | 33% |
| Tl–O | 2.906 | 1 | 0.0052 | 0.0110 | 0.0198 | 0.0289 | 0.0428 | 0.0567 | 22% |
| Tl–O | 2.911 | 1 | 0.0070 | 0.0125 | 0.0218 | 0.0317 | 0.0469 | 0.0622 | 32% |
| Tl–O | 2.915 | 1 | 0.0050 | 0.0098 | 0.0175 | 0.0254 | 0.0375 | 0.0497 | 27% |
| Tl–O | 2.916 | 1 | 0.0081 | 0.0155 | 0.0280 | 0.0411 | 0.0609 | 0.0809 | 31% |
| Tl–O | 2.923 | 1 | 0.0078 | 0.0142 | 0.0253 | 0.0369 | 0.0546 | 0.0725 | 35% |
| Tl–O | 2.941 | 1 | 0.0066 | 0.0111 | 0.0190 | 0.0275 | 0.0406 | 0.0537 | 32% |
| Tl–O | 2.957 | 1 | 0.0053 | 0.0116 | 0.0210 | 0.0307 | 0.0454 | 0.0603 | 20% |
| Tl–O | 2.962 | 1 | 0.0050 | 0.0105 | 0.0188 | 0.0275 | 0.0406 | 0.0539 | 21% |
| Tl–O | 2.979 | 1 | 0.0069 | 0.0119 | 0.0207 | 0.0301 | 0.0444 | 0.0588 | 28% |
| Tl–O | 3.001 | 1 | 0.0069 | 0.0124 | 0.0216 | 0.0314 | 0.0463 | 0.0614 | 29% |
| Tl–O | 3.015 | 1 | 0.0100 | 0.0222 | 0.0413 | 0.0609 | 0.0907 | 0.1205 | 22% |
| Tl–O | 3.111 | 1 | 0.0048 | 0.0087 | 0.0150 | 0.0217 | 0.0319 | 0.0422 | 37% |
| Tl–O | 3.111 | 1 | 0.0047 | 0.0086 | 0.0148 | 0.0214 | 0.0314 | 0.0416 | 36% |
| Tl–O | 3.140 | 1 | 0.0049 | 0.0091 | 0.0160 | 0.0231 | 0.0340 | 0.0450 | 39% |
| Tl–O | 3.158 | 1 | 0.0050 | 0.0095 | 0.0165 | 0.0240 | 0.0353 | 0.0467 | 41% |
| K–P | 3.404 | 1 | 0.0055 | 0.0089 | 0.0154 | 0.0223 | 0.0329 | 0.0436 | 38% |
| K–P | 3.458 | 1 | 0.0053 | 0.0082 | 0.0140 | 0.0202 | 0.0297 | 0.0394 | 39% |
| K–P | 3.532 | 1 | 0.0057 | 0.0090 | 0.0156 | 0.0225 | 0.0332 | 0.0440 | 38% |
| K–P | 3.536 | 1 | 0.0053 | 0.0078 | 0.0131 | 0.0189 | 0.0277 | 0.0367 | 53% |
| K–P | 3.542 | 1 | 0.0056 | 0.0087 | 0.0149 | 0.0216 | 0.0318 | 0.0422 | 37% |
| K–P | 3.544 | 1 | 0.0051 | 0.0072 | 0.0120 | 0.0172 | 0.0252 | 0.0334 | 58% |
| K–P | 3.548 | 1 | 0.0050 | 0.0072 | 0.0119 | 0.0171 | 0.0251 | 0.0332 | 56% |
| K–P | 3.556 | 1 | 0.0061 | 0.0104 | 0.0183 | 0.0266 | 0.0394 | 0.0522 | 30% |
| K–P | 3.562 | 1 | 0.0054 | 0.0080 | 0.0136 | 0.0196 | 0.0288 | 0.0381 | 54% |
| K–P | 3.569 | 1 | 0.0061 | 0.0103 | 0.0182 | 0.0265 | 0.0392 | 0.0520 | 31% |
| K–P | 3.571 | 1 | 0.0057 | 0.0090 | 0.0156 | 0.0226 | 0.0334 | 0.0442 | 38% |
| K–P | 3.611 | 1 | 0.0060 | 0.0099 | 0.0173 | 0.0251 | 0.0370 | 0.0491 | 34% |
| K–P | 3.693 | 1 | 0.0055 | 0.0082 | 0.0140 | 0.0202 | 0.0297 | 0.0394 | 47% |
| K–P | 3.695 | 1 | 0.0052 | 0.0077 | 0.0129 | 0.0186 | 0.0274 | 0.0362 | 50% |
| K–P | 3.732 | 1 | 0.0054 | 0.0081 | 0.0138 | 0.0200 | 0.0294 | 0.0389 | 50% |
| K–P | 3.748 | 1 | 0.0058 | 0.0091 | 0.0157 | 0.0228 | 0.0336 | 0.0445 | 42% |
| K–P | 4.095 | 1 | 0.0054 | 0.0084 | 0.0145 | 0.0209 | 0.0308 | 0.0408 | 35% |
| K–P | 4.101 | 1 | 0.0053 | 0.0082 | 0.0140 | 0.0203 | 0.0298 | 0.0395 | 36% |
| K–P | 4.113 | 1 | 0.0052 | 0.0081 | 0.0137 | 0.0198 | 0.0291 | 0.0385 | 36% |
| K–P | 4.167 | 1 | 0.0061 | 0.0103 | 0.0181 | 0.0264 | 0.0390 | 0.0517 | 26% |
| K–P | 4.170 | 1 | 0.0057 | 0.0091 | 0.0159 | 0.0230 | 0.0339 | 0.0450 | 29% |
| K–P | 4.185 | 1 | 0.0060 | 0.0099 | 0.0173 | 0.0252 | 0.0372 | 0.0493 | 26% |
| K–P | 4.237 | 1 | 0.0064 | 0.0112 | 0.0199 | 0.0290 | 0.0429 | 0.0570 | 19% |
| K–P | 4.242 | 1 | 0.0061 | 0.0105 | 0.0185 | 0.0269 | 0.0398 | 0.0528 | 20% |
| K–P | 4.338 | 1 | 0.0069 | 0.0127 | 0.0228 | 0.0334 | 0.0495 | 0.0657 | 20% |
| K–P | 4.449 | 1 | 0.0068 | 0.0125 | 0.0225 | 0.0329 | 0.0487 | 0.0647 | 14% |
| K–P | 4.454 | 1 | 0.0070 | 0.0132 | 0.0239 | 0.0351 | 0.0521 | 0.0691 | 12% |
| K–P | 4.479 | 1 | 0.0071 | 0.0137 | 0.0249 | 0.0365 | 0.0542 | 0.0720 | 13% |
| Rb–P | 3.461 | 1 | 0.0038 | 0.0065 | 0.0112 | 0.0162 | 0.0239 | 0.0317 | 48% |
| Rb–P | 3.517 | 1 | 0.0040 | 0.0069 | 0.0122 | 0.0177 | 0.0261 | 0.0346 | 45% |
| Rb–P | 3.532 | 1 | 0.0042 | 0.0074 | 0.0131 | 0.0190 | 0.0281 | 0.0373 | 40% |
| Rb–P | 3.533 | 1 | 0.0039 | 0.0065 | 0.0113 | 0.0164 | 0.0241 | 0.0320 | 44% |
| Rb–P | 3.548 | 1 | 0.0042 | 0.0075 | 0.0132 | 0.0192 | 0.0284 | 0.0377 | 43% |
| Rb–P | 3.551 | 1 | 0.0041 | 0.0071 | 0.0125 | 0.0181 | 0.0268 | 0.0355 | 43% |
| Rb–P | 3.581 | 1 | 0.0036 | 0.0056 | 0.0095 | 0.0136 | 0.0200 | 0.0265 | 66% |
| Rb–P | 3.590 | 1 | 0.0037 | 0.0058 | 0.0098 | 0.0142 | 0.0209 | 0.0276 | 63% |
| Rb–P | 3.594 | 1 | 0.0042 | 0.0076 | 0.0135 | 0.0197 | 0.0291 | 0.0386 | 41% |
| Rb–P | 3.601 | 1 | 0.0037 | 0.0057 | 0.0098 | 0.0141 | 0.0207 | 0.0274 | 61% |
| Rb–P | 3.611 | 1 | 0.0043 | 0.0077 | 0.0136 | 0.0199 | 0.0294 | 0.0390 | 41% |
| Rb–P | 3.627 | 1 | 0.0040 | 0.0065 | 0.0113 | 0.0164 | 0.0242 | 0.0321 | 58% |
| Rb–P | 3.723 | 1 | 0.0037 | 0.0059 | 0.0102 | 0.0147 | 0.0217 | 0.0287 | 55% |
| Rb–P | 3.787 | 1 | 0.0038 | 0.0061 | 0.0105 | 0.0151 | 0.0223 | 0.0295 | 54% |
| Rb–P | 3.789 | 1 | 0.0040 | 0.0067 | 0.0117 | 0.0170 | 0.0251 | 0.0333 | 49% |
| Rb–P | 3.824 | 1 | 0.0040 | 0.0067 | 0.0118 | 0.0171 | 0.0252 | 0.0335 | 50% |
| Rb–P | 4.120 | 1 | 0.0038 | 0.0065 | 0.0114 | 0.0165 | 0.0243 | 0.0322 | 43% |
| Rb–P | 4.136 | 1 | 0.0038 | 0.0065 | 0.0113 | 0.0163 | 0.0241 | 0.0319 | 40% |
| Rb–P | 4.141 | 1 | 0.0040 | 0.0068 | 0.0119 | 0.0173 | 0.0256 | 0.0339 | 36% |
| Rb–P | 4.171 | 1 | 0.0038 | 0.0063 | 0.0110 | 0.0159 | 0.0234 | 0.0310 | 40% |
| Rb–P | 4.195 | 1 | 0.0039 | 0.0066 | 0.0116 | 0.0168 | 0.0248 | 0.0328 | 40% |
| Rb–P | 4.199 | 1 | 0.0040 | 0.0068 | 0.0120 | 0.0174 | 0.0257 | 0.0340 | 37% |
| Rb–P | 4.206 | 1 | 0.0041 | 0.0071 | 0.0126 | 0.0183 | 0.0270 | 0.0359 | 34% |
| Rb–P | 4.221 | 1 | 0.0041 | 0.0072 | 0.0128 | 0.0186 | 0.0275 | 0.0365 | 35% |
| Rb–P | 4.321 | 1 | 0.0051 | 0.0104 | 0.0191 | 0.0280 | 0.0415 | 0.0552 | 24% |
| Rb–P | 4.345 | 1 | 0.0052 | 0.0106 | 0.0195 | 0.0287 | 0.0426 | 0.0565 | 24% |
| Rb–P | 4.437 | 1 | 0.0051 | 0.0107 | 0.0196 | 0.0288 | 0.0428 | 0.0569 | 24% |
| Rb–P | 4.455 | 1 | 0.0051 | 0.0106 | 0.0195 | 0.0286 | 0.0425 | 0.0564 | 18% |
| Tl–P | 3.454 | 1 | 0.0035 | 0.0073 | 0.0134 | 0.0196 | 0.0290 | 0.0385 | 43% |
| Tl–P | 3.460 | 1 | 0.0034 | 0.0069 | 0.0126 | 0.0184 | 0.0272 | 0.0361 | 42% |
| Tl–P | 3.463 | 1 | 0.0035 | 0.0070 | 0.0128 | 0.0187 | 0.0277 | 0.0367 | 45% |
| Tl–P | 3.464 | 1 | 0.0035 | 0.0072 | 0.0131 | 0.0192 | 0.0285 | 0.0378 | 41% |
| Tl–P | 3.511 | 1 | 0.0037 | 0.0078 | 0.0143 | 0.0210 | 0.0312 | 0.0414 | 40% |
| Tl–P | 3.530 | 1 | 0.0037 | 0.0080 | 0.0147 | 0.0216 | 0.0320 | 0.0425 | 35% |
| Tl–P | 3.538 | 1 | 0.0032 | 0.0057 | 0.0101 | 0.0148 | 0.0218 | 0.0289 | 60% |
| Tl–P | 3.540 | 1 | 0.0033 | 0.0061 | 0.0108 | 0.0158 | 0.0234 | 0.0310 | 65% |
| Tl–P | 3.546 | 1 | 0.0032 | 0.0059 | 0.0106 | 0.0154 | 0.0227 | 0.0302 | 59% |
| Tl–P | 3.548 | 1 | 0.0038 | 0.0083 | 0.0153 | 0.0224 | 0.0333 | 0.0442 | 39% |
| Tl–P | 3.566 | 1 | 0.0039 | 0.0089 | 0.0164 | 0.0241 | 0.0359 | 0.0476 | 36% |
| Tl–P | 3.595 | 1 | 0.0035 | 0.0069 | 0.0126 | 0.0185 | 0.0273 | 0.0363 | 53% |
| Tl–P | 3.743 | 1 | 0.0037 | 0.0080 | 0.0147 | 0.0216 | 0.0320 | 0.0425 | 44% |
| Tl–P | 3.746 | 1 | 0.0036 | 0.0077 | 0.0140 | 0.0206 | 0.0306 | 0.0407 | 48% |
| Tl–P | 3.785 | 1 | 0.0038 | 0.0084 | 0.0155 | 0.0229 | 0.0339 | 0.0451 | 43% |
| Tl–P | 3.791 | 1 | 0.0042 | 0.0102 | 0.0191 | 0.0282 | 0.0419 | 0.0557 | 39% |
| Tl–P | 4.146 | 1 | 0.0043 | 0.0107 | 0.0201 | 0.0297 | 0.0442 | 0.0587 | 23% |
| Tl–P | 4.172 | 1 | 0.0037 | 0.0087 | 0.0160 | 0.0236 | 0.0351 | 0.0466 | 30% |
| Tl–P | 4.183 | 1 | 0.0042 | 0.0102 | 0.0191 | 0.0281 | 0.0419 | 0.0557 | 22% |
| Tl–P | 4.197 | 1 | 0.0042 | 0.0102 | 0.0192 | 0.0283 | 0.0421 | 0.0560 | 18% |
| Tl–P | 4.202 | 1 | 0.0037 | 0.0082 | 0.0152 | 0.0223 | 0.0331 | 0.0440 | 33% |
| Tl–P | 4.209 | 1 | 0.0038 | 0.0091 | 0.0169 | 0.0249 | 0.0370 | 0.0491 | 23% |
| Tl–P | 4.251 | 1 | 0.0043 | 0.0108 | 0.0202 | 0.0299 | 0.0445 | 0.0591 | 16% |
| Tl–P | 4.285 | 1 | 0.0040 | 0.0096 | 0.0180 | 0.0265 | 0.0394 | 0.0524 | 19% |
| Tl–P | 4.389 | 1 | 0.0043 | 0.0099 | 0.0184 | 0.0272 | 0.0404 | 0.0537 | 23% |
| Tl–P | 4.401 | 1 | 0.0042 | 0.0096 | 0.0178 | 0.0263 | 0.0390 | 0.0519 | 22% |
| Tl–P | 4.424 | 1 | 0.0043 | 0.0102 | 0.0189 | 0.0279 | 0.0416 | 0.0552 | 27% |
| Tl–P | 4.434 | 1 | 0.0043 | 0.0103 | 0.0192 | 0.0283 | 0.0420 | 0.0559 | 28% |

Where a shell is narrow, a measurement sees its thermal σ² and the static variance of its lengths added together. By kind, and split at any gap of over 0.2 Å, these are:

| Pair | Contacts in the primitive cell | Mean length (Å) | Static variance (Å²) | Thermal σ² at 20 K (Å²) | At 300 K | Range of lengths (Å) | Range of σ² at 300 K |
| --- | --- | --- | --- | --- | --- | --- | --- |
| P–O | 48 | 1.546 | 0.0040 | 0.0016 | 0.0017 | 1.480 to 1.616 | 0.0013 to 0.0021 |
| K–O | 28 | 2.883 | 0.0130 | 0.0079 | 0.0282 | 2.761 to 3.173 | 0.0193 to 0.0371 |
| Rb–O | 28 | 2.935 | 0.0093 | 0.0059 | 0.0205 | 2.814 to 3.186 | 0.0148 to 0.0288 |
| Tl–O | 28 | 2.933 | 0.0093 | 0.0062 | 0.0297 | 2.777 to 3.158 | 0.0213 to 0.0609 |
| K–P from 3.40 Å | 16 | 3.581 | 0.0083 | 0.0055 | 0.0214 | 3.404 to 3.748 | 0.0171 to 0.0266 |
| K–P from 4.09 Å | 12 | 4.252 | 0.0187 | 0.0062 | 0.0274 | 4.095 to 4.479 | 0.0198 to 0.0365 |
| Rb–P from 3.46 Å | 16 | 3.617 | 0.0108 | 0.0039 | 0.0168 | 3.461 to 3.824 | 0.0136 to 0.0199 |
| Rb–P from 4.12 Å | 12 | 4.246 | 0.0123 | 0.0043 | 0.0209 | 4.120 to 4.455 | 0.0159 to 0.0288 |
| Tl–P from 3.45 Å | 16 | 3.580 | 0.0132 | 0.0036 | 0.0202 | 3.454 to 3.791 | 0.0148 to 0.0282 |
| Tl–P from 4.15 Å | 12 | 4.274 | 0.0107 | 0.0041 | 0.0269 | 4.146 to 4.434 | 0.0223 to 0.0299 |

#### Pair distribution

Every pair within 13.5 Å adds a Gaussian of variance σ² at its distance. With ρᵢⱼ(r) the pairs of two elements per Å and per atom, each counted from both of its atoms, ρ the atoms per Å³ and w an element's weight, G(r) = Σ wᵢ·wⱼ·ρᵢⱼ(r)/(⟨w⟩²·r) − 4πr·ρ. Here ρ = 1/15.641. For X-rays w is taken as the atomic number, and for neutrons it is the natural element's scattering length in pymatgen's table. At 300 K, in 1/Å²:

| r (Å) | X-rays | neutrons |
| --- | --- | --- |
| 1.20 | −0.96 | −0.96 |
| 1.30 | −1.04 | −1.04 |
| 1.40 | −0.92 | −0.70 |
| 1.50 | 1.07 | 3.58 |
| 1.60 | 0.55 | 2.58 |
| 1.70 | −1.14 | −0.88 |
| 1.80 | −1.45 | −1.45 |
| 1.90 | −1.53 | −1.53 |
| 2.00 | −1.61 | −1.61 |
| 2.10 | −1.69 | −1.69 |
| 2.20 | −1.77 | −1.77 |
| 2.30 | −1.82 | −1.76 |
| 2.40 | −1.50 | −0.19 |
| 2.50 | −0.75 | 2.84 |
| 2.60 | −0.81 | 1.33 |
| 2.70 | −0.67 | −0.62 |
| 2.80 | 0.23 | 0.12 |
| 2.90 | 1.09 | 1.12 |
| 3.00 | 0.12 | 0.36 |
| 3.10 | −0.71 | −0.30 |
| 3.20 | −0.97 | −0.35 |
| 3.30 | −0.53 | 0.19 |
| 3.40 | 0.25 | 0.46 |
| 3.50 | 0.96 | 0.43 |
| 3.60 | 1.24 | 0.55 |
| 3.70 | 1.05 | 0.49 |
| 3.80 | 0.81 | 0.14 |
| 3.90 | 0.90 | −0.13 |
| 4.00 | 1.73 | 0.56 |
| 4.10 | 2.26 | 0.47 |
| 4.20 | 2.19 | −0.15 |
| 4.30 | 1.61 | −0.61 |
| 4.40 | 0.64 | −0.91 |
| 4.50 | −0.23 | −0.76 |
| 4.60 | −0.73 | −0.65 |
| 4.70 | −0.74 | −0.92 |
| 4.80 | −0.20 | −0.85 |
| 4.90 | 0.46 | −0.34 |
| 5.00 | 0.61 | 0.05 |
| 5.10 | 0.12 | 0.24 |
| 5.20 | −0.63 | 0.33 |
| 5.30 | −1.22 | 0.41 |
| 5.40 | −1.65 | 0.33 |
| 5.50 | −2.01 | 0.02 |
| 5.60 | −2.24 | −0.32 |
| 5.70 | −2.27 | −0.56 |
| 5.80 | −2.00 | −0.64 |
| 5.90 | −1.42 | −0.45 |
| 6.00 | −0.70 | −0.05 |
| 6.10 | −0.21 | 0.26 |
| 6.20 | −0.01 | 0.32 |
| 6.30 | 0.27 | 0.35 |
| 6.40 | 0.78 | 0.54 |
| 6.50 | 1.11 | 0.62 |
| 6.60 | 0.86 | 0.30 |
| 6.70 | 0.24 | −0.25 |
| 6.80 | −0.09 | −0.67 |
| 6.90 | 0.09 | −0.77 |
| 7.00 | 0.52 | −0.65 |
| 7.10 | 0.96 | −0.36 |
| 7.20 | 1.39 | 0.16 |
| 7.30 | 1.86 | 0.90 |
| 7.40 | 2.20 | 1.60 |
| 7.50 | 2.17 | 1.89 |
| 7.60 | 1.72 | 1.67 |
| 7.70 | 0.99 | 1.14 |
| 7.80 | 0.23 | 0.59 |
| 7.90 | −0.30 | 0.21 |
| 8.00 | −0.45 | 0.04 |

#### Kinetic energies and isotopes

An atom's kinetic energy K is half of its share of every mode's energy, and its mean force constant is its mass times its mean square angular frequency. K exceeds the classical 3kT/2 by an amount that, when hot, goes as the force constant over the mass, so among one element's sites the stiffest draws the heavy isotopes most. Modes too soft to count elsewhere are given their classical energy here. For a nominal isotope one unit heavier than the element's mean mass m, whether or not it has one, ln β = (K/kT − 3/2)/(m + 1), to first order in the mass. For the first site below at 300 K that is (64.219/25.852 − 1.5)/(16.00 + 1) = 57.89×10⁻³. Between two phases at equilibrium the difference of their 1000 ln β is the vibrational part of the fractionation, per thousand. In the heaviest elements the nucleus's size matters more.

| Element | Atoms | Nearest neighbour (Å) | K at 20 K (meV) | K at 300 K | K at 600 K | Force constant (N/m) | 1000 ln β at 300 K | At 600 K |
| --- | --- | --- | --- | --- | --- | --- | --- | --- |
| O | 1 | 1.605 | 53.011 | 64.219 | 92.404 | 403 | 57.89 | 16.89 |
| O | 1 | 1.606 | 53.153 | 64.267 | 92.423 | 403 | 58.00 | 16.91 |
| O | 1 | 1.609 | 53.653 | 64.523 | 92.557 | 407 | 58.58 | 17.07 |
| O | 1 | 1.607 | 53.053 | 64.166 | 92.350 | 401 | 57.77 | 16.83 |
| O | 1 | 1.487 | 45.012 | 60.291 | 90.612 | 364 | 48.95 | 14.86 |
| O | 1 | 1.483 | 45.849 | 60.864 | 91.026 | 377 | 50.26 | 15.33 |
| O | 1 | 1.482 | 46.315 | 61.128 | 91.201 | 382 | 50.86 | 15.52 |
| O | 1 | 1.485 | 45.189 | 60.505 | 90.787 | 370 | 49.44 | 15.05 |
| O | 1 | 1.481 | 45.496 | 60.794 | 91.011 | 377 | 50.10 | 15.31 |
| O | 1 | 1.482 | 45.771 | 60.909 | 91.085 | 379 | 50.36 | 15.39 |
| O | 1 | 1.482 | 45.084 | 60.574 | 90.872 | 373 | 49.60 | 15.15 |
| O | 1 | 1.480 | 45.771 | 60.979 | 91.141 | 381 | 50.52 | 15.46 |
| O | 1 | 1.607 | 53.271 | 64.374 | 92.492 | 405 | 58.24 | 16.99 |
| O | 1 | 1.610 | 53.327 | 64.268 | 92.396 | 402 | 58.00 | 16.88 |
| O | 1 | 1.608 | 52.993 | 64.076 | 92.277 | 399 | 57.57 | 16.75 |
| O | 1 | 1.610 | 53.294 | 64.324 | 92.441 | 403 | 58.13 | 16.94 |
| O | 1 | 1.483 | 45.433 | 60.685 | 90.908 | 373 | 49.85 | 15.19 |
| O | 1 | 1.482 | 46.021 | 60.988 | 91.113 | 379 | 50.54 | 15.42 |
| O | 1 | 1.482 | 46.351 | 61.185 | 91.235 | 383 | 50.99 | 15.56 |
| O | 1 | 1.486 | 45.204 | 60.503 | 90.782 | 369 | 49.44 | 15.05 |
| O | 1 | 1.481 | 45.777 | 60.967 | 91.127 | 380 | 50.49 | 15.44 |
| O | 1 | 1.484 | 45.563 | 60.689 | 90.913 | 373 | 49.86 | 15.20 |
| O | 1 | 1.484 | 45.248 | 60.516 | 90.814 | 371 | 49.47 | 15.08 |
| O | 1 | 1.481 | 45.978 | 61.033 | 91.166 | 381 | 50.64 | 15.48 |
| O | 1 | 1.611 | 53.420 | 64.392 | 92.479 | 405 | 58.29 | 16.98 |
| O | 1 | 1.609 | 52.994 | 64.225 | 92.409 | 403 | 57.91 | 16.90 |
| O | 1 | 1.609 | 53.179 | 64.251 | 92.399 | 402 | 57.96 | 16.89 |
| O | 1 | 1.602 | 53.498 | 64.600 | 92.658 | 410 | 58.76 | 17.18 |
| O | 1 | 1.489 | 44.762 | 60.111 | 90.496 | 360 | 48.54 | 14.72 |
| O | 1 | 1.481 | 45.824 | 60.902 | 91.057 | 378 | 50.34 | 15.36 |
| O | 1 | 1.485 | 45.858 | 60.778 | 90.942 | 374 | 50.06 | 15.23 |
| O | 1 | 1.487 | 45.024 | 60.337 | 90.639 | 365 | 49.06 | 14.89 |
| O | 1 | 1.482 | 45.399 | 60.770 | 90.989 | 376 | 50.04 | 15.28 |
| O | 1 | 1.483 | 44.762 | 60.358 | 90.716 | 368 | 49.11 | 14.97 |
| O | 1 | 1.483 | 45.165 | 60.503 | 90.803 | 370 | 49.44 | 15.07 |
| O | 1 | 1.480 | 44.499 | 60.422 | 90.797 | 371 | 49.25 | 15.07 |
| P | 1 | 1.481 | 59.212 | 70.426 | 96.914 | 1048 | 38.29 | 11.71 |
| P | 1 | 1.482 | 59.550 | 70.735 | 97.158 | 1063 | 38.66 | 11.86 |
| P | 1 | 1.482 | 59.506 | 70.754 | 97.181 | 1065 | 38.68 | 11.87 |
| P | 1 | 1.480 | 59.151 | 70.453 | 96.972 | 1053 | 38.32 | 11.74 |
| P | 1 | 1.481 | 59.346 | 70.601 | 97.048 | 1056 | 38.50 | 11.79 |
| P | 1 | 1.482 | 59.503 | 70.710 | 97.140 | 1062 | 38.63 | 11.85 |
| P | 1 | 1.484 | 59.295 | 70.500 | 96.981 | 1052 | 38.38 | 11.75 |
| P | 1 | 1.481 | 59.427 | 70.701 | 97.138 | 1062 | 38.62 | 11.85 |
| P | 1 | 1.482 | 59.435 | 70.713 | 97.138 | 1062 | 38.64 | 11.85 |
| P | 1 | 1.481 | 59.251 | 70.528 | 97.010 | 1054 | 38.41 | 11.77 |
| P | 1 | 1.482 | 59.527 | 70.691 | 97.121 | 1061 | 38.61 | 11.84 |
| P | 1 | 1.480 | 59.266 | 70.555 | 97.005 | 1053 | 38.44 | 11.76 |
| K | 1 | 2.761 | 10.446 | 39.796 | 78.070 | 32 | 0.98 | 0.25 |
| K | 1 | 2.765 | 10.974 | 39.898 | 78.122 | 35 | 1.08 | 0.27 |
| K | 1 | 2.819 | 10.003 | 39.705 | 78.024 | 29 | 0.89 | 0.23 |
| K | 1 | 2.768 | 10.485 | 39.801 | 78.073 | 32 | 0.99 | 0.25 |
| Rb | 1 | 2.814 | 8.358 | 39.450 | 77.895 | 46 | 0.30 | 0.08 |
| Rb | 1 | 2.841 | 7.989 | 39.384 | 77.861 | 42 | 0.27 | 0.07 |
| Rb | 1 | 2.854 | 7.866 | 39.364 | 77.852 | 40 | 0.26 | 0.07 |
| Rb | 1 | 2.820 | 8.390 | 39.457 | 77.898 | 47 | 0.30 | 0.08 |
| Tl | 1 | 2.805 | 4.779 | 38.981 | 77.659 | 33 | 0.04 | 0.01 |
| Tl | 1 | 2.826 | 4.941 | 38.998 | 77.667 | 36 | 0.04 | 0.01 |
| Tl | 1 | 2.777 | 4.839 | 38.987 | 77.662 | 35 | 0.04 | 0.01 |
| Tl | 1 | 2.850 | 4.839 | 38.987 | 77.662 | 34 | 0.04 | 0.01 |

### Ordering F1-1

The phonons are the learned potential's, from a supercell of 2940 atoms and a mesh of 8×6×6 wave vectors. Distances are those of its static structure, with no thermal expansion.

#### Near contacts

Each row is a set of contacts that symmetry makes equal, in the first shell of its two elements. Two elements are listed if their shortest distance is within 1.25 times the larger of their nearest-neighbour distances. A shell ends at the widest gap in their distances that begins within 1.35 times the shortest. σ² is in Å². The last column is the share of the two atoms' separate motion at 300 K that their moving together removes.

| Pair | Length (Å) | In the primitive cell | σ² at 20 K | σ² at 100 K | σ² at 200 K | σ² at 300 K | σ² at 450 K | σ² at 600 K | Correlation |
| --- | --- | --- | --- | --- | --- | --- | --- | --- | --- |
| P–O | 1.480 | 1 | 0.0013 | 0.0013 | 0.0013 | 0.0013 | 0.0014 | 0.0015 | 96% |
| P–O | 1.480 | 1 | 0.0013 | 0.0013 | 0.0013 | 0.0013 | 0.0014 | 0.0015 | 95% |
| P–O | 1.480 | 1 | 0.0013 | 0.0013 | 0.0013 | 0.0013 | 0.0014 | 0.0015 | 96% |
| P–O | 1.480 | 1 | 0.0013 | 0.0013 | 0.0013 | 0.0013 | 0.0014 | 0.0015 | 95% |
| P–O | 1.480 | 1 | 0.0013 | 0.0013 | 0.0013 | 0.0013 | 0.0014 | 0.0015 | 95% |
| P–O | 1.481 | 1 | 0.0013 | 0.0013 | 0.0013 | 0.0013 | 0.0014 | 0.0015 | 95% |
| P–O | 1.481 | 1 | 0.0013 | 0.0013 | 0.0013 | 0.0013 | 0.0014 | 0.0015 | 95% |
| P–O | 1.482 | 1 | 0.0013 | 0.0013 | 0.0013 | 0.0014 | 0.0014 | 0.0015 | 96% |
| P–O | 1.482 | 1 | 0.0013 | 0.0013 | 0.0013 | 0.0013 | 0.0014 | 0.0015 | 95% |
| P–O | 1.482 | 1 | 0.0013 | 0.0013 | 0.0013 | 0.0013 | 0.0014 | 0.0015 | 95% |
| P–O | 1.482 | 1 | 0.0013 | 0.0013 | 0.0013 | 0.0013 | 0.0014 | 0.0015 | 95% |
| P–O | 1.482 | 1 | 0.0013 | 0.0013 | 0.0013 | 0.0013 | 0.0014 | 0.0015 | 95% |
| P–O | 1.482 | 1 | 0.0013 | 0.0013 | 0.0013 | 0.0014 | 0.0014 | 0.0015 | 96% |
| P–O | 1.483 | 1 | 0.0013 | 0.0013 | 0.0013 | 0.0014 | 0.0014 | 0.0015 | 95% |
| P–O | 1.484 | 1 | 0.0013 | 0.0013 | 0.0013 | 0.0014 | 0.0014 | 0.0015 | 95% |
| P–O | 1.484 | 1 | 0.0013 | 0.0013 | 0.0013 | 0.0014 | 0.0014 | 0.0015 | 95% |
| P–O | 1.484 | 1 | 0.0013 | 0.0013 | 0.0013 | 0.0014 | 0.0014 | 0.0015 | 96% |
| P–O | 1.484 | 1 | 0.0013 | 0.0013 | 0.0014 | 0.0014 | 0.0014 | 0.0015 | 95% |
| P–O | 1.485 | 1 | 0.0013 | 0.0013 | 0.0014 | 0.0014 | 0.0014 | 0.0015 | 95% |
| P–O | 1.485 | 1 | 0.0014 | 0.0014 | 0.0014 | 0.0014 | 0.0014 | 0.0016 | 95% |
| P–O | 1.485 | 1 | 0.0014 | 0.0014 | 0.0014 | 0.0014 | 0.0014 | 0.0016 | 95% |
| P–O | 1.486 | 1 | 0.0013 | 0.0013 | 0.0014 | 0.0014 | 0.0014 | 0.0015 | 95% |
| P–O | 1.487 | 1 | 0.0014 | 0.0014 | 0.0014 | 0.0014 | 0.0014 | 0.0016 | 96% |
| P–O | 1.489 | 1 | 0.0014 | 0.0014 | 0.0014 | 0.0014 | 0.0015 | 0.0016 | 95% |
| P–O | 1.605 | 1 | 0.0018 | 0.0018 | 0.0019 | 0.0020 | 0.0022 | 0.0025 | 93% |
| P–O | 1.607 | 1 | 0.0018 | 0.0018 | 0.0019 | 0.0020 | 0.0022 | 0.0026 | 93% |
| P–O | 1.607 | 1 | 0.0018 | 0.0019 | 0.0019 | 0.0020 | 0.0022 | 0.0026 | 93% |
| P–O | 1.607 | 1 | 0.0018 | 0.0018 | 0.0019 | 0.0020 | 0.0022 | 0.0026 | 93% |
| P–O | 1.607 | 1 | 0.0018 | 0.0018 | 0.0019 | 0.0020 | 0.0022 | 0.0026 | 92% |
| P–O | 1.607 | 1 | 0.0018 | 0.0019 | 0.0019 | 0.0020 | 0.0022 | 0.0026 | 93% |
| P–O | 1.608 | 1 | 0.0018 | 0.0018 | 0.0019 | 0.0020 | 0.0022 | 0.0026 | 93% |
| P–O | 1.608 | 1 | 0.0018 | 0.0019 | 0.0019 | 0.0020 | 0.0022 | 0.0026 | 93% |
| P–O | 1.609 | 1 | 0.0018 | 0.0019 | 0.0019 | 0.0020 | 0.0022 | 0.0026 | 93% |
| P–O | 1.609 | 1 | 0.0019 | 0.0019 | 0.0019 | 0.0020 | 0.0022 | 0.0026 | 93% |
| P–O | 1.609 | 1 | 0.0018 | 0.0019 | 0.0019 | 0.0020 | 0.0023 | 0.0026 | 94% |
| P–O | 1.610 | 1 | 0.0019 | 0.0019 | 0.0019 | 0.0020 | 0.0023 | 0.0026 | 93% |
| P–O | 1.610 | 1 | 0.0019 | 0.0019 | 0.0019 | 0.0020 | 0.0023 | 0.0026 | 92% |
| P–O | 1.610 | 1 | 0.0019 | 0.0019 | 0.0019 | 0.0020 | 0.0022 | 0.0026 | 93% |
| P–O | 1.610 | 1 | 0.0019 | 0.0019 | 0.0019 | 0.0020 | 0.0022 | 0.0026 | 93% |
| P–O | 1.611 | 1 | 0.0019 | 0.0019 | 0.0019 | 0.0020 | 0.0023 | 0.0026 | 93% |
| P–O | 1.611 | 1 | 0.0019 | 0.0019 | 0.0019 | 0.0020 | 0.0023 | 0.0026 | 92% |
| P–O | 1.611 | 1 | 0.0019 | 0.0019 | 0.0019 | 0.0020 | 0.0023 | 0.0026 | 92% |
| P–O | 1.612 | 1 | 0.0019 | 0.0019 | 0.0019 | 0.0020 | 0.0023 | 0.0026 | 92% |
| P–O | 1.612 | 1 | 0.0019 | 0.0019 | 0.0019 | 0.0020 | 0.0023 | 0.0026 | 93% |
| P–O | 1.612 | 1 | 0.0019 | 0.0019 | 0.0019 | 0.0020 | 0.0023 | 0.0026 | 93% |
| P–O | 1.612 | 1 | 0.0019 | 0.0019 | 0.0019 | 0.0020 | 0.0023 | 0.0026 | 93% |
| P–O | 1.613 | 1 | 0.0019 | 0.0019 | 0.0019 | 0.0020 | 0.0023 | 0.0026 | 93% |
| P–O | 1.614 | 1 | 0.0019 | 0.0019 | 0.0019 | 0.0020 | 0.0023 | 0.0027 | 93% |
| K–O | 2.720 | 1 | 0.0056 | 0.0076 | 0.0120 | 0.0169 | 0.0245 | 0.0322 | 46% |
| K–O | 2.723 | 1 | 0.0057 | 0.0078 | 0.0124 | 0.0175 | 0.0254 | 0.0335 | 45% |
| K–O | 2.733 | 1 | 0.0057 | 0.0078 | 0.0124 | 0.0176 | 0.0255 | 0.0336 | 44% |
| K–O | 2.738 | 1 | 0.0059 | 0.0081 | 0.0131 | 0.0185 | 0.0269 | 0.0355 | 43% |
| K–O | 2.750 | 1 | 0.0073 | 0.0092 | 0.0144 | 0.0203 | 0.0296 | 0.0390 | 57% |
| K–O | 2.759 | 1 | 0.0076 | 0.0099 | 0.0158 | 0.0224 | 0.0326 | 0.0431 | 57% |
| K–O | 2.765 | 1 | 0.0075 | 0.0096 | 0.0151 | 0.0213 | 0.0310 | 0.0409 | 56% |
| K–O | 2.770 | 1 | 0.0063 | 0.0093 | 0.0154 | 0.0220 | 0.0321 | 0.0424 | 36% |
| K–O | 2.773 | 1 | 0.0073 | 0.0094 | 0.0146 | 0.0205 | 0.0299 | 0.0394 | 53% |
| K–O | 2.785 | 1 | 0.0080 | 0.0109 | 0.0176 | 0.0250 | 0.0366 | 0.0483 | 55% |
| K–O | 2.789 | 1 | 0.0065 | 0.0097 | 0.0161 | 0.0231 | 0.0338 | 0.0447 | 33% |
| K–O | 2.795 | 1 | 0.0075 | 0.0098 | 0.0155 | 0.0219 | 0.0319 | 0.0421 | 50% |
| K–O | 2.799 | 1 | 0.0064 | 0.0096 | 0.0161 | 0.0230 | 0.0337 | 0.0445 | 32% |
| K–O | 2.816 | 1 | 0.0066 | 0.0101 | 0.0170 | 0.0245 | 0.0359 | 0.0474 | 30% |
| K–O | 2.827 | 1 | 0.0085 | 0.0120 | 0.0199 | 0.0286 | 0.0420 | 0.0555 | 46% |
| K–O | 2.846 | 1 | 0.0080 | 0.0107 | 0.0172 | 0.0244 | 0.0356 | 0.0471 | 43% |
| K–O | 2.860 | 1 | 0.0081 | 0.0109 | 0.0176 | 0.0251 | 0.0366 | 0.0484 | 41% |
| K–O | 2.868 | 1 | 0.0093 | 0.0141 | 0.0241 | 0.0349 | 0.0514 | 0.0681 | 40% |
| K–O | 2.878 | 1 | 0.0086 | 0.0123 | 0.0204 | 0.0293 | 0.0430 | 0.0568 | 36% |
| K–O | 2.878 | 1 | 0.0084 | 0.0117 | 0.0192 | 0.0274 | 0.0402 | 0.0531 | 37% |
| K–O | 2.882 | 1 | 0.0098 | 0.0157 | 0.0271 | 0.0394 | 0.0582 | 0.0771 | 37% |
| K–O | 2.909 | 1 | 0.0086 | 0.0120 | 0.0197 | 0.0282 | 0.0414 | 0.0547 | 35% |
| K–O | 2.912 | 1 | 0.0102 | 0.0169 | 0.0297 | 0.0432 | 0.0639 | 0.0847 | 33% |
| K–O | 2.922 | 1 | 0.0088 | 0.0125 | 0.0207 | 0.0298 | 0.0437 | 0.0578 | 33% |
| K–O | 3.110 | 1 | 0.0072 | 0.0112 | 0.0190 | 0.0273 | 0.0400 | 0.0529 | 28% |
| K–O | 3.120 | 1 | 0.0073 | 0.0117 | 0.0198 | 0.0285 | 0.0419 | 0.0554 | 28% |
| K–O | 3.130 | 1 | 0.0073 | 0.0115 | 0.0195 | 0.0281 | 0.0413 | 0.0546 | 26% |
| K–O | 3.154 | 1 | 0.0074 | 0.0119 | 0.0203 | 0.0293 | 0.0431 | 0.0570 | 28% |
| Rb–O | 2.822 | 1 | 0.0046 | 0.0067 | 0.0108 | 0.0153 | 0.0223 | 0.0294 | 52% |
| Rb–O | 2.862 | 1 | 0.0048 | 0.0074 | 0.0124 | 0.0177 | 0.0259 | 0.0342 | 43% |
| Rb–O | 2.869 | 1 | 0.0046 | 0.0072 | 0.0122 | 0.0174 | 0.0254 | 0.0336 | 40% |
| Rb–O | 2.873 | 1 | 0.0049 | 0.0076 | 0.0127 | 0.0182 | 0.0266 | 0.0351 | 43% |
| Rb–O | 2.873 | 1 | 0.0049 | 0.0075 | 0.0126 | 0.0180 | 0.0263 | 0.0347 | 44% |
| Rb–O | 2.874 | 1 | 0.0048 | 0.0075 | 0.0125 | 0.0179 | 0.0262 | 0.0346 | 43% |
| Rb–O | 2.878 | 1 | 0.0047 | 0.0074 | 0.0125 | 0.0179 | 0.0262 | 0.0346 | 41% |
| Rb–O | 2.887 | 1 | 0.0061 | 0.0081 | 0.0128 | 0.0180 | 0.0263 | 0.0346 | 53% |
| Rb–O | 2.894 | 1 | 0.0067 | 0.0095 | 0.0158 | 0.0226 | 0.0332 | 0.0439 | 53% |
| Rb–O | 2.894 | 1 | 0.0061 | 0.0083 | 0.0132 | 0.0186 | 0.0272 | 0.0358 | 52% |
| Rb–O | 2.898 | 1 | 0.0065 | 0.0090 | 0.0148 | 0.0211 | 0.0309 | 0.0408 | 56% |
| Rb–O | 2.899 | 1 | 0.0050 | 0.0080 | 0.0135 | 0.0193 | 0.0283 | 0.0374 | 40% |
| Rb–O | 2.907 | 1 | 0.0063 | 0.0083 | 0.0132 | 0.0187 | 0.0273 | 0.0361 | 52% |
| Rb–O | 2.914 | 1 | 0.0061 | 0.0081 | 0.0128 | 0.0181 | 0.0264 | 0.0349 | 53% |
| Rb–O | 2.932 | 1 | 0.0072 | 0.0105 | 0.0175 | 0.0251 | 0.0369 | 0.0488 | 57% |
| Rb–O | 2.935 | 1 | 0.0065 | 0.0091 | 0.0148 | 0.0210 | 0.0308 | 0.0407 | 48% |
| Rb–O | 2.948 | 1 | 0.0067 | 0.0095 | 0.0154 | 0.0220 | 0.0323 | 0.0427 | 48% |
| Rb–O | 2.951 | 1 | 0.0070 | 0.0102 | 0.0169 | 0.0242 | 0.0356 | 0.0471 | 50% |
| Rb–O | 2.961 | 1 | 0.0073 | 0.0108 | 0.0182 | 0.0262 | 0.0385 | 0.0510 | 51% |
| Rb–O | 2.974 | 1 | 0.0073 | 0.0111 | 0.0189 | 0.0272 | 0.0401 | 0.0531 | 43% |
| Rb–O | 2.997 | 1 | 0.0068 | 0.0100 | 0.0165 | 0.0236 | 0.0346 | 0.0457 | 41% |
| Rb–O | 3.003 | 1 | 0.0079 | 0.0123 | 0.0211 | 0.0306 | 0.0451 | 0.0597 | 44% |
| Rb–O | 3.009 | 1 | 0.0068 | 0.0100 | 0.0165 | 0.0236 | 0.0347 | 0.0458 | 40% |
| Rb–O | 3.018 | 1 | 0.0080 | 0.0128 | 0.0223 | 0.0323 | 0.0477 | 0.0632 | 39% |
| Rb–O | 3.049 | 1 | 0.0054 | 0.0085 | 0.0143 | 0.0205 | 0.0300 | 0.0396 | 42% |
| Rb–O | 3.073 | 1 | 0.0056 | 0.0092 | 0.0156 | 0.0224 | 0.0329 | 0.0435 | 38% |
| Rb–O | 3.078 | 1 | 0.0055 | 0.0090 | 0.0153 | 0.0220 | 0.0323 | 0.0427 | 41% |
| Rb–O | 3.186 | 1 | 0.0059 | 0.0102 | 0.0175 | 0.0253 | 0.0372 | 0.0493 | 34% |
| Tl–O | 2.798 | 1 | 0.0067 | 0.0113 | 0.0197 | 0.0286 | 0.0423 | 0.0560 | 47% |
| Tl–O | 2.822 | 1 | 0.0063 | 0.0101 | 0.0171 | 0.0247 | 0.0363 | 0.0480 | 42% |
| Tl–O | 2.836 | 1 | 0.0063 | 0.0099 | 0.0166 | 0.0240 | 0.0352 | 0.0466 | 43% |
| Tl–O | 2.836 | 1 | 0.0077 | 0.0139 | 0.0247 | 0.0360 | 0.0533 | 0.0707 | 44% |
| Tl–O | 2.837 | 1 | 0.0071 | 0.0120 | 0.0209 | 0.0304 | 0.0449 | 0.0595 | 46% |
| Tl–O | 2.841 | 1 | 0.0075 | 0.0140 | 0.0250 | 0.0365 | 0.0541 | 0.0718 | 41% |
| Tl–O | 2.851 | 1 | 0.0070 | 0.0120 | 0.0211 | 0.0307 | 0.0453 | 0.0601 | 43% |
| Tl–O | 2.870 | 1 | 0.0064 | 0.0103 | 0.0174 | 0.0251 | 0.0370 | 0.0490 | 40% |
| Tl–O | 2.878 | 1 | 0.0048 | 0.0094 | 0.0166 | 0.0242 | 0.0357 | 0.0472 | 33% |
| Tl–O | 2.879 | 1 | 0.0078 | 0.0142 | 0.0253 | 0.0370 | 0.0548 | 0.0727 | 39% |
| Tl–O | 2.897 | 1 | 0.0082 | 0.0156 | 0.0280 | 0.0410 | 0.0608 | 0.0808 | 36% |
| Tl–O | 2.902 | 1 | 0.0080 | 0.0153 | 0.0276 | 0.0404 | 0.0600 | 0.0796 | 35% |
| Tl–O | 2.903 | 1 | 0.0064 | 0.0106 | 0.0181 | 0.0261 | 0.0385 | 0.0510 | 38% |
| Tl–O | 2.915 | 1 | 0.0052 | 0.0108 | 0.0194 | 0.0283 | 0.0418 | 0.0554 | 26% |
| Tl–O | 2.923 | 1 | 0.0048 | 0.0100 | 0.0180 | 0.0262 | 0.0387 | 0.0512 | 28% |
| Tl–O | 2.938 | 1 | 0.0051 | 0.0101 | 0.0179 | 0.0260 | 0.0384 | 0.0509 | 28% |
| Tl–O | 2.950 | 1 | 0.0054 | 0.0119 | 0.0217 | 0.0318 | 0.0471 | 0.0625 | 25% |
| Tl–O | 2.952 | 1 | 0.0055 | 0.0124 | 0.0226 | 0.0331 | 0.0490 | 0.0650 | 23% |
| Tl–O | 2.957 | 1 | 0.0051 | 0.0104 | 0.0187 | 0.0272 | 0.0402 | 0.0533 | 25% |
| Tl–O | 2.973 | 1 | 0.0069 | 0.0124 | 0.0217 | 0.0315 | 0.0465 | 0.0617 | 30% |
| Tl–O | 2.980 | 1 | 0.0051 | 0.0108 | 0.0193 | 0.0282 | 0.0417 | 0.0553 | 23% |
| Tl–O | 2.988 | 1 | 0.0078 | 0.0154 | 0.0276 | 0.0403 | 0.0598 | 0.0794 | 22% |
| Tl–O | 2.996 | 1 | 0.0070 | 0.0126 | 0.0220 | 0.0320 | 0.0473 | 0.0627 | 26% |
| Tl–O | 3.024 | 1 | 0.0076 | 0.0146 | 0.0260 | 0.0380 | 0.0563 | 0.0747 | 23% |
| Tl–O | 3.144 | 1 | 0.0050 | 0.0095 | 0.0167 | 0.0242 | 0.0356 | 0.0471 | 35% |
| Tl–O | 3.163 | 1 | 0.0051 | 0.0098 | 0.0172 | 0.0249 | 0.0367 | 0.0486 | 32% |
| Tl–O | 3.169 | 1 | 0.0050 | 0.0097 | 0.0172 | 0.0249 | 0.0367 | 0.0486 | 35% |
| Tl–O | 3.177 | 1 | 0.0050 | 0.0100 | 0.0177 | 0.0258 | 0.0380 | 0.0503 | 32% |
| Rb–P | 3.476 | 1 | 0.0040 | 0.0068 | 0.0118 | 0.0171 | 0.0253 | 0.0335 | 49% |
| Rb–P | 3.478 | 1 | 0.0040 | 0.0069 | 0.0120 | 0.0175 | 0.0258 | 0.0342 | 50% |
| Rb–P | 3.538 | 1 | 0.0041 | 0.0072 | 0.0126 | 0.0184 | 0.0272 | 0.0360 | 46% |
| Rb–P | 3.581 | 1 | 0.0037 | 0.0056 | 0.0096 | 0.0139 | 0.0204 | 0.0270 | 61% |
| Rb–P | 3.581 | 1 | 0.0041 | 0.0073 | 0.0128 | 0.0187 | 0.0276 | 0.0366 | 46% |
| Rb–P | 3.585 | 1 | 0.0042 | 0.0074 | 0.0132 | 0.0192 | 0.0284 | 0.0376 | 46% |
| Rb–P | 3.587 | 1 | 0.0045 | 0.0084 | 0.0151 | 0.0221 | 0.0328 | 0.0435 | 39% |
| Rb–P | 3.597 | 1 | 0.0038 | 0.0060 | 0.0103 | 0.0149 | 0.0220 | 0.0291 | 61% |
| Rb–P | 3.605 | 1 | 0.0041 | 0.0072 | 0.0128 | 0.0185 | 0.0274 | 0.0363 | 44% |
| Rb–P | 3.608 | 1 | 0.0043 | 0.0077 | 0.0138 | 0.0201 | 0.0297 | 0.0393 | 40% |
| Rb–P | 3.615 | 1 | 0.0040 | 0.0064 | 0.0112 | 0.0162 | 0.0239 | 0.0317 | 57% |
| Rb–P | 3.615 | 1 | 0.0038 | 0.0061 | 0.0106 | 0.0153 | 0.0226 | 0.0299 | 62% |
| Rb–P | 3.724 | 1 | 0.0038 | 0.0061 | 0.0105 | 0.0152 | 0.0224 | 0.0297 | 56% |
| Rb–P | 3.794 | 1 | 0.0038 | 0.0061 | 0.0104 | 0.0151 | 0.0223 | 0.0295 | 56% |
| Rb–P | 3.797 | 1 | 0.0041 | 0.0069 | 0.0122 | 0.0178 | 0.0262 | 0.0348 | 48% |
| Rb–P | 3.824 | 1 | 0.0043 | 0.0077 | 0.0137 | 0.0200 | 0.0296 | 0.0393 | 45% |
| Rb–P | 4.124 | 1 | 0.0039 | 0.0066 | 0.0116 | 0.0168 | 0.0247 | 0.0328 | 44% |
| Rb–P | 4.168 | 1 | 0.0040 | 0.0071 | 0.0126 | 0.0183 | 0.0270 | 0.0358 | 39% |
| Rb–P | 4.182 | 1 | 0.0041 | 0.0073 | 0.0129 | 0.0187 | 0.0277 | 0.0367 | 40% |
| Rb–P | 4.206 | 1 | 0.0040 | 0.0070 | 0.0124 | 0.0180 | 0.0266 | 0.0352 | 40% |
| Rb–P | 4.211 | 1 | 0.0040 | 0.0069 | 0.0122 | 0.0178 | 0.0262 | 0.0347 | 39% |
| Rb–P | 4.211 | 1 | 0.0042 | 0.0075 | 0.0133 | 0.0194 | 0.0287 | 0.0380 | 37% |
| Rb–P | 4.253 | 1 | 0.0040 | 0.0072 | 0.0127 | 0.0185 | 0.0273 | 0.0362 | 37% |
| Rb–P | 4.262 | 1 | 0.0049 | 0.0099 | 0.0180 | 0.0265 | 0.0393 | 0.0522 | 27% |
| Rb–P | 4.263 | 1 | 0.0040 | 0.0069 | 0.0122 | 0.0177 | 0.0261 | 0.0347 | 38% |
| Rb–P | 4.287 | 1 | 0.0051 | 0.0106 | 0.0194 | 0.0285 | 0.0423 | 0.0562 | 23% |
| Rb–P | 4.311 | 1 | 0.0051 | 0.0103 | 0.0189 | 0.0278 | 0.0412 | 0.0548 | 26% |
| Rb–P | 4.438 | 1 | 0.0053 | 0.0111 | 0.0205 | 0.0301 | 0.0447 | 0.0594 | 21% |
| Tl–P | 3.439 | 1 | 0.0034 | 0.0069 | 0.0125 | 0.0182 | 0.0270 | 0.0358 | 48% |
| Tl–P | 3.478 | 1 | 0.0035 | 0.0074 | 0.0135 | 0.0198 | 0.0293 | 0.0389 | 46% |
| Tl–P | 3.479 | 1 | 0.0035 | 0.0073 | 0.0133 | 0.0195 | 0.0289 | 0.0384 | 45% |
| Tl–P | 3.499 | 1 | 0.0036 | 0.0075 | 0.0136 | 0.0199 | 0.0295 | 0.0392 | 45% |
| Tl–P | 3.537 | 1 | 0.0039 | 0.0088 | 0.0162 | 0.0239 | 0.0354 | 0.0471 | 36% |
| Tl–P | 3.558 | 1 | 0.0033 | 0.0062 | 0.0112 | 0.0163 | 0.0241 | 0.0320 | 57% |
| Tl–P | 3.575 | 1 | 0.0035 | 0.0069 | 0.0125 | 0.0182 | 0.0270 | 0.0359 | 58% |
| Tl–P | 3.576 | 1 | 0.0038 | 0.0085 | 0.0157 | 0.0231 | 0.0343 | 0.0455 | 37% |
| Tl–P | 3.588 | 1 | 0.0036 | 0.0072 | 0.0132 | 0.0194 | 0.0287 | 0.0381 | 53% |
| Tl–P | 3.600 | 1 | 0.0036 | 0.0074 | 0.0135 | 0.0198 | 0.0294 | 0.0391 | 52% |
| Tl–P | 3.625 | 1 | 0.0042 | 0.0099 | 0.0185 | 0.0273 | 0.0406 | 0.0540 | 32% |
| Tl–P | 3.627 | 1 | 0.0041 | 0.0098 | 0.0182 | 0.0268 | 0.0399 | 0.0530 | 32% |
| Tl–P | 3.684 | 1 | 0.0034 | 0.0070 | 0.0127 | 0.0186 | 0.0275 | 0.0365 | 51% |
| Tl–P | 3.732 | 1 | 0.0033 | 0.0066 | 0.0120 | 0.0175 | 0.0260 | 0.0344 | 54% |
| Tl–P | 3.770 | 1 | 0.0036 | 0.0078 | 0.0144 | 0.0211 | 0.0313 | 0.0416 | 50% |
| Tl–P | 3.775 | 1 | 0.0038 | 0.0085 | 0.0158 | 0.0232 | 0.0345 | 0.0458 | 45% |

Where a shell is narrow, a measurement sees its thermal σ² and the static variance of its lengths added together. By kind, and split at any gap of over 0.2 Å, these are:

| Pair | Contacts in the primitive cell | Mean length (Å) | Static variance (Å²) | Thermal σ² at 20 K (Å²) | At 300 K | Range of lengths (Å) | Range of σ² at 300 K |
| --- | --- | --- | --- | --- | --- | --- | --- |
| P–O | 48 | 1.546 | 0.0040 | 0.0016 | 0.0017 | 1.480 to 1.614 | 0.0013 to 0.0020 |
| K–O | 28 | 2.858 | 0.0156 | 0.0076 | 0.0256 | 2.720 to 3.154 | 0.0169 to 0.0432 |
| Rb–O | 28 | 2.945 | 0.0065 | 0.0061 | 0.0216 | 2.822 to 3.186 | 0.0153 to 0.0323 |
| Tl–O | 28 | 2.943 | 0.0113 | 0.0063 | 0.0303 | 2.798 to 3.177 | 0.0240 to 0.0410 |
| Rb–P from 3.48 Å | 16 | 3.625 | 0.0105 | 0.0040 | 0.0175 | 3.476 to 3.824 | 0.0139 to 0.0221 |
| Rb–P from 4.12 Å | 12 | 4.243 | 0.0060 | 0.0044 | 0.0215 | 4.124 to 4.438 | 0.0168 to 0.0301 |
| Tl–P | 16 | 3.596 | 0.0099 | 0.0036 | 0.0208 | 3.439 to 3.775 | 0.0163 to 0.0273 |

#### Pair distribution

Every pair within 13.5 Å adds a Gaussian of variance σ² at its distance. With ρᵢⱼ(r) the pairs of two elements per Å and per atom, each counted from both of its atoms, ρ the atoms per Å³ and w an element's weight, G(r) = Σ wᵢ·wⱼ·ρᵢⱼ(r)/(⟨w⟩²·r) − 4πr·ρ. Here ρ = 1/15.608. For X-rays w is taken as the atomic number, and for neutrons it is the natural element's scattering length in pymatgen's table. At 300 K, in 1/Å²:

| r (Å) | X-rays | neutrons |
| --- | --- | --- |
| 1.20 | −0.97 | −0.97 |
| 1.30 | −1.05 | −1.05 |
| 1.40 | −0.92 | −0.70 |
| 1.50 | 1.06 | 3.58 |
| 1.60 | 0.55 | 2.58 |
| 1.70 | −1.14 | −0.89 |
| 1.80 | −1.45 | −1.45 |
| 1.90 | −1.53 | −1.53 |
| 2.00 | −1.61 | −1.61 |
| 2.10 | −1.69 | −1.69 |
| 2.20 | −1.77 | −1.77 |
| 2.30 | −1.82 | −1.76 |
| 2.40 | −1.49 | −0.18 |
| 2.50 | −0.74 | 2.85 |
| 2.60 | −0.80 | 1.34 |
| 2.70 | −0.71 | −0.65 |
| 2.80 | 0.13 | 0.04 |
| 2.90 | 1.02 | 1.06 |
| 3.00 | 0.12 | 0.36 |
| 3.10 | −0.68 | −0.25 |
| 3.20 | −0.93 | −0.28 |
| 3.30 | −0.54 | 0.25 |
| 3.40 | 0.15 | 0.47 |
| 3.50 | 0.83 | 0.40 |
| 3.60 | 1.22 | 0.49 |
| 3.70 | 1.14 | 0.42 |
| 3.80 | 0.95 | 0.10 |
| 3.90 | 1.15 | −0.09 |
| 4.00 | 2.12 | 0.67 |
| 4.10 | 2.64 | 0.52 |
| 4.20 | 2.48 | −0.16 |
| 4.30 | 1.83 | −0.61 |
| 4.40 | 0.77 | −0.93 |
| 4.50 | −0.16 | −0.83 |
| 4.60 | −0.62 | −0.68 |
| 4.70 | −0.56 | −0.86 |
| 4.80 | −0.05 | −0.75 |
| 4.90 | 0.48 | −0.27 |
| 5.00 | 0.55 | 0.05 |
| 5.10 | 0.12 | 0.25 |
| 5.20 | −0.54 | 0.35 |
| 5.30 | −1.15 | 0.38 |
| 5.40 | −1.64 | 0.26 |
| 5.50 | −2.02 | −0.04 |
| 5.60 | −2.24 | −0.39 |
| 5.70 | −2.24 | −0.61 |
| 5.80 | −1.93 | −0.59 |
| 5.90 | −1.35 | −0.34 |
| 6.00 | −0.69 | 0.02 |
| 6.10 | −0.23 | 0.28 |
| 6.20 | 0.02 | 0.36 |
| 6.30 | 0.32 | 0.43 |
| 6.40 | 0.74 | 0.55 |
| 6.50 | 0.94 | 0.52 |
| 6.60 | 0.64 | 0.19 |
| 6.70 | 0.05 | −0.29 |
| 6.80 | −0.34 | −0.65 |
| 6.90 | −0.30 | −0.76 |
| 7.00 | 0.04 | −0.66 |
| 7.10 | 0.48 | −0.36 |
| 7.20 | 1.00 | 0.18 |
| 7.30 | 1.55 | 0.90 |
| 7.40 | 1.95 | 1.52 |
| 7.50 | 2.04 | 1.77 |
| 7.60 | 1.74 | 1.59 |
| 7.70 | 1.13 | 1.14 |
| 7.80 | 0.46 | 0.64 |
| 7.90 | −0.03 | 0.26 |
| 8.00 | −0.19 | 0.09 |

#### Kinetic energies and isotopes

An atom's kinetic energy K is half of its share of every mode's energy, and its mean force constant is its mass times its mean square angular frequency. K exceeds the classical 3kT/2 by an amount that, when hot, goes as the force constant over the mass, so among one element's sites the stiffest draws the heavy isotopes most. Modes too soft to count elsewhere are given their classical energy here. For a nominal isotope one unit heavier than the element's mean mass m, whether or not it has one, ln β = (K/kT − 3/2)/(m + 1), to first order in the mass. For the first site below at 300 K that is (64.495/25.852 − 1.5)/(16.00 + 1) = 58.52×10⁻³. Between two phases at equilibrium the difference of their 1000 ln β is the vibrational part of the fractionation, per thousand. In the heaviest elements the nucleus's size matters more.

| Element | Atoms | Nearest neighbour (Å) | K at 20 K (meV) | K at 300 K | K at 600 K | Force constant (N/m) | 1000 ln β at 300 K | At 600 K |
| --- | --- | --- | --- | --- | --- | --- | --- | --- |
| O | 1 | 1.607 | 53.448 | 64.495 | 92.569 | 407 | 58.52 | 17.08 |
| O | 1 | 1.607 | 53.542 | 64.462 | 92.528 | 406 | 58.45 | 17.03 |
| O | 1 | 1.609 | 53.357 | 64.334 | 92.452 | 404 | 58.15 | 16.95 |
| O | 1 | 1.609 | 52.891 | 64.078 | 92.291 | 399 | 57.57 | 16.76 |
| O | 1 | 1.485 | 45.436 | 60.645 | 90.864 | 372 | 49.76 | 15.14 |
| O | 1 | 1.489 | 45.121 | 60.293 | 90.608 | 364 | 48.96 | 14.85 |
| O | 1 | 1.483 | 45.427 | 60.681 | 90.919 | 374 | 49.84 | 15.20 |
| O | 1 | 1.482 | 45.943 | 60.880 | 91.021 | 376 | 50.29 | 15.32 |
| O | 1 | 1.480 | 45.151 | 60.693 | 90.961 | 376 | 49.87 | 15.25 |
| O | 1 | 1.480 | 45.521 | 60.757 | 90.986 | 376 | 50.01 | 15.28 |
| O | 1 | 1.484 | 45.517 | 60.728 | 90.944 | 374 | 49.95 | 15.23 |
| O | 1 | 1.484 | 44.868 | 60.405 | 90.745 | 369 | 49.21 | 15.01 |
| O | 1 | 1.610 | 52.865 | 64.088 | 92.306 | 400 | 57.59 | 16.78 |
| O | 1 | 1.608 | 53.348 | 64.372 | 92.477 | 405 | 58.24 | 16.98 |
| O | 1 | 1.609 | 52.812 | 64.111 | 92.332 | 401 | 57.65 | 16.81 |
| O | 1 | 1.607 | 53.400 | 64.433 | 92.521 | 406 | 58.38 | 17.03 |
| O | 1 | 1.482 | 45.874 | 60.952 | 91.105 | 379 | 50.46 | 15.42 |
| O | 1 | 1.482 | 46.402 | 61.184 | 91.228 | 383 | 50.99 | 15.56 |
| O | 1 | 1.482 | 45.722 | 60.895 | 91.070 | 378 | 50.33 | 15.38 |
| O | 1 | 1.486 | 45.733 | 60.695 | 90.883 | 372 | 49.87 | 15.16 |
| O | 1 | 1.481 | 45.606 | 60.849 | 91.049 | 378 | 50.22 | 15.35 |
| O | 1 | 1.482 | 45.309 | 60.659 | 90.925 | 374 | 49.79 | 15.21 |
| O | 1 | 1.480 | 45.718 | 60.979 | 91.143 | 381 | 50.52 | 15.46 |
| O | 1 | 1.480 | 45.852 | 60.964 | 91.130 | 380 | 50.49 | 15.44 |
| O | 1 | 1.610 | 53.382 | 64.318 | 92.434 | 403 | 58.12 | 16.93 |
| O | 1 | 1.610 | 53.089 | 64.199 | 92.361 | 401 | 57.85 | 16.84 |
| O | 1 | 1.607 | 53.353 | 64.416 | 92.524 | 406 | 58.34 | 17.03 |
| O | 1 | 1.605 | 53.476 | 64.462 | 92.542 | 407 | 58.44 | 17.05 |
| O | 1 | 1.484 | 45.595 | 60.736 | 90.927 | 374 | 49.97 | 15.21 |
| O | 1 | 1.482 | 45.757 | 60.808 | 90.983 | 375 | 50.13 | 15.28 |
| O | 1 | 1.487 | 45.124 | 60.408 | 90.690 | 366 | 49.22 | 14.94 |
| O | 1 | 1.485 | 45.100 | 60.344 | 90.663 | 366 | 49.07 | 14.91 |
| O | 1 | 1.481 | 46.040 | 61.090 | 91.208 | 383 | 50.77 | 15.53 |
| O | 1 | 1.485 | 44.450 | 60.112 | 90.540 | 362 | 48.55 | 14.77 |
| O | 1 | 1.480 | 46.032 | 61.158 | 91.262 | 384 | 50.93 | 15.59 |
| O | 1 | 1.484 | 45.066 | 60.395 | 90.711 | 367 | 49.19 | 14.97 |
| P | 1 | 1.480 | 59.347 | 70.642 | 97.096 | 1060 | 38.55 | 11.82 |
| P | 1 | 1.480 | 59.342 | 70.521 | 96.984 | 1052 | 38.40 | 11.75 |
| P | 1 | 1.482 | 59.510 | 70.739 | 97.163 | 1064 | 38.67 | 11.86 |
| P | 1 | 1.482 | 59.220 | 70.490 | 96.978 | 1052 | 38.37 | 11.75 |
| P | 1 | 1.481 | 59.251 | 70.537 | 97.019 | 1055 | 38.42 | 11.77 |
| P | 1 | 1.482 | 59.580 | 70.768 | 97.184 | 1065 | 38.70 | 11.87 |
| P | 1 | 1.480 | 59.339 | 70.626 | 97.074 | 1058 | 38.53 | 11.81 |
| P | 1 | 1.480 | 59.525 | 70.702 | 97.129 | 1061 | 38.62 | 11.84 |
| P | 1 | 1.481 | 59.671 | 70.876 | 97.276 | 1071 | 38.83 | 11.93 |
| P | 1 | 1.482 | 59.120 | 70.419 | 96.922 | 1049 | 38.28 | 11.71 |
| P | 1 | 1.480 | 59.462 | 70.708 | 97.154 | 1064 | 38.63 | 11.85 |
| P | 1 | 1.484 | 59.351 | 70.531 | 96.974 | 1051 | 38.41 | 11.75 |
| K | 1 | 2.720 | 11.254 | 39.961 | 78.154 | 37 | 1.14 | 0.29 |
| K | 1 | 2.738 | 10.963 | 39.898 | 78.122 | 35 | 1.08 | 0.27 |
| K | 1 | 2.723 | 11.120 | 39.933 | 78.140 | 36 | 1.11 | 0.28 |
| K | 1 | 2.733 | 11.208 | 39.952 | 78.149 | 37 | 1.13 | 0.29 |
| Rb | 1 | 2.862 | 7.969 | 39.380 | 77.859 | 41 | 0.27 | 0.07 |
| Rb | 1 | 2.873 | 7.849 | 39.362 | 77.850 | 40 | 0.26 | 0.07 |
| Rb | 1 | 2.869 | 7.995 | 39.385 | 77.862 | 42 | 0.27 | 0.07 |
| Rb | 1 | 2.822 | 8.051 | 39.400 | 77.870 | 43 | 0.28 | 0.07 |
| Tl | 1 | 2.822 | 4.628 | 38.964 | 77.650 | 31 | 0.04 | 0.01 |
| Tl | 1 | 2.837 | 4.837 | 38.987 | 77.662 | 35 | 0.04 | 0.01 |
| Tl | 1 | 2.836 | 4.721 | 38.974 | 77.655 | 32 | 0.04 | 0.01 |
| Tl | 1 | 2.798 | 4.859 | 38.988 | 77.662 | 35 | 0.04 | 0.01 |

### Limits

As a test, six supercells were drawn from the harmonic phonons' own distribution of displacements, with zero-point motion. This is the rms force that the harmonic constants miss in them, as a share of the whole, at the first of 100, 300 and 600 K where it passes 40%. The test's supercell is smaller than the phonons', and has harmonic constants of its own. A large share need not shift an element's mean frequency much.

| T (K) | All atoms of ordering F1-1250 | K | Tl | Rb | P | O |
| --- | --- | --- | --- | --- | --- | --- |
| 300 | 24% | 46% | 41% | 37% | 21% | 26% |

| T (K) | All atoms of ordering F1-287 | Tl | K | Rb | P | O |
| --- | --- | --- | --- | --- | --- | --- |
| 300 | 24% | 42% | 45% | 31% | 22% | 26% |

| T (K) | All atoms of ordering F1-2576 | Rb | Tl | K | P | O |
| --- | --- | --- | --- | --- | --- | --- |
| 300 | 25% | 39% | 40% | 47% | 22% | 27% |

| T (K) | All atoms of ordering F1-1 | O | P | K | Rb | Tl |
| --- | --- | --- | --- | --- | --- | --- |
| 300 | 24% | 26% | 22% | 40% | 34% | 45% |

The motion is harmonic, so the peaks are symmetric. These values have no error bar of their own. With the force constants interpolated between the supercell's own wave vectors, ordering F1-1250 has imaginary modes down to 0.15i THz, which are left out of any sum that meets them. At q = (0, 0, 1/8) in the conventional cell's reciprocal axes, interpolation gives 0.15i THz, and a supercell that holds that wave vector gives 0.19 THz. So that mode is an artefact of the interpolation. With the force constants interpolated between the supercell's own wave vectors, ordering F1-287 has imaginary modes down to 0.09i THz, which are left out of any sum that meets them. At q = (−1/15, −1/15, 1/15) in the conventional cell's reciprocal axes, interpolation gives 0.09i THz, and a supercell that holds that wave vector gives 0.17 THz. So that mode is an artefact of the interpolation. With the force constants interpolated between the supercell's own wave vectors, ordering F1-2576 has imaginary modes down to 0.11i THz, which are left out of any sum that meets them. At q = (−1/15, −1/15, 1/15) in the conventional cell's reciprocal axes, interpolation gives 0.11i THz, and a supercell that holds that wave vector gives 0.17 THz. So that mode is an artefact of the interpolation. With the force constants interpolated between the supercell's own wave vectors, ordering F1-1 has imaginary modes down to 0.21i THz, which are left out of any sum that meets them. At q = (−1/18, −1/18, 2/9) in the conventional cell's reciprocal axes, interpolation gives 0.21i THz, and a supercell that holds that wave vector gives 0.38 THz. So that mode is an artefact of the interpolation. For K in ordering F1-1250 46% of the rms force isn't harmonic at 300 K, so that element's motion is rough from there. For K in ordering F1-287 45% of the rms force isn't harmonic at 300 K, so that element's motion is rough from there. For K in ordering F1-2576 47% of the rms force isn't harmonic at 300 K, so that element's motion is rough from there. For Tl in ordering F1-1 45% of the rms force isn't harmonic at 300 K, so that element's motion is rough from there. No separate long-range electric term is added to the phonons, so the splitting of longitudinal from transverse optical modes is missing at Γ and rough near it. A shell ends at the widest gap in its distances that begins within 1.35 times the shortest. For loose contacts a small change of structure can move that end far, so their counts and means can't be compared between polymorphs. The Tl–P contacts stop at 4.477 Å, and the next is at 4.836 Å. The Tl–O contacts stop at 3.161 Å, and the next is at 3.538 Å.

## Carrier masses, polarons and mobility

The bands are VASP's, in r²SCAN, with a Hubbard U where the polymorph has one.

### Carrier masses, polarons and mobility of KRbTlP3O9 (F1)

The values are means over the orderings F1-1 (11%), F1-1250 (39%) and F1-287 (36%), by the shares that they stand for at 300 K. The other 14% of the polymorph is left out, and may differ. Each is treated as a perfect crystal, so the scattering by disorder among them is left out.

### Ordering F1-1

#### The bands

The cell, in Å, is the one relaxed in r²SCAN+rVV10, with 60 atoms. Tensors below are in its Cartesian frame, directions in square brackets are the nearest short multiples of its vectors, within 8°, and k-points are fractions of its reciprocal vectors.

```
    7.5824    -0.0123     0.0190
    0.5433    10.3596     0.0150
    1.1465     0.8901    11.8312
```

The density was found in r²SCAN without spin–orbit coupling, in VASP, with plane waves to 500 eV on a 4×3×3 mesh. rVV10, which serves the forces, is left out.

VASP printed these iterations, with the energy, its change and the residuals:

```
       N       E                     dE             d eps       ncg     rms          rms(c)
DAV:   1    -0.773464542068E+03   -0.77346E+03   -0.16904E+01 16904   0.259E+01    0.472E+01
DAV:   2    -0.773320503301E+03    0.14404E+00   -0.43614E+00 15456   0.108E+01    0.332E+01
DAV:   3    -0.773048983833E+03    0.27152E+00   -0.24336E+00 17832   0.116E+01    0.260E+01
DAV:   4    -0.772976870156E+03    0.72114E-01   -0.90553E-01 15664   0.633E+00    0.273E+00
DAV:   5    -0.772965898178E+03    0.10972E-01   -0.18657E-01 17336   0.157E+00    0.375E+00
DAV:   6    -0.772942144955E+03    0.23753E-01   -0.22626E-02 17720   0.115E+00    0.357E-01
DAV:   7    -0.772934804119E+03    0.73408E-02   -0.26565E-02 17760   0.787E-01    0.182E+00
DAV:   8    -0.772935491016E+03   -0.68690E-03   -0.89488E-03 16320   0.430E-01    0.110E+00
DAV:   9    -0.772935361799E+03    0.12922E-03   -0.47940E-03 17632   0.328E-01    0.195E-01
DAV:  10    -0.772935554711E+03   -0.19291E-03   -0.12787E-03 15024   0.137E-01    0.151E+00
DAV:  11    -0.772935257346E+03    0.29737E-03   -0.58518E-04 11616   0.145E-01    0.124E+00
DAV:  12    -0.772935095950E+03    0.16140E-03   -0.13802E-03 14520   0.191E-01    0.419E-01
DAV:  13    -0.772935115272E+03   -0.19321E-04   -0.41774E-04  9688   0.785E-02    0.145E-01
DAV:  14    -0.772935106894E+03    0.83782E-05   -0.10234E-04  7672   0.618E-02
   1 F= -.77293511E+03 E0= -.77293511E+03  d E =-.663624E-94
```

Transport needs the bands' slopes within a few kT of each edge, which a uniform mesh smooths over where a valley is narrow. So the levels were found on a 6×4×4 mesh, and its spacing was then halved, up to three times, wherever a band bends sharply near an edge. That gave 59 distinct k-points, 52 of them on the uniform mesh. 23 valence and 7 conduction bands come within 1.2 eV of the edges, and BoltzTraP2 fitted each by a Fourier series that reaches 87 Å in real space. The density, the levels and the fit took 10089 s on 16 CPUs (AMD EPYC).

These are the levels in eV that VASP returned at those k-points, beginning with the nearest to either edge. V1 is the highest valence level and C1 the lowest conduction level.

| k | V3 | V2 | V1 | C1 | C2 | C3 |
| --- | --- | --- | --- | --- | --- | --- |
| (0.5, 0, 0.5) | 1.1757 | 1.3099 | 1.4238 | 6.6413 | 6.9741 | 7.2307 |
| (0.333, 0.25, 0.5) | 1.1906 | 1.2958 | 1.3929 | 6.6047 | 7.0368 | 7.2376 |
| (0.5, 0, 0.25) | 1.1887 | 1.3014 | 1.4203 | 6.6502 | 6.9966 | 7.2306 |
| (0.5, 0, 0) | 1.2051 | 1.2896 | 1.4168 | 6.6560 | 7.0478 | 7.2291 |
| (0.333, 0.25, −0.25) | 1.2022 | 1.2971 | 1.3835 | 6.6113 | 7.0522 | 7.2547 |
| (0.333, 0, 0.5) | 1.1879 | 1.3009 | 1.4123 | 6.6385 | 7.0383 | 7.2744 |
| (0.5, 0.25, 0.25) | 1.1835 | 1.2914 | 1.4118 | 6.6478 | 6.9318 | 7.1899 |
| (0.333, 0, 0.25) | 1.2072 | 1.2891 | 1.4090 | 6.6513 | 7.0626 | 7.2723 |
| (0.5, 0.25, 0) | 1.2004 | 1.2809 | 1.4086 | 6.6521 | 6.9765 | 7.1854 |
| (0.333, 0.25, 0.25) | 1.2050 | 1.2770 | 1.3997 | 6.6218 | 7.0077 | 7.2318 |
| (0.5, 0.25, 0.5) | 1.1751 | 1.3084 | 1.4035 | 6.6376 | 6.9472 | 7.1860 |
| (0.333, 0, −0.25) | 1.2004 | 1.3029 | 1.4002 | 6.6474 | 7.0493 | 7.2761 |
| (0.5, 0.25, −0.25) | 1.1885 | 1.3016 | 1.4001 | 6.6454 | 6.9800 | 7.1789 |
| (0.5, 0.5, 0) | 1.1960 | 1.2704 | 1.4000 | 6.6478 | 6.9210 | 7.1597 |
| (0.333, 0.5, −0.25) | 1.2084 | 1.2839 | 1.3811 | 6.6279 | 6.9781 | 7.2548 |
| (0.333, 0.5, 0.5) | 1.2021 | 1.2967 | 1.3749 | 6.6281 | 6.9820 | 7.2372 |
| (0.333, −0.25, 0.5) | 1.1974 | 1.3016 | 1.3973 | 6.6637 | 6.9909 | 7.2564 |
| (0.333, 0, 0) | 1.2237 | 1.2869 | 1.3972 | 6.6600 | 7.0829 | 7.2937 |
| (0.333, −0.25, −0.25) | 1.2037 | 1.2945 | 1.3971 | 6.6655 | 6.9832 | 7.2696 |
| (0.333, 0.25, 0) | 1.2212 | 1.2721 | 1.3920 | 6.6292 | 7.0199 | 7.2471 |
| (0.167, 0, 0.5) | 1.1909 | 1.2826 | 1.3960 | 6.7270 | 7.0562 | 7.2253 |
| (0.333, −0.25, 0) | 1.2255 | 1.2811 | 1.3914 | 6.6752 | 7.0111 | 7.2653 |
| (0, 0, 0.5) | 1.1848 | 1.2718 | 1.3912 | 6.8770 | 7.0357 | 7.0558 |
| (0.333, −0.25, 0.25) | 1.2146 | 1.2929 | 1.3912 | 6.6737 | 7.0184 | 7.2435 |
| (0.5, 0.5, 0.25) | 1.1835 | 1.2901 | 1.3908 | 6.6435 | 6.9125 | 7.1570 |
| (0.5, 0.5, 0.5) | 1.1746 | 1.3094 | 1.3788 | 6.6348 | 6.9167 | 7.1563 |
| (0.167, −0.25, 0.5) | 1.1946 | 1.2907 | 1.3876 | 6.7565 | 7.0441 | 7.2164 |
| (0.167, 0, 0.25) | 1.2222 | 1.2692 | 1.3869 | 6.7327 | 7.0844 | 7.2784 |
| (0.333, 0.5, 0) | 1.2240 | 1.2642 | 1.3860 | 6.6433 | 6.9588 | 7.2489 |
| (0.167, 0.25, 0.5) | 1.2010 | 1.2763 | 1.3842 | 6.6760 | 7.0974 | 7.2508 |
| (0, 0.25, 0.5) | 1.1868 | 1.2789 | 1.3840 | 6.8489 | 7.0053 | 7.1457 |
| (0.333, 0.5, 0.25) | 1.2128 | 1.2811 | 1.3807 | 6.6431 | 6.9629 | 7.2295 |
| (0.167, 0.25, 0.25) | 1.2142 | 1.2689 | 1.3820 | 6.6893 | 7.0877 | 7.2728 |
| (0.167, −0.25, −0.25) | 1.2022 | 1.2914 | 1.3797 | 6.7569 | 7.0291 | 7.2338 |
| (0.167, 0, −0.25) | 1.2044 | 1.2926 | 1.3788 | 6.7399 | 7.0531 | 7.2409 |
| (0.083, −0.375, 0.5) | 1.1919 | 1.2868 | 1.3788 | 6.8086 | 7.0272 | 7.1732 |
| (0.083, −0.375, −0.375) | 1.1914 | 1.2864 | 1.3785 | 6.8074 | 7.0087 | 7.1949 |
| (0, 0.375, 0.5) | 1.1894 | 1.2835 | 1.3783 | 6.8376 | 6.9948 | 7.1812 |
| (0, 0.375, 0.375) | 1.1883 | 1.2844 | 1.3774 | 6.8384 | 6.9832 | 7.2178 |
| (0, 0, 0.25) | 1.2072 | 1.2726 | 1.3773 | 6.8716 | 7.0166 | 7.1589 |
| (0, 0.25, 0.25) | 1.1945 | 1.2811 | 1.3761 | 6.8456 | 6.9935 | 7.2555 |
| (0, 0.5, 0.5) | 1.1908 | 1.2853 | 1.3757 | 6.8346 | 6.9898 | 7.1920 |
| (0.083, 0.5, 0.5) | 1.1955 | 1.2849 | 1.3754 | 6.7797 | 7.0409 | 7.1936 |
| (0.167, 0.5, 0.5) | 1.2062 | 1.2843 | 1.3746 | 6.7027 | 7.0714 | 7.2279 |
| (0.083, 0.5, −0.375) | 1.1995 | 1.2812 | 1.3739 | 6.7791 | 7.0333 | 7.1951 |
| (0.167, −0.25, 0.25) | 1.2231 | 1.2799 | 1.3733 | 6.7638 | 7.0628 | 7.2787 |
| (0, 0.5, 0.375) | 1.1944 | 1.2830 | 1.3731 | 6.8363 | 6.9897 | 7.2027 |
| (0.167, 0.5, −0.25) | 1.2181 | 1.2732 | 1.3710 | 6.7028 | 7.0523 | 7.2304 |
| (0.167, 0.25, −0.25) | 1.2187 | 1.2766 | 1.3697 | 6.6858 | 7.1062 | 7.2252 |
| (0.167, 0, 0) | 1.2416 | 1.2742 | 1.3683 | 6.7476 | 7.0679 | 7.3426 |
| (0, 0.25, −0.25) | 1.2185 | 1.2663 | 1.3681 | 6.8524 | 7.0742 | 7.1123 |
| (0.167, 0.25, 0) | 1.2470 | 1.2534 | 1.3679 | 6.7029 | 7.0713 | 7.2801 |
| (0.167, 0.5, 0.25) | 1.2162 | 1.2790 | 1.3678 | 6.7170 | 7.0514 | 7.2670 |
| (0, 0.5, 0.25) | 1.2045 | 1.2763 | 1.3669 | 6.8386 | 7.0004 | 7.2125 |
| (0.167, −0.25, 0) | 1.2371 | 1.2751 | 1.3646 | 6.7697 | 7.0264 | 7.3385 |
| (0.167, 0.5, 0) | 1.2354 | 1.2602 | 1.3643 | 6.7232 | 7.0119 | 7.2977 |
| (0, 0, 0) | 1.2407 | 1.2639 | 1.3609 | 6.8629 | 7.0388 | 7.2439 |
| (0, 0.25, 0) | 1.2349 | 1.2609 | 1.3594 | 6.8458 | 7.0607 | 7.2166 |
| (0, 0.5, 0) | 1.2273 | 1.2584 | 1.3578 | 6.8373 | 7.0683 | 7.1432 |

BoltzTraP2 returned 1.4238 eV for the valence band's top and 6.6018 eV for the conduction band's bottom. Their difference is a gap of 5.178 eV, against 5.132 eV in the run that relaxed the cell, which had rVV10 and other settings. A semilocal gap is too narrow, and a hybrid functional widens it by mixing in exact exchange. In separate runs in our DFT code, the dielectric-dependent hybrid of r²SCAN made this state's gap 2.586 eV wider than r²SCAN did, so for transport the two sides were moved that much further apart. That matters only for carriers that heat excites across it, and leaves the masses as they are.

A series can swing between its points, so 40 further k-points beside the edges were calculated and kept out of the fit:

| k | V1 calculated | V1 fitted | C1 calculated | C1 fitted |
| --- | --- | --- | --- | --- |
| (0.345, −0.007, −0.489) | 1.4135 | 1.4134 | 6.6383 | 6.6390 |
| (0.342, 0.039, 0.472) | 1.4131 | 1.4131 | 6.6304 | 6.6315 |
| (0.301, 0.024, −0.429) | 1.4052 | 1.4049 | 6.6408 | 6.6381 |
| (0.274, 0.102, 0.443) | 1.4032 | 1.4033 | 6.6329 | 6.6282 |
| (0.345, 0.243, 0.261) | 1.4018 | 1.4018 | 6.6210 | 6.6221 |
| (0.342, 0.289, 0.222) | 1.3974 | 1.3972 | 6.6239 | 6.6241 |
| (0.301, 0.274, 0.321) | 1.3936 | 1.3934 | 6.6181 | 6.6152 |
| (0.274, 0.352, 0.193) | 1.3840 | 1.3835 | 6.6385 | 6.6326 |
| (0.345, 0.243, −0.489) | 1.3943 | 1.3942 | 6.6049 | 6.6059 |
| (0.342, 0.289, 0.472) | 1.3903 | 1.3903 | 6.6055 | 6.6063 |
| (0.301, 0.274, −0.429) | 1.3842 | 1.3846 | 6.6062 | 6.6021 |
| (0.274, 0.352, 0.443) | 1.3808 | 1.3809 | 6.6192 | 6.6142 |
| (0.345, 0.243, −0.239) | 1.3856 | 1.3854 | 6.6125 | 6.6136 |
| (0.342, 0.289, −0.278) | 1.3821 | 1.3824 | 6.6085 | 6.6086 |
| (0.301, 0.274, −0.179) | 1.3789 | 1.3792 | 6.6186 | 6.6161 |
| (0.274, 0.352, −0.307) | 1.3739 | 1.3748 | 6.6171 | 6.6110 |
| (0.345, 0.493, −0.489) | 1.3751 | 1.3752 | 6.6257 | 6.6260 |
| (0.342, −0.461, 0.472) | 1.3763 | 1.3763 | 6.6352 | 6.6360 |
| (0.301, −0.476, −0.429) | 1.3761 | 1.3758 | 6.6357 | 6.6343 |
| (0.274, −0.398, 0.443) | 1.3780 | 1.3780 | 6.6646 | 6.6648 |
| (0.345, 0.493, −0.239) | 1.3822 | 1.3822 | 6.6268 | 6.6272 |
| (0.342, −0.461, −0.278) | 1.3830 | 1.3827 | 6.6332 | 6.6335 |
| (0.301, −0.476, −0.179) | 1.3806 | 1.3807 | 6.6394 | 6.6397 |
| (0.274, −0.398, −0.307) | 1.3818 | 1.3816 | 6.6586 | 6.6583 |
| (−0.488, −0.007, 0.011) | 1.4166 | 1.4166 | 6.6558 | 6.6559 |
| (−0.491, 0.039, −0.028) | 1.4164 | 1.4164 | 6.6562 | 6.6561 |
| (0.468, 0.024, 0.071) | 1.4170 | 1.4170 | 6.6550 | 6.6551 |
| (0.441, 0.102, −0.057) | 1.4108 | 1.4108 | 6.6464 | 6.6486 |
| (−0.488, −0.007, 0.261) | 1.4198 | 1.4198 | 6.6490 | 6.6492 |
| (−0.491, 0.039, 0.222) | 1.4202 | 1.4203 | 6.6518 | 6.6517 |
| (0.468, 0.024, 0.321) | 1.4226 | 1.4225 | 6.6458 | 6.6462 |
| (0.441, 0.102, 0.193) | 1.4186 | 1.4186 | 6.6460 | 6.6472 |
| (−0.488, −0.007, −0.489) | 1.4238 | 1.4237 | 6.6411 | 6.6412 |
| (−0.491, 0.039, 0.472) | 1.4234 | 1.4233 | 6.6418 | 6.6417 |
| (0.468, 0.024, −0.429) | 1.4220 | 1.4218 | 6.6399 | 6.6406 |
| (0.441, 0.102, 0.443) | 1.4194 | 1.4192 | 6.6314 | 6.6340 |
| (−0.488, 0.243, 0.261) | 1.4121 | 1.4121 | 6.6493 | 6.6489 |
| (−0.491, 0.289, 0.222) | 1.4086 | 1.4085 | 6.6493 | 6.6489 |
| (0.468, 0.274, 0.321) | 1.4073 | 1.4068 | 6.6371 | 6.6388 |
| (0.441, 0.352, 0.193) | 1.4020 | 1.4017 | 6.6393 | 6.6408 |

Over all the bands, weighted by how near each level is to its edge, the root mean square miss is 1.5 meV. The series overshoots the calculated edges by 3 meV at most.

#### Valleys and band edges

A valley is a minimum of a band's distance from the gap. Minima with a barrier of under 15 meV between them count as one valley, which is placed at a point of symmetry if it holds one, and its depth is that of its lowest point. These lie within 0.3 eV of their edge. Copies are those that symmetry makes, less any that are joined in that way, and more copies or bands hold more carriers at the same energy.

| Carriers | k | Depth (eV) | Copies | Bands |
| --- | --- | --- | --- | --- |
| holes | (0.5, 0, 0.5) | 0.000 | 1 | 1 |
| holes | (0.5, 0, 0.5) | 0.114 | 1 | 1 |
| electrons | (0.312, 0.278, −0.417) | 0.000 | 2 | 1 |

The highest valence band is 0.07 eV wide among the calculated points, and the lowest conduction band 0.27 eV.

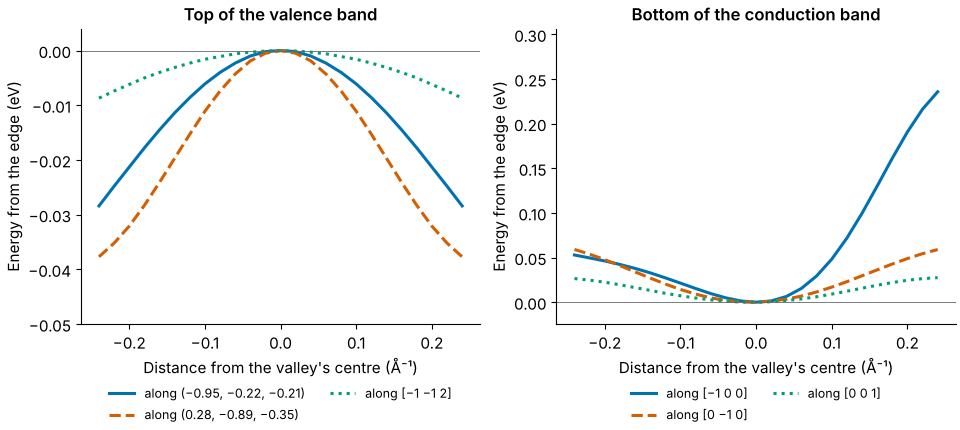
The interpolated bands of ordering F1-1 of KRbTlP3O9 (F1) near each edge, in r²SCAN, along the three principal axes of that side's conductivity. Thick lines are the band at the edge, and thin ones any of the next three that come into view. The two panels have their own scales.

The band at the holes' edge, in eV from that edge, through k = (0.5, 0, 0.5):

| Distance (Å⁻¹) | Along (−0.95, −0.22, −0.21) | Along (0.28, −0.89, −0.35) | Along [−1 −1 2] |
| --- | --- | --- | --- |
| −0.24 | −0.0284 | −0.0377 | −0.0087 |
| −0.22 | −0.0248 | −0.0352 | −0.0074 |
| −0.20 | −0.0213 | −0.0321 | −0.0062 |
| −0.18 | −0.0178 | −0.0283 | −0.0050 |
| −0.16 | −0.0145 | −0.0241 | −0.0040 |
| −0.14 | −0.0114 | −0.0197 | −0.0031 |
| −0.12 | −0.0086 | −0.0153 | −0.0023 |
| −0.10 | −0.0061 | −0.0111 | −0.0016 |
| −0.08 | −0.0040 | −0.0074 | −0.0011 |
| −0.06 | −0.0023 | −0.0043 | −0.0006 |
| −0.04 | −0.0010 | −0.0019 | −0.0003 |
| −0.02 | −0.0002 | −0.0005 | −0.0001 |
| 0.00 | 0.0000 | 0.0000 | 0.0000 |
| 0.02 | −0.0002 | −0.0005 | −0.0001 |
| 0.04 | −0.0010 | −0.0019 | −0.0003 |
| 0.06 | −0.0023 | −0.0043 | −0.0006 |
| 0.08 | −0.0040 | −0.0074 | −0.0011 |
| 0.10 | −0.0061 | −0.0111 | −0.0016 |
| 0.12 | −0.0086 | −0.0153 | −0.0023 |
| 0.14 | −0.0114 | −0.0197 | −0.0031 |
| 0.16 | −0.0145 | −0.0241 | −0.0040 |
| 0.18 | −0.0178 | −0.0283 | −0.0050 |
| 0.20 | −0.0213 | −0.0321 | −0.0062 |
| 0.22 | −0.0248 | −0.0352 | −0.0074 |
| 0.24 | −0.0284 | −0.0377 | −0.0087 |

Its rise is its mean move away from the gap at ±0.04 Å⁻¹, and a parabola has m/mₑ = 3.81 eV Å² × k² over that rise. These masses are the fitted series' at this one point, and the next section's average over all the warm carriers. A rise that is smaller than the fit's miss of 1.5 meV gives only a rough one.

| Along | Rise (meV) | Mass (mₑ) |
| --- | --- | --- |
| (−0.95, −0.22, −0.21) | 1.00 | 6.1 |
| (0.28, −0.89, −0.35) | 1.90 | 3.2 |
| [−1 −1 2] | 0.30 | 20 |

The band at the electrons' edge, in eV from that edge, through k = (0.312, 0.278, −0.417):

| Distance (Å⁻¹) | Along [−1 0 0] | Along [0 −1 0] | Along [0 0 1] |
| --- | --- | --- | --- |
| −0.24 | 0.0529 | 0.0591 | 0.0265 |
| −0.22 | 0.0496 | 0.0538 | 0.0247 |
| −0.20 | 0.0462 | 0.0477 | 0.0224 |
| −0.18 | 0.0423 | 0.0410 | 0.0195 |
| −0.16 | 0.0379 | 0.0340 | 0.0164 |
| −0.14 | 0.0329 | 0.0271 | 0.0132 |
| −0.12 | 0.0273 | 0.0204 | 0.0100 |
| −0.10 | 0.0214 | 0.0143 | 0.0072 |
| −0.08 | 0.0154 | 0.0091 | 0.0047 |
| −0.06 | 0.0097 | 0.0049 | 0.0026 |
| −0.04 | 0.0049 | 0.0020 | 0.0011 |
| −0.02 | 0.0014 | 0.0003 | 0.0002 |
| 0.00 | 0.0000 | 0.0000 | 0.0000 |
| 0.02 | 0.0014 | 0.0011 | 0.0005 |
| 0.04 | 0.0064 | 0.0034 | 0.0018 |
| 0.06 | 0.0155 | 0.0069 | 0.0037 |
| 0.08 | 0.0294 | 0.0115 | 0.0061 |
| 0.10 | 0.0482 | 0.0169 | 0.0091 |
| 0.12 | 0.0718 | 0.0230 | 0.0123 |
| 0.14 | 0.0996 | 0.0296 | 0.0157 |
| 0.16 | 0.1300 | 0.0362 | 0.0190 |
| 0.18 | 0.1612 | 0.0428 | 0.0220 |
| 0.20 | 0.1907 | 0.0489 | 0.0246 |
| 0.22 | 0.2162 | 0.0544 | 0.0264 |
| 0.24 | 0.2357 | 0.0590 | 0.0275 |

Its rises and masses are found in the same way. A rise that is smaller than the fit's miss gives only a rough mass.

| Along | Rise (meV) | Mass (mₑ) |
| --- | --- | --- |
| [−1 0 0] | 5.65 | 1.1 |
| [0 −1 0] | 2.70 | 2.3 |
| [0 0 1] | 1.45 | 4.2 |

#### Effective masses

The mass that counts for conduction averages over every valley and band that the carriers occupy. With one time τ between collisions, σ = ne²τ/m, so the calculated σ/τ and n give the tensor 1/m without any knowledge of τ.

For holes at 300 K, BoltzTraP2 returned these densities and conductivities, with σ/τ in 10¹⁶ S/(m s):

| Fermi level into the band (eV) | Holes per cm³ | xx | xy | xz | yy | yz | zz |
| --- | --- | --- | --- | --- | --- | --- | --- |
| −0.280 | 1.21×10¹⁶ | 0.0020 | 0.0000 | 0.0002 | 0.0016 | 0.0004 | 0.0009 |
| −0.260 | 2.62×10¹⁶ | 0.0044 | 0.0001 | 0.0004 | 0.0034 | 0.0009 | 0.0019 |
| −0.240 | 5.69×10¹⁶ | 0.0096 | 0.0001 | 0.0008 | 0.0075 | 0.0019 | 0.0041 |
| −0.220 | 1.23×10¹⁷ | 0.0208 | 0.0003 | 0.0018 | 0.0162 | 0.0041 | 0.0088 |
| −0.200 | 2.67×10¹⁷ | 0.0450 | 0.0006 | 0.0038 | 0.0350 | 0.0089 | 0.0191 |
| −0.180 | 5.79×10¹⁷ | 0.0976 | 0.0013 | 0.0083 | 0.0759 | 0.0192 | 0.0415 |
| −0.160 | 1.25×10¹⁸ | 0.2114 | 0.0029 | 0.0180 | 0.1643 | 0.0416 | 0.0899 |
| −0.140 | 2.72×10¹⁸ | 0.4573 | 0.0063 | 0.0389 | 0.3555 | 0.0900 | 0.1945 |
| −0.120 | 5.88×10¹⁸ | 0.9874 | 0.0136 | 0.0842 | 0.7672 | 0.1943 | 0.4205 |
| −0.100 | 1.27×10¹⁹ | 2.1220 | 0.0295 | 0.1815 | 1.6475 | 0.4176 | 0.9057 |
| −0.080 | 2.72×10¹⁹ | 4.5156 | 0.0637 | 0.3892 | 3.4997 | 0.8890 | 1.9372 |
| −0.060 | 5.79×10¹⁹ | 9.4133 | 0.1368 | 0.8240 | 7.2688 | 1.8549 | 4.0819 |

Between those rows, the 1.0×10¹⁷ holes per cm³ of a net doping of 10¹⁷ have this σ/τ, in the same unit:

```
    0.016862     0.000232     0.001433
    0.000232     0.013112     0.003317
    0.001433     0.003317     0.007166
```

Dividing by ne²/mₑ = 0.2818, also in that unit, gives 1/m in 1/mₑ:

```
    0.05984     0.00082     0.00509
    0.00082     0.04653     0.01177
    0.00509     0.01177     0.02543
```

Its principal masses are 16 along (0.95, 0.22, 0.21), 20 along (−0.28, 0.89, 0.35) and over 30 along [−1 −1 2]. The conductivity mass of grains side by side is their harmonic mean, 22.8 mₑ. The Fermi level lies 0.225 eV from the edge, inside the gap, where one parabolic band of free electrons would hold 4.10×10¹⁵ per cm³. The density-of-states mass is therefore (1.00×10¹⁷/4.10×10¹⁵)^(2/3) = 8.41 mₑ.

With four different tenths of the k-points left out of the fit, though never the two at the edges, the conductivity mass is 22.99, 22.89, 22.93 and 22.81. Its largest change, 0.22 mₑ, is taken as the error from the sampling.

For electrons at 300 K, BoltzTraP2 returned these densities and conductivities, with σ/τ in 10¹⁶ S/(m s):

| Fermi level into the band (eV) | Electrons per cm³ | xx | xy | xz | yy | yz | zz |
| --- | --- | --- | --- | --- | --- | --- | --- |
| −0.260 | 1.18×10¹⁶ | 0.0167 | 0.0001 | 0.0002 | 0.0050 | −0.0001 | 0.0014 |
| −0.240 | 2.55×10¹⁶ | 0.0361 | 0.0002 | 0.0003 | 0.0109 | −0.0002 | 0.0031 |
| −0.220 | 5.53×10¹⁶ | 0.0783 | 0.0004 | 0.0007 | 0.0237 | −0.0005 | 0.0067 |
| −0.200 | 1.20×10¹⁷ | 0.1696 | 0.0010 | 0.0016 | 0.0514 | −0.0011 | 0.0145 |
| −0.180 | 2.60×10¹⁷ | 0.3676 | 0.0021 | 0.0035 | 0.1114 | −0.0024 | 0.0314 |
| −0.160 | 5.63×10¹⁷ | 0.7965 | 0.0045 | 0.0076 | 0.2414 | −0.0051 | 0.0680 |
| −0.140 | 1.22×10¹⁸ | 1.7249 | 0.0098 | 0.0164 | 0.5226 | −0.0110 | 0.1472 |
| −0.120 | 2.64×10¹⁸ | 3.7313 | 0.0213 | 0.0354 | 1.1296 | −0.0237 | 0.3180 |
| −0.100 | 5.70×10¹⁸ | 8.0526 | 0.0461 | 0.0763 | 2.4336 | −0.0508 | 0.6839 |
| −0.080 | 1.23×10¹⁹ | 17.2917 | 0.0997 | 0.1631 | 5.2065 | −0.1074 | 1.4578 |
| −0.060 | 2.61×10¹⁹ | 36.7452 | 0.2146 | 0.3430 | 10.9772 | −0.2208 | 3.0497 |
| −0.040 | 5.47×10¹⁹ | 76.4656 | 0.4594 | 0.6986 | 22.4716 | −0.4285 | 6.1443 |

Between those rows, the 1.0×10¹⁷ electrons per cm³ of a net doping of 10¹⁷ have this σ/τ, in the same unit:

```
    0.141438     0.000806     0.001346
    0.000806     0.042878    -0.000905
    0.001346    -0.000905     0.012088
```

Dividing by ne²/mₑ = 0.2818, also in that unit, gives 1/m in 1/mₑ:

```
    0.50192     0.00286     0.00478
    0.00286     0.15216    -0.00321
    0.00478    -0.00321     0.04290
```

Its principal masses are 2.0 along [1 0 0], 6.6 along [0 1 0] and 23 along [0 0 1]. The conductivity mass of grains side by side is their harmonic mean, 4.30 mₑ. The Fermi level lies 0.205 eV from the edge, inside the gap, where one parabolic band of free electrons would hold 9.14×10¹⁵ per cm³. The density-of-states mass is therefore (1.00×10¹⁷/9.14×10¹⁵)^(2/3) = 4.93 mₑ.

With four different tenths of the k-points left out of the fit, though never the two at the edges, the conductivity mass is 4.340, 4.352, 4.278 and 4.305. Its largest change, 0.047 mₑ, is taken as the error from the sampling. BoltzTraP2's four fits and sums, for both carriers, took 17 s on 4 CPUs (AMD EPYC).

Hotter carriers reach further from the edge, where a band is no longer a parabola and other valleys begin:

| Carriers | T (K) | Lightest | Middle | Heaviest | Conductivity mass | Density-of-states mass |
| --- | --- | --- | --- | --- | --- | --- |
| holes | 300 | 16.4 | 19.6 | over 30 | 22.8 | 8.41 |
| holes | 600 | over 30 | over 30 | over 30 | over 30 | 6.82 |
| holes | 900 | over 30 | over 30 | over 30 | over 30 | 5.86 |
| electrons | 300 | 1.99 | 6.57 | 23.4 | 4.30 | 4.93 |
| electrons | 600 | 2.12 | 11.1 | over 30 | 5.15 | 4.11 |
| electrons | 900 | 2.33 | 15.2 | over 30 | 5.89 | 3.43 |

#### The undoped crystal

A band holds carriers as N = 2(m kT/2πħ²)^(3/2) levels at its edge would, with m the density-of-states mass above. Heat then excites nᵢ = √(N_c N_v) exp(−E_g/2kT) of each kind. The gap is 5.178 + 2.586 = 7.764 eV, with the correction from the dielectric-dependent hybrid of r²SCAN, and is kept at its value for atoms at rest. Hybrids differ in how much exact exchange they mix in, and so in the gap. In the calculation of this polymorph's optics, HSE06 widens it by 6.074 − 5.283 = 0.791 eV. That would multiply nᵢ at 300 K by exp((2.586 − 0.791) eV/2kT), which is about 1.2×10¹⁵, and shows how uncertain nᵢ is.

| T (K) | N_c (per cm³) | N_v (per cm³) | E_g/2kT | nᵢ (per cm³) | Fermi level above the valence top (eV) |
| --- | --- | --- | --- | --- | --- |
| 300 | 2.75×10²⁰ | 6.12×10²⁰ | 150.16 | 2.50×10⁻⁴⁵ | 3.892 |
| 600 | 5.90×10²⁰ | 1.27×10²¹ | 75.08 | 2.13×10⁻¹² | 3.902 |
| 900 | 8.29×10²⁰ | 1.85×10²¹ | 50.05 | 0.226 | 3.913 |

### Ordering F1-1250

#### The bands

The cell, in Å, is the one relaxed in r²SCAN+rVV10, with 60 atoms. Tensors below are in its Cartesian frame, directions in square brackets are the nearest short multiples of its vectors, within 8°, and k-points are fractions of its reciprocal vectors.

```
    7.5744    -0.0340     0.0064
    0.5811    10.3789     0.0468
    1.1488     0.8121    11.8316
```

The density was found in r²SCAN without spin–orbit coupling, in VASP, with plane waves to 500 eV on a 4×3×3 mesh. rVV10, which serves the forces, is left out.

VASP printed these iterations, with the energy, its change and the residuals:

```
       N       E                     dE             d eps       ncg     rms          rms(c)
DAV:   1    -0.773230229160E+03   -0.77323E+03   -0.16871E+01 16600   0.263E+01    0.652E+01
DAV:   2    -0.772969411556E+03    0.26082E+00   -0.28100E+00 16584   0.981E+00    0.390E+01
DAV:   3    -0.772963568420E+03    0.58431E-02   -0.20191E+00 18656   0.713E+00    0.813E+00
DAV:   4    -0.772870007090E+03    0.93561E-01   -0.44341E-01 16936   0.399E+00    0.129E+00
DAV:   5    -0.772887325232E+03   -0.17318E-01   -0.39113E-01 18752   0.222E+00    0.316E+00
DAV:   6    -0.772873062232E+03    0.14263E-01   -0.61336E-02 18232   0.138E+00    0.727E-01
DAV:   7    -0.772875861530E+03   -0.27993E-02   -0.70561E-02 19296   0.109E+00    0.353E+00
DAV:   8    -0.772871235493E+03    0.46260E-02   -0.10926E-02 17600   0.625E-01    0.140E+00
DAV:   9    -0.772870770210E+03    0.46528E-03   -0.70672E-03 18688   0.324E-01    0.235E-01
DAV:  10    -0.772870723002E+03    0.47208E-04   -0.54105E-04  9920   0.903E-02    0.224E-01
DAV:  11    -0.772870721218E+03    0.17845E-05   -0.26063E-03 16216   0.260E-01    0.919E-01
DAV:  12    -0.772870573347E+03    0.14787E-03   -0.44048E-04  9800   0.118E-01    0.387E-01
DAV:  13    -0.772870464330E+03    0.10902E-03   -0.47619E-04 10808   0.114E-01    0.175E-01
DAV:  14    -0.772870469856E+03   -0.55269E-05   -0.16218E-04  7440   0.634E-02    0.616E-02
DAV:  15    -0.772870477514E+03   -0.76572E-05   -0.98900E-05  7296   0.619E-02
   1 F= -.77287048E+03 E0= -.77287048E+03  d E =-.211632-104
```

Transport needs the bands' slopes within a few kT of each edge, which a uniform mesh smooths over where a valley is narrow. So the levels were found on a 6×4×4 mesh. No band bends sharply enough near an edge to need a finer spacing there. The mesh has 52 distinct k-points. 24 valence and 9 conduction bands come within 1.2 eV of the edges, and BoltzTraP2 fitted each by a Fourier series that reaches 87 Å in real space. The density, the levels and the fit took 6940 s on 16 CPUs (AMD EPYC).

These are the levels in eV that VASP returned at those k-points, beginning with the nearest to either edge. V1 is the highest valence level and C1 the lowest conduction level.

| k | V3 | V2 | V1 | C1 | C2 | C3 |
| --- | --- | --- | --- | --- | --- | --- |
| (0, 0.5, 0.5) | 1.1286 | 1.2271 | 1.4052 | 6.9001 | 7.2374 | 7.4466 |
| (0.5, 0.5, 0) | 1.1256 | 1.3001 | 1.3800 | 6.7567 | 7.1697 | 7.1878 |
| (0.167, 0.5, 0.5) | 1.1400 | 1.2567 | 1.3998 | 6.8789 | 7.1714 | 7.4161 |
| (0.5, 0.5, 0.25) | 1.1437 | 1.3194 | 1.3805 | 6.7597 | 7.1092 | 7.2583 |
| (0.5, 0.5, 0.5) | 1.1487 | 1.3358 | 1.3817 | 6.7628 | 7.0844 | 7.2931 |
| (0, 0.5, 0.25) | 1.1243 | 1.2569 | 1.3939 | 6.9401 | 7.2098 | 7.3599 |
| (0.167, 0.5, −0.25) | 1.1259 | 1.2581 | 1.3920 | 6.8805 | 7.1502 | 7.3575 |
| (0.167, 0.5, 0.25) | 1.1328 | 1.2880 | 1.3896 | 6.9270 | 7.1848 | 7.2854 |
| (0.167, −0.25, 0.5) | 1.1814 | 1.2466 | 1.3890 | 6.9888 | 7.1883 | 7.2870 |
| (0.333, 0.5, 0.5) | 1.1492 | 1.3110 | 1.3878 | 6.8057 | 7.1065 | 7.3426 |
| (0.333, 0.5, −0.25) | 1.1439 | 1.2895 | 1.3860 | 6.7923 | 7.1161 | 7.3066 |
| (0.333, −0.25, 0.5) | 1.1936 | 1.2956 | 1.3836 | 6.9042 | 7.1267 | 7.2604 |
| (0.167, −0.25, −0.25) | 1.1791 | 1.2664 | 1.3830 | 6.9504 | 7.1838 | 7.3354 |
| (0.333, 0.5, 0.25) | 1.1392 | 1.3190 | 1.3817 | 6.8235 | 7.1291 | 7.2828 |
| (0.333, −0.25, 0.25) | 1.1694 | 1.3076 | 1.3815 | 6.8953 | 7.1746 | 7.2615 |
| (0.167, −0.25, 0.25) | 1.1758 | 1.2767 | 1.3804 | 7.0268 | 7.1540 | 7.2984 |
| (0.333, 0.5, 0) | 1.1236 | 1.2984 | 1.3804 | 6.8081 | 7.1706 | 7.2198 |
| (0, 0.25, 0.5) | 1.1531 | 1.2393 | 1.3799 | 6.9513 | 7.2087 | 7.3631 |
| (0.333, −0.25, −0.25) | 1.2063 | 1.2885 | 1.3794 | 6.8913 | 7.1373 | 7.2595 |
| (0.167, 0.5, 0) | 1.1215 | 1.2938 | 1.3785 | 6.9297 | 7.1702 | 7.2538 |
| (0.333, −0.25, 0) | 1.1802 | 1.3034 | 1.3771 | 6.8837 | 7.1960 | 7.2554 |
| (0, 0.5, 0) | 1.1196 | 1.2897 | 1.3770 | 7.0024 | 7.1630 | 7.2964 |
| (0, 0.25, 0.25) | 1.1710 | 1.2694 | 1.3741 | 6.9309 | 7.2248 | 7.3720 |
| (0.167, −0.25, 0) | 1.1753 | 1.2950 | 1.3721 | 6.9804 | 7.1654 | 7.3359 |
| (0.5, 0.25, −0.25) | 1.1629 | 1.3131 | 1.3717 | 6.8037 | 7.1445 | 7.2311 |
| (0.5, 0.25, 0) | 1.1971 | 1.3001 | 1.3705 | 6.8137 | 7.1613 | 7.2043 |
| (0, 0.25, −0.25) | 1.1820 | 1.2486 | 1.3702 | 7.0347 | 7.1257 | 7.3298 |
| (0.5, 0.25, 0.5) | 1.1871 | 1.3258 | 1.3700 | 6.8248 | 7.0727 | 7.2348 |
| (0.5, 0.25, 0.25) | 1.2112 | 1.3146 | 1.3687 | 6.8362 | 7.0717 | 7.2290 |
| (0.5, 0, 0.5) | 1.2589 | 1.2699 | 1.3671 | 6.9547 | 6.9809 | 7.2343 |
| (0.167, 0.25, 0.5) | 1.1495 | 1.2745 | 1.3661 | 6.8908 | 7.1666 | 7.3600 |
| (0.333, 0, 0.25) | 1.2575 | 1.2672 | 1.3659 | 7.0032 | 7.0376 | 7.2446 |
| (0.5, 0, 0.25) | 1.2569 | 1.2770 | 1.3640 | 6.9150 | 7.0485 | 7.2305 |
| (0.333, 0.25, −0.25) | 1.1561 | 1.2921 | 1.3635 | 6.8231 | 7.1191 | 7.2999 |
| (0.167, 0.25, −0.25) | 1.1716 | 1.2602 | 1.3630 | 6.9291 | 7.1164 | 7.3102 |
| (0.333, 0, 0.5) | 1.2368 | 1.2693 | 1.3630 | 6.9738 | 7.0607 | 7.2365 |
| (0.333, 0.25, 0) | 1.2050 | 1.2897 | 1.3617 | 6.8575 | 7.1399 | 7.1846 |
| (0.5, 0, 0) | 1.2605 | 1.2779 | 1.3614 | 6.9020 | 7.0908 | 7.2307 |
| (0.333, 0.25, 0.5) | 1.1684 | 1.3153 | 1.3610 | 6.8341 | 7.0929 | 7.2647 |
| (0, 0.25, 0) | 1.1857 | 1.2862 | 1.3604 | 7.0009 | 7.1458 | 7.3426 |
| (0.167, 0.25, 0.25) | 1.1825 | 1.2975 | 1.3600 | 6.9211 | 7.1851 | 7.2438 |
| (0.333, 0.25, 0.25) | 1.1988 | 1.3177 | 1.3591 | 6.8750 | 7.0751 | 7.2148 |
| (0.333, 0, 0) | 1.2514 | 1.2794 | 1.3581 | 6.9782 | 7.0903 | 7.2337 |
| (0.167, 0.25, 0) | 1.1998 | 1.2860 | 1.3555 | 6.9754 | 7.1130 | 7.2180 |
| (0.333, 0, −0.25) | 1.2308 | 1.2813 | 1.3549 | 6.9611 | 7.1007 | 7.2217 |
| (0.167, 0, 0.25) | 1.2406 | 1.2658 | 1.3496 | 7.0042 | 7.1779 | 7.2396 |
| (0.167, 0, 0.5) | 1.1947 | 1.2678 | 1.3492 | 7.0173 | 7.1621 | 7.2547 |
| (0.167, 0, 0) | 1.2486 | 1.2755 | 1.3452 | 7.0340 | 7.1247 | 7.2434 |
| (0.167, 0, −0.25) | 1.2104 | 1.2772 | 1.3446 | 7.0445 | 7.1115 | 7.2703 |
| (0, 0, 0.5) | 1.1740 | 1.2676 | 1.3396 | 7.0271 | 7.1551 | 7.3150 |
| (0, 0, 0.25) | 1.2174 | 1.2724 | 1.3376 | 6.9956 | 7.1850 | 7.3041 |
| (0, 0, 0) | 1.2467 | 1.2759 | 1.3356 | 6.9992 | 7.1354 | 7.3051 |

BoltzTraP2 returned 1.4052 eV for the valence band's top and 6.7536 eV for the conduction band's bottom. Their difference is a gap of 5.348 eV, against 5.350 eV in the run that relaxed the cell, which had rVV10 and other settings. A semilocal gap is too narrow, and a hybrid functional widens it by mixing in exact exchange. In separate runs in our DFT code, the dielectric-dependent hybrid of r²SCAN made this state's gap 2.653 eV wider than r²SCAN did, so for transport the two sides were moved that much further apart. That matters only for carriers that heat excites across it, and leaves the masses as they are.

A series can swing between its points, so 40 further k-points beside the edges were calculated and kept out of the fit:

| k | V1 calculated | V1 fitted | C1 calculated | C1 fitted |
| --- | --- | --- | --- | --- |
| (0.012, 0.493, 0.261) | 1.3948 | 1.3947 | 6.9373 | 6.9368 |
| (0.009, −0.461, 0.222) | 1.3903 | 1.3905 | 6.9616 | 6.9644 |
| (−0.032, −0.476, 0.321) | 1.3983 | 1.3987 | 6.9196 | 6.9203 |
| (−0.059, −0.398, 0.193) | 1.3824 | 1.3827 | 6.9665 | 6.9706 |
| (0.012, 0.493, −0.489) | 1.4051 | 1.4051 | 6.8999 | 6.8999 |
| (0.009, −0.461, 0.472) | 1.4044 | 1.4046 | 6.9040 | 6.9048 |
| (−0.032, −0.476, −0.429) | 1.4036 | 1.4036 | 6.9022 | 6.9013 |
| (−0.059, −0.398, 0.443) | 1.3969 | 1.3972 | 6.9026 | 6.9023 |
| (0.178, 0.493, 0.261) | 1.3895 | 1.3893 | 6.9182 | 6.9178 |
| (0.175, −0.461, 0.222) | 1.3884 | 1.3891 | 6.9371 | 6.9391 |
| (0.135, −0.476, 0.321) | 1.3965 | 1.3967 | 6.9279 | 6.9318 |
| (0.108, −0.398, 0.193) | 1.3858 | 1.3871 | 6.9912 | 6.9950 |
| (0.178, 0.493, −0.489) | 1.3986 | 1.3985 | 6.8723 | 6.8716 |
| (0.175, −0.461, 0.472) | 1.4005 | 1.4011 | 6.8908 | 6.8940 |
| (0.135, −0.476, −0.429) | 1.4018 | 1.4025 | 6.8866 | 6.8861 |
| (0.108, −0.398, 0.443) | 1.4014 | 1.4027 | 6.9310 | 6.9385 |
| (0.178, 0.493, −0.239) | 1.3906 | 1.3906 | 6.8753 | 6.8754 |
| (0.175, −0.461, −0.278) | 1.3949 | 1.3954 | 6.8780 | 6.8773 |
| (0.135, −0.476, −0.179) | 1.3888 | 1.3885 | 6.9101 | 6.9112 |
| (0.108, −0.398, −0.307) | 1.3976 | 1.3985 | 6.9074 | 6.9044 |
| (0.345, 0.493, −0.239) | 1.3850 | 1.3849 | 6.7863 | 6.7859 |
| (0.342, −0.461, −0.278) | 1.3875 | 1.3877 | 6.7966 | 6.7983 |
| (0.301, −0.476, −0.179) | 1.3863 | 1.3862 | 6.8143 | 6.8151 |
| (0.274, −0.398, −0.307) | 1.3925 | 1.3932 | 6.8497 | 6.8520 |
| (−0.488, 0.243, −0.239) | 1.3722 | 1.3721 | 6.8093 | 6.8102 |
| (−0.491, 0.289, −0.278) | 1.3741 | 1.3742 | 6.7928 | 6.7890 |
| (0.468, 0.274, −0.179) | 1.3711 | 1.3711 | 6.7902 | 6.7870 |
| (0.441, 0.352, −0.307) | 1.3750 | 1.3747 | 6.7688 | 6.7620 |
| (−0.488, 0.493, 0.011) | 1.3800 | 1.3800 | 6.7571 | 6.7570 |
| (−0.491, −0.461, −0.028) | 1.3796 | 1.3795 | 6.7588 | 6.7585 |
| (0.468, −0.476, 0.071) | 1.3800 | 1.3801 | 6.7606 | 6.7596 |
| (0.441, −0.398, −0.057) | 1.3802 | 1.3800 | 6.7776 | 6.7768 |
| (−0.488, 0.493, 0.261) | 1.3808 | 1.3807 | 6.7597 | 6.7600 |
| (−0.491, −0.461, 0.222) | 1.3802 | 1.3803 | 6.7575 | 6.7556 |
| (0.468, −0.476, 0.321) | 1.3808 | 1.3809 | 6.7655 | 6.7642 |
| (0.441, −0.398, 0.193) | 1.3800 | 1.3804 | 6.7790 | 6.7738 |
| (−0.488, 0.493, −0.489) | 1.3817 | 1.3817 | 6.7632 | 6.7632 |
| (−0.491, −0.461, 0.472) | 1.3812 | 1.3811 | 6.7636 | 6.7626 |
| (0.468, −0.476, −0.429) | 1.3822 | 1.3820 | 6.7650 | 6.7651 |
| (0.441, −0.398, 0.443) | 1.3815 | 1.3819 | 6.7847 | 6.7820 |

Over all the bands, weighted by how near each level is to its edge, the root mean square miss is 1.8 meV. The series overshoots the calculated edges by 3 meV at most.

#### Valleys and band edges

A valley is a minimum of a band's distance from the gap. Minima with a barrier of under 15 meV between them count as one valley, which is placed at a point of symmetry if it holds one, and its depth is that of its lowest point. These lie within 0.3 eV of their edge. Copies are those that symmetry makes, less any that are joined in that way, and more copies or bands hold more carriers at the same energy.

| Carriers | k | Depth (eV) | Copies | Bands |
| --- | --- | --- | --- | --- |
| holes | (0, 0.5, 0.5) | 0.000 | 1 | 1 |
| holes | (0.5, 0.5, 0.5) | 0.067 | 1 | 1 |
| holes | (0.5, 0, 0) | 0.143 | 1 | 1 |
| electrons | (0.5, 0.5, 0) | 0.000 | 1 | 1 |
| electrons | (0.5, 0, 0.5) | 0.227 | 1 | 1 |

The highest valence band is 0.07 eV wide among the calculated points, and the lowest conduction band 0.29 eV.

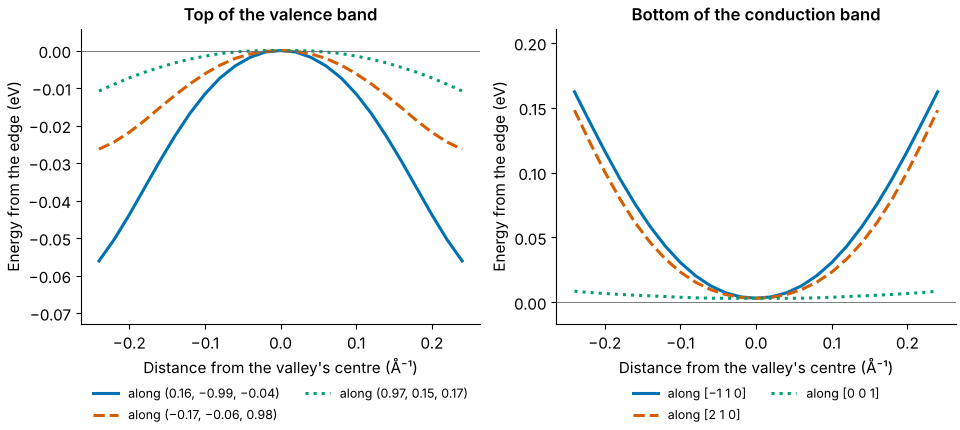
The interpolated bands of ordering F1-1250 of KRbTlP3O9 (F1) near each edge, in r²SCAN, along the three principal axes of that side's conductivity. Thick lines are the band at the edge, and thin ones any of the next three that come into view. The two panels have their own scales.

The band at the holes' edge, in eV from that edge, through k = (0, 0.5, 0.5):

| Distance (Å⁻¹) | Along (0.16, −0.99, −0.04) | Along (−0.17, −0.06, 0.98) | Along (0.97, 0.15, 0.17) |
| --- | --- | --- | --- |
| −0.24 | −0.0561 | −0.0263 | −0.0108 |
| −0.22 | −0.0504 | −0.0244 | −0.0090 |
| −0.20 | −0.0438 | −0.0218 | −0.0073 |
| −0.18 | −0.0367 | −0.0187 | −0.0058 |
| −0.16 | −0.0296 | −0.0153 | −0.0045 |
| −0.14 | −0.0229 | −0.0120 | −0.0033 |
| −0.12 | −0.0168 | −0.0089 | −0.0023 |
| −0.10 | −0.0116 | −0.0062 | −0.0015 |
| −0.08 | −0.0073 | −0.0039 | −0.0008 |
| −0.06 | −0.0041 | −0.0021 | −0.0004 |
| −0.04 | −0.0018 | −0.0009 | −0.0001 |
| −0.02 | −0.0004 | −0.0002 | 0.0000 |
| 0.00 | 0.0000 | 0.0000 | 0.0000 |
| 0.02 | −0.0004 | −0.0002 | 0.0000 |
| 0.04 | −0.0018 | −0.0009 | −0.0001 |
| 0.06 | −0.0041 | −0.0021 | −0.0004 |
| 0.08 | −0.0073 | −0.0039 | −0.0008 |
| 0.10 | −0.0116 | −0.0062 | −0.0015 |
| 0.12 | −0.0168 | −0.0089 | −0.0023 |
| 0.14 | −0.0229 | −0.0120 | −0.0033 |
| 0.16 | −0.0296 | −0.0153 | −0.0045 |
| 0.18 | −0.0367 | −0.0187 | −0.0058 |
| 0.20 | −0.0438 | −0.0218 | −0.0073 |
| 0.22 | −0.0504 | −0.0244 | −0.0090 |
| 0.24 | −0.0561 | −0.0263 | −0.0108 |

Its rise is its mean move away from the gap at ±0.04 Å⁻¹, and a parabola has m/mₑ = 3.81 eV Å² × k² over that rise. These masses are the fitted series' at this one point, and the next section's average over all the warm carriers. A rise that is smaller than the fit's miss of 1.8 meV gives only a rough one.

| Along | Rise (meV) | Mass (mₑ) |
| --- | --- | --- |
| (0.16, −0.99, −0.04) | 1.80 | 3.4 |
| (−0.17, −0.06, 0.98) | 0.90 | 6.8 |
| (0.97, 0.15, 0.17) | 0.10 | flat |

The band at the electrons' edge, in eV from that edge, through k = (0.5, 0.5, 0):

| Distance (Å⁻¹) | Along [−1 1 0] | Along [2 1 0] | Along [0 0 1] |
| --- | --- | --- | --- |
| −0.24 | 0.1623 | 0.1481 | 0.0085 |
| −0.22 | 0.1392 | 0.1237 | 0.0075 |
| −0.20 | 0.1166 | 0.1006 | 0.0067 |
| −0.18 | 0.0953 | 0.0797 | 0.0060 |
| −0.16 | 0.0758 | 0.0615 | 0.0054 |
| −0.14 | 0.0584 | 0.0461 | 0.0049 |
| −0.12 | 0.0433 | 0.0334 | 0.0044 |
| −0.10 | 0.0306 | 0.0232 | 0.0038 |
| −0.08 | 0.0204 | 0.0154 | 0.0034 |
| −0.06 | 0.0126 | 0.0097 | 0.0031 |
| −0.04 | 0.0072 | 0.0059 | 0.0030 |
| −0.02 | 0.0041 | 0.0037 | 0.0030 |
| 0.00 | 0.0031 | 0.0031 | 0.0031 |
| 0.02 | 0.0041 | 0.0037 | 0.0030 |
| 0.04 | 0.0072 | 0.0059 | 0.0030 |
| 0.06 | 0.0126 | 0.0097 | 0.0031 |
| 0.08 | 0.0204 | 0.0154 | 0.0034 |
| 0.10 | 0.0306 | 0.0232 | 0.0038 |
| 0.12 | 0.0433 | 0.0334 | 0.0044 |
| 0.14 | 0.0584 | 0.0461 | 0.0049 |
| 0.16 | 0.0758 | 0.0615 | 0.0054 |
| 0.18 | 0.0953 | 0.0797 | 0.0060 |
| 0.20 | 0.1166 | 0.1006 | 0.0067 |
| 0.22 | 0.1392 | 0.1237 | 0.0075 |
| 0.24 | 0.1623 | 0.1481 | 0.0085 |

Its rises and masses are found in the same way.

| Along | Rise (meV) | Mass (mₑ) |
| --- | --- | --- |
| [−1 1 0] | 4.10 | 1.5 |
| [2 1 0] | 2.80 | 2.2 |
| [0 0 1] | −0.10 | flat |

#### Effective masses

The mass that counts for conduction averages over every valley and band that the carriers occupy. With one time τ between collisions, σ = ne²τ/m, so the calculated σ/τ and n give the tensor 1/m without any knowledge of τ.

For holes at 300 K, BoltzTraP2 returned these densities and conductivities, with σ/τ in 10¹⁶ S/(m s):

| Fermi level into the band (eV) | Holes per cm³ | xx | xy | xz | yy | yz | zz |
| --- | --- | --- | --- | --- | --- | --- | --- |
| −0.280 | 1.36×10¹⁶ | 0.0008 | −0.0005 | −0.0001 | 0.0040 | 0.0001 | 0.0009 |
| −0.260 | 2.94×10¹⁶ | 0.0016 | −0.0012 | −0.0001 | 0.0087 | 0.0002 | 0.0019 |
| −0.240 | 6.38×10¹⁶ | 0.0035 | −0.0025 | −0.0003 | 0.0189 | 0.0005 | 0.0041 |
| −0.220 | 1.38×10¹⁷ | 0.0077 | −0.0054 | −0.0006 | 0.0411 | 0.0011 | 0.0089 |
| −0.200 | 3.00×10¹⁷ | 0.0167 | −0.0118 | −0.0012 | 0.0890 | 0.0024 | 0.0193 |
| −0.180 | 6.49×10¹⁷ | 0.0361 | −0.0255 | −0.0026 | 0.1928 | 0.0053 | 0.0419 |
| −0.160 | 1.41×10¹⁸ | 0.0782 | −0.0552 | −0.0057 | 0.4177 | 0.0114 | 0.0907 |
| −0.140 | 3.05×10¹⁸ | 0.1692 | −0.1194 | −0.0123 | 0.9039 | 0.0247 | 0.1962 |
| −0.120 | 6.59×10¹⁸ | 0.3657 | −0.2578 | −0.0267 | 1.9527 | 0.0535 | 0.4234 |
| −0.100 | 1.42×10¹⁹ | 0.7875 | −0.5544 | −0.0581 | 4.2012 | 0.1154 | 0.9095 |
| −0.080 | 3.05×10¹⁹ | 1.6830 | −1.1809 | −0.1267 | 8.9624 | 0.2473 | 1.9333 |
| −0.060 | 6.49×10¹⁹ | 3.5414 | −2.4673 | −0.2778 | 18.7813 | 0.5231 | 4.0222 |

Between those rows, the 1.0×10¹⁷ holes per cm³ of a net doping of 10¹⁷ have this σ/τ, in the same unit:

```
    0.005559    -0.003925    -0.000403
   -0.003925     0.029704     0.000813
   -0.000403     0.000813     0.006451
```

Dividing by ne²/mₑ = 0.2818, also in that unit, gives 1/m in 1/mₑ:

```
    0.01973    -0.01393    -0.00143
   -0.01393     0.10541     0.00288
   -0.00143     0.00288     0.02289
```

Its principal masses are 9.3 along (−0.16, 0.99, 0.04), over 30 along (−0.17, −0.06, 0.98) and over 30 along (0.97, 0.15, 0.17). The conductivity mass of grains side by side is their harmonic mean, 20.3 mₑ. The Fermi level lies 0.228 eV from the edge, inside the gap, where one parabolic band of free electrons would hold 3.66×10¹⁵ per cm³. The density-of-states mass is therefore (1.00×10¹⁷/3.66×10¹⁵)^(2/3) = 9.08 mₑ.

With four different tenths of the k-points left out of the fit, though never the two at the edges, the conductivity mass is 20.47, 20.80, 20.43 and 20.39. Its largest change, 0.53 mₑ, is taken as the error from the sampling.

For electrons at 300 K, BoltzTraP2 returned these densities and conductivities, with σ/τ in 10¹⁶ S/(m s):

| Fermi level into the band (eV) | Electrons per cm³ | xx | xy | xz | yy | yz | zz |
| --- | --- | --- | --- | --- | --- | --- | --- |
| −0.240 | 1.16×10¹⁶ | 0.0201 | −0.0037 | −0.0010 | 0.0244 | −0.0003 | 0.0023 |
| −0.220 | 2.51×10¹⁶ | 0.0435 | −0.0081 | −0.0021 | 0.0528 | −0.0006 | 0.0050 |
| −0.200 | 5.43×10¹⁶ | 0.0942 | −0.0175 | −0.0046 | 0.1145 | −0.0012 | 0.0107 |
| −0.180 | 1.18×10¹⁷ | 0.2042 | −0.0379 | −0.0100 | 0.2482 | −0.0027 | 0.0233 |
| −0.160 | 2.55×10¹⁷ | 0.4423 | −0.0821 | −0.0216 | 0.5377 | −0.0058 | 0.0504 |
| −0.140 | 5.52×10¹⁷ | 0.9576 | −0.1778 | −0.0468 | 1.1642 | −0.0126 | 0.1092 |
| −0.120 | 1.19×10¹⁸ | 2.0707 | −0.3842 | −0.1013 | 2.5177 | −0.0272 | 0.2361 |
| −0.100 | 2.58×10¹⁸ | 4.4644 | −0.8277 | −0.2182 | 5.4302 | −0.0582 | 0.5087 |
| −0.080 | 5.52×10¹⁸ | 9.5668 | −1.7703 | −0.4673 | 11.6450 | −0.1231 | 1.0890 |
| −0.060 | 1.17×10¹⁹ | 20.2414 | −3.7309 | −0.9875 | 24.6769 | −0.2535 | 2.2992 |
| −0.040 | 2.42×10¹⁹ | 41.7548 | −7.6337 | −2.0330 | 51.0671 | −0.4954 | 4.7240 |
| −0.020 | 4.80×10¹⁹ | 82.2147 | −14.7892 | −3.9980 | 101.1720 | −0.8841 | 9.2421 |
| 0.000 | 8.87×10¹⁹ | 150.2270 | −26.2271 | −7.3424 | 186.8840 | −1.3895 | 16.7654 |

Between those rows, the 1.0×10¹⁷ electrons per cm³ of a net doping of 10¹⁷ have this σ/τ, in the same unit:

```
    0.1734    -0.0322    -0.0085
   -0.0322     0.2108    -0.0023
   -0.0085    -0.0023     0.0198
```

Dividing by ne²/mₑ = 0.2818, also in that unit, gives 1/m in 1/mₑ:

```
    0.615    -0.114    -0.030
   -0.114     0.748    -0.008
   -0.030    -0.008     0.070
```

Its principal masses are 1.2 along [−1 1 0], 1.8 along [2 1 0] and 15 along [0 0 1]. The conductivity mass of grains side by side is their harmonic mean, 2.09 mₑ. The Fermi level lies 0.184 eV from the edge, inside the gap, where one parabolic band of free electrons would hold 2.02×10¹⁶ per cm³. The density-of-states mass is therefore (1.00×10¹⁷/2.02×10¹⁶)^(2/3) = 2.91 mₑ.

With four different tenths of the k-points left out of the fit, though never the two at the edges, the conductivity mass is 2.098, 2.072, 2.103 and 2.030. Its largest change, 0.063 mₑ, is taken as the error from the sampling. BoltzTraP2's four fits and sums, for both carriers, took 9 s on 4 CPUs (AMD EPYC).

Hotter carriers reach further from the edge, where a band is no longer a parabola and other valleys begin:

| Carriers | T (K) | Lightest | Middle | Heaviest | Conductivity mass | Density-of-states mass |
| --- | --- | --- | --- | --- | --- | --- |
| holes | 300 | 9.28 | over 30 | over 30 | 20.3 | 9.08 |
| holes | 600 | 15.1 | over 30 | over 30 | over 30 | 7.34 |
| holes | 900 | 18.3 | over 30 | over 30 | over 30 | 6.23 |
| electrons | 300 | 1.23 | 1.81 | 14.7 | 2.09 | 2.91 |
| electrons | 600 | 1.52 | 2.16 | 14.9 | 2.53 | 2.50 |
| electrons | 900 | 2.02 | 2.79 | 15.2 | 3.27 | 2.34 |

#### Polarons

A carrier in a polar crystal polarises the ions round it, and drags that cloud along. The coupling comes from the gap between the electronic permittivity ε∞ and the static one ε₀, which were calculated with the infrared response:

```
    2.637     0.003     0.007
    0.003     2.643     0.009
    0.007     0.009     2.659
```

```
    7.770    -0.448     0.566
   -0.448     8.080     0.520
    0.566     0.520     7.457
```

For long waves along x, y and z the longitudinal modes are the zeros of ε(ω), and each contributes a part of 1/ε∞ − 1/ε₀, here divided by three for the mean over the directions. The strongest are:

| Wave along | Energy (meV) | Frequency (THz) | Part of 1/ε∞ − 1/ε₀ |
| --- | --- | --- | --- |
| x | 18.7 | 4.51 | 0.0199 |
| z | 21.9 | 5.30 | 0.0153 |
| y | 17.5 | 4.24 | 0.0132 |
| y | 64.3 | 15.54 | 0.0126 |
| y | 111.9 | 27.06 | 0.0118 |
| y | 67.1 | 16.24 | 0.0088 |
| x | 61.1 | 14.76 | 0.0077 |
| x | 160.8 | 38.87 | 0.0074 |
| z | 137.5 | 33.24 | 0.0062 |
| y | 160.3 | 38.77 | 0.0053 |
| x | 108.3 | 26.19 | 0.0048 |
| y | 25.0 | 6.05 | 0.0047 |
| z | 19.2 | 4.64 | 0.0047 |
| x | 67.1 | 16.24 | 0.0044 |
| z | 159.5 | 38.57 | 0.0043 |
| z | 68.2 | 16.49 | 0.0041 |
| z | 21.8 | 5.26 | 0.0039 |
| z | 17.4 | 4.22 | 0.0037 |
| z | 22.4 | 5.41 | 0.0037 |
| x | 24.8 | 6.00 | 0.0035 |
| z | 54.4 | 13.16 | 0.0034 |
| x | 133.9 | 32.37 | 0.0029 |
| y | 17.3 | 4.18 | 0.0028 |
| z | 7.1 | 1.72 | 0.0026 |
| x | 18.4 | 4.45 | 0.0025 |
| z | 136.0 | 32.89 | 0.0022 |
| x | 22.4 | 5.43 | 0.0020 |
| z | 14.7 | 3.56 | 0.0018 |
| y | 133.1 | 32.19 | 0.0018 |
| x | 122.5 | 29.61 | 0.0018 |

All of them add up to 0.2490. They are replaced by the one phonon that a slow carrier would absorb as often, which is 26.7 meV at 300 K.

For holes, with their conductivity mass at 300 K, Fröhlich's coupling is α = (1/ε∞ − 1/ε₀) √(m Ry/ħω) = 0.2490 × √(20.3 × 13.606/0.0267) = 25.33. Feynman's model ties the carrier by a spring to a second particle that stands for the cloud, and chooses its two frequencies v and w, in units of ω, to make the energy least. At 0 K they are 88.97 and 1.02, which binds the polaron by 1890 meV. At 300 K the free energy is least for 93.06 and 1.39. The length √(ħ/mω) is 3.8 Å, so the radius is 3.8 × √(3v/(2(v² − w²))) = 0.48 Å. That is under 5 Å, no more than a few bonds, so the continuum fails: its binding isn't to be believed, and its mass and mobility aren't given. Such a carrier is likely to trap itself on one site and move by hopping.

For electrons, with their conductivity mass at 300 K, Fröhlich's coupling is α = (1/ε∞ − 1/ε₀) √(m Ry/ħω) = 0.2490 × √(2.09 × 13.606/0.0267) = 8.14. Feynman's model ties the carrier by a spring to a second particle that stands for the cloud, and chooses its two frequencies v and w, in units of ω, to make the energy least. At 0 K they are 7.87 and 1.38, which binds the polaron by 265 meV. At 300 K the free energy is least for 13.78 and 3.69. The length √(ħ/mω) is 11.7 Å, so the radius is 11.7 × √(3v/(2(v² − w²))) = 4.0 Å. That is under 5 Å, no more than a few bonds, so the continuum fails: its binding isn't to be believed, and its mass and mobility aren't given. Such a carrier is likely to trap itself on one site and move by hopping.

| Carriers | T (K) | Phonon (meV) | α | v | w | Radius (Å) |
| --- | --- | --- | --- | --- | --- | --- |
| holes | 300 | 26.7 | 25.33 | 93.06 | 1.39 | 0.48 |
| holes | 600 | 28.6 | 24.43 | 89.47 | 2.72 | 0.47 |
| holes | 900 | 29.0 | 24.30 | 91.68 | 4.81 | 0.46 |
| electrons | 300 | 26.7 | 8.14 | 13.78 | 3.69 | 4.0 |
| electrons | 600 | 28.6 | 7.85 | 18.96 | 8.23 | 3.5 |
| electrons | 900 | 29.0 | 7.81 | 25.11 | 13.24 | 3.2 |

The model takes one round, parabolic band, with its mass at 300 K in every row, and one phonon, and leaves out the short-range pull of the lattice, which can trap a carrier even where the radius is large. Unlike the Boltzmann solver below, it allows for a collision that only deflects a carrier slightly, and doesn't follow hot carriers into other parts of the bands.

#### Deformation potentials

A sound wave scatters a carrier by moving its level. So the cell was stretched and sheared by 1% in each of the six ways, which takes 6 distinct runs, and every level was followed on a 3×3×3 mesh, without spin–orbit coupling. The atoms shift with each strain, as they would in a sound wave, by the linear response of the potential PET-MAD, at most 0.039 Å here. Without rVV10 the cell isn't quite at rest, so a strain can lower the energy. A periodic cell has no vacuum to measure from, so levels are measured from the mean electrostatic potential at the atoms' cores. The table has the highest valence and lowest conduction levels on that mesh. The first strained cell took 1756 s on 16 CPUs (AMD EPYC).

For the unstrained cell VASP printed:

```
       N       E                     dE             d eps       ncg     rms          rms(c)
DAV:   1    -0.773118666447E+03   -0.77312E+03   -0.15250E+01 12208   0.248E+01    0.598E+01
DAV:   2    -0.772977946713E+03    0.14072E+00   -0.24634E+00 12184   0.845E+00    0.349E+01
DAV:   3    -0.772914414614E+03    0.63532E-01   -0.12519E+00 13728   0.608E+00    0.553E+00
DAV:   4    -0.772875920968E+03    0.38494E-01   -0.25496E-01 12264   0.279E+00    0.105E+00
DAV:   5    -0.772881103286E+03   -0.51823E-02   -0.21961E-01 13976   0.181E+00    0.228E+00
DAV:   6    -0.772872893219E+03    0.82101E-02   -0.39999E-02 13368   0.114E+00    0.621E-01
DAV:   7    -0.772876700457E+03   -0.38072E-02   -0.69164E-02 14184   0.122E+00    0.326E+00
DAV:   8    -0.772870614208E+03    0.60862E-02   -0.17210E-02 12928   0.771E-01    0.139E+00
DAV:   9    -0.772870434067E+03    0.18014E-03   -0.95203E-03 13720   0.320E-01    0.289E-01
DAV:  10    -0.772870431161E+03    0.29057E-05   -0.43082E-04  6984   0.812E-02    0.286E-01
DAV:  11    -0.772870349047E+03    0.82114E-04   -0.10632E-03 10192   0.194E-01    0.104E+00
DAV:  12    -0.772870243610E+03    0.10544E-03   -0.29968E-04  6368   0.104E-01    0.375E-01
DAV:  13    -0.772870190829E+03    0.52780E-04   -0.20985E-04  5800   0.936E-02    0.137E-01
DAV:  14    -0.772870196607E+03   -0.57780E-05   -0.15384E-04  5488   0.605E-02    0.237E-02
DAV:  15    -0.772870200708E+03   -0.41005E-05   -0.10302E-04  5568   0.700E-02
   1 F= -.77287020E+03 E0= -.77287020E+03  d E =-.961402-109
```

Its potentials at the cores, in eV, are K −82.3188, Tl −54.9777, Rb −56.8374, K −82.1343, P −136.9679, P −136.8464, P −136.8103, P −136.9669, O −122.7907, O −122.7181, O −122.7236, O −122.8085, O −120.6769, O −120.6330, O −120.6410, O −120.8461, O −120.7772, O −120.6628, O −120.6332, O −120.7490, Rb −56.7603, K −82.1939, Tl −55.0051, Rb −56.7405, P −136.8605, P −136.8462, P −136.8671, P −136.9383, O −122.7774, O −122.7352, O −122.7483, O −122.7888, O −120.7697, O −120.6149, O −120.6026, O −120.7645, O −120.6413, O −120.6771, O −120.6507, O −120.7634, Rb −56.8195, K −82.0714, Tl −55.0179, Tl −54.8486, P −136.8974, P −136.8610, P −136.8720, P −136.8714, O −122.7920, O −122.7510, O −122.7271, O −122.8042, O −120.7869, O −120.7070, O −120.6774, O −120.6549, O −120.6579, O −120.6429, O −120.7200 and O −120.6926. A shift in the table is the change in a level less the change in their mean.

| Strain | Energy change (meV) | Core potential (eV) | Valence top (eV) | Conduction bottom (eV) | Top's shift (meV) | Bottom's shift (meV) |
| --- | --- | --- | --- | --- | --- | --- |
| none | 0.0 | −113.1356 | 1.3907 | 6.7962 | 0.0 | 0.0 |
| +xx | −47.3 | −113.2097 | 1.2919 | 6.6908 | −24.7 | −31.3 |
| +yy | −45.7 | −113.2125 | 1.2897 | 6.6978 | −24.2 | −21.6 |
| +zz | −45.4 | −113.2099 | 1.2933 | 6.6864 | −23.2 | −35.6 |
| +yz | 8.2 | −113.1358 | 1.3896 | 6.7980 | −0.9 | +2.0 |
| +xz | 4.9 | −113.1360 | 1.3903 | 6.7992 | −0.1 | +3.3 |
| +xy | 4.7 | −113.1325 | 1.3869 | 6.7998 | −6.9 | +0.5 |

A deformation potential is the size of a level's shift over the strain. AMSET takes each level's own. To sum them up, each level counts by exp(−ΔE/30 meV), where ΔE is its distance from the edge. These levels have 71% of the weight at the holes' edge, with their potentials in eV:

| Level | k | ΔE (meV) | Weight | xx | yy | zz | yz | xz | xy |
| --- | --- | --- | --- | --- | --- | --- | --- | --- | --- |
| V1 | (0, 0.333, 0.333) | 0 | 0.061 | 2.47 | 2.42 | 2.32 | 0.09 | 0.01 | 0.69 |
| V1 | (0, −0.333, −0.333) | 0 | 0.061 | 2.47 | 2.42 | 2.32 | 0.09 | 0.01 | 0.69 |
| V1 | (0, 0.333, −0.333) | 3 | 0.054 | 2.42 | 2.54 | 2.36 | 0.11 | 0.01 | 0.70 |
| V1 | (0, −0.333, 0.333) | 3 | 0.054 | 2.42 | 2.54 | 2.36 | 0.11 | 0.01 | 0.70 |
| V1 | (0.333, −0.333, −0.333) | 4 | 0.054 | 2.50 | 2.58 | 2.43 | 0.02 | 0.08 | 0.70 |
| V1 | (−0.333, 0.333, 0.333) | 4 | 0.054 | 2.50 | 2.58 | 2.43 | 0.02 | 0.08 | 0.70 |
| V1 | (0.333, −0.333, 0.333) | 5 | 0.052 | 2.53 | 2.60 | 2.55 | 0.11 | 0.08 | 0.71 |
| V1 | (−0.333, 0.333, −0.333) | 5 | 0.052 | 2.53 | 2.60 | 2.55 | 0.11 | 0.08 | 0.71 |
| V1 | (0.333, −0.333, 0) | 9 | 0.044 | 2.51 | 2.72 | 2.45 | 0.07 | 0.14 | 0.76 |
| V1 | (−0.333, 0.333, 0) | 9 | 0.044 | 2.51 | 2.72 | 2.45 | 0.07 | 0.14 | 0.76 |
| V1 | (0.333, 0.333, −0.333) | 18 | 0.033 | 2.45 | 2.60 | 2.41 | 0.02 | 0.14 | 0.72 |
| V1 | (−0.333, −0.333, 0.333) | 18 | 0.033 | 2.45 | 2.60 | 2.41 | 0.02 | 0.14 | 0.72 |
| V1 | (0, 0.333, 0) | 21 | 0.030 | 2.26 | 2.53 | 2.33 | 0.04 | 0.14 | 0.72 |
| V1 | (0, −0.333, 0) | 21 | 0.030 | 2.26 | 2.53 | 2.33 | 0.04 | 0.14 | 0.72 |
| V1 | (0.333, 0.333, 0) | 22 | 0.029 | 2.44 | 2.70 | 2.42 | 0.06 | 0.17 | 0.74 |
| V1 | (−0.333, −0.333, 0) | 22 | 0.029 | 2.44 | 2.70 | 2.42 | 0.06 | 0.17 | 0.74 |

The mean over all the levels is:

```
    2.47     0.70     0.08
    0.70     2.55     0.07
    0.08     0.07     2.46
```

These levels have 99% of the weight at the electrons' edge, with their potentials in eV:

| Level | k | ΔE (meV) | Weight | xx | yy | zz | yz | xz | xy |
| --- | --- | --- | --- | --- | --- | --- | --- | --- | --- |
| C1 | (0.333, 0.333, −0.333) | 0 | 0.236 | 3.13 | 2.16 | 3.56 | 0.20 | 0.33 | 0.05 |
| C1 | (−0.333, −0.333, 0.333) | 0 | 0.236 | 3.13 | 2.16 | 3.56 | 0.20 | 0.33 | 0.05 |
| C1 | (0.333, 0.333, 0) | 30 | 0.085 | 2.90 | 2.22 | 3.73 | 0.27 | 0.36 | 0.23 |
| C1 | (−0.333, −0.333, 0) | 30 | 0.085 | 2.90 | 2.22 | 3.73 | 0.27 | 0.36 | 0.23 |
| C1 | (0.333, 0.333, 0.333) | 38 | 0.065 | 3.12 | 2.24 | 3.73 | 0.27 | 0.36 | 0.01 |
| C1 | (−0.333, −0.333, −0.333) | 38 | 0.065 | 3.12 | 2.24 | 3.73 | 0.27 | 0.36 | 0.01 |
| C1 | (0.333, −0.333, 0) | 52 | 0.042 | 2.85 | 2.33 | 3.61 | 0.29 | 0.36 | 0.25 |
| C1 | (−0.333, 0.333, 0) | 52 | 0.042 | 2.85 | 2.33 | 3.61 | 0.29 | 0.36 | 0.25 |
| C1 | (0.333, −0.333, −0.333) | 55 | 0.038 | 2.93 | 2.29 | 3.58 | 0.30 | 0.46 | 0.18 |
| C1 | (−0.333, 0.333, 0.333) | 55 | 0.038 | 2.93 | 2.29 | 3.58 | 0.30 | 0.46 | 0.18 |
| C1 | (0.333, −0.333, 0.333) | 67 | 0.025 | 2.93 | 2.34 | 3.68 | 0.37 | 0.49 | 0.18 |
| C1 | (−0.333, 0.333, −0.333) | 67 | 0.025 | 2.93 | 2.34 | 3.68 | 0.37 | 0.49 | 0.18 |
| C1 | (0, 0.333, 0.333) | 117 | 0.005 | 3.52 | 2.61 | 3.41 | 0.19 | 0.14 | 0.17 |
| C1 | (0, −0.333, −0.333) | 117 | 0.005 | 3.52 | 2.61 | 3.41 | 0.19 | 0.14 | 0.17 |

The mean over all the levels is:

```
    3.05     0.11     0.36
    0.11     2.22     0.24
    0.36     0.24     3.62
```

#### Mobility from the Boltzmann equation

AMSET 0.6.0 sums each state's rate of scattering into all the others, weighted by the overlaps of their orbitals (from the strained runs' mesh, without spin–orbit coupling), and then solves the Boltzmann equation with each state's own time. It counts polar optical phonons, from the permittivities and the one effective phonon above; sound waves, from the deformation potentials and the elastic constants; their piezoelectric fields; and ionised dopants, screened by the carriers. The carriers aren't allowed to screen the phonons' fields. To shorten its table of energies, AMSET is given a gap of 25 kT at most, which shows in the Fermi levels that it prints and lets heat excite too many carriers. That can spoil the conductivity and the Seebeck coefficient of the lightest doping, of which only the mobility is used. The elastic constants from the calculation of the elasticity, in GPa, were:

```
   50.9    23.2    27.6    -8.0     9.7    -6.4
   23.2    61.8    26.2    12.3    -1.9    -7.2
   27.6    26.2    51.8     2.4     3.3     1.1
   -8.0    12.3     2.4    21.1    -5.5     2.7
    9.7    -1.9     3.3    -5.5    16.4    -4.6
   -6.4    -7.2     1.1     2.7    -4.6    17.6
```

The piezoelectric constants from the calculation of the infrared response, in C/m², with rows for x, y and z and columns for the strains xx, yy, zz, yz, xz and xy, were:

```
    0.086     0.050     0.022     0.042     0.079    -0.047
   -0.069     0.005    -0.075    -0.022     0.059     0.034
    0.049    -0.037    -0.117    -0.041     0.042     0.065
```

For electrons at 300 K the rates were summed on a 21×15×13 mesh. Its first doping is so light that it stands for the pure crystal, and a negative one means electrons. AMSET printed:

```
DOS parameters:
  ├── emin: -0.07 eV
  ├── emax: 1.27 eV
  ├── dos weight: 2
  └── n points: 311
Generating tetrahedral DOS:
  └── time: 0.1992 s
Intrinsic DOS Fermi level: 0.3231 eV
Calculated Fermi levels:
  conc [cm⁻³]    temp [K]    E_fermi [eV]
-------------  ----------  --------------
    -1.00e+15         300          0.3562
    -3.00e+17         300          0.4904
    -1.00e+18         300          0.5216
    -3.00e+18         300          0.5502
    -1.00e+19         300          0.5820
    -3.00e+19         300          0.6123
    -1.00e+20         300          0.6504
    -3.00e+20         300          0.7008
    -1.00e+21         300          0.8040
Calculated Fermi–Dirac cut-offs:
  ├── min: -0.070 eV
  └── max: 1.038 eV
Scattering mechanisms to be calculated: ADP, IMP, PIE, POP
Initializing deformation potential interpolator
Inverse screening length (β) and impurity concentration (Nᵢᵢ):
  conc [cm⁻³]    temp [K]    β² [a₀⁻²]    Nᵢᵢ [cm⁻³]
-------------  ----------  -----------  ------------
    -1.00e+15         300     5.92e-07      1.00e+15
    -3.00e+17         300     7.56e-05      3.00e+17
    -1.00e+18         300     2.51e-04      1.00e+18
    -3.00e+18         300     7.49e-04      3.00e+18
    -1.00e+19         300     2.43e-03      1.00e+19
    -3.00e+19         300     6.80e-03      3.00e+19
    -1.00e+20         300     1.80e-02      1.00e+20
    -3.00e+20         300     3.26e-02      3.00e+20
    -1.00e+21         300     5.61e-02      1.00e+21
Initializing POP scattering
  ├── average N_po: 0.5528
  ├── ω_po: 40.56 2π THz
  └── ħω: 0.0267 eV
Forking 16 processes to calculate scattering
  └── time: 1.5340 s
Scattering information:
  └── # ir k-points: 2048
Calculating rates for spin-up band 1
  ├── # k-points within Fermi–Dirac cut-offs: 4095
  └── time: 320.0166 s
Calculating rates for spin-up band 2
  ├── # k-points within Fermi–Dirac cut-offs: 4095
  └── time: 451.1197 s
Calculating rates for spin-up band 3
  ├── # k-points within Fermi–Dirac cut-offs: 3737
  └── time: 547.0234 s
Calculating rates for spin-up band 4
  ├── # k-points within Fermi–Dirac cut-offs: 92
  └── time: 16.3823 s
Calculating rates for spin-up band 5
  ├── # k-points within Fermi–Dirac cut-offs: 0
  └── time: 0.0013 s
Interpolating missing scattering rates
  └── time: 0.1068 s
Filling scattering rates [s⁻¹] outside FD cutoffs with:
  conc [cm⁻³]    temp [K]       ADP       IMP       PIE       POP
-------------  ----------  --------  --------  --------  --------
    -1.00e+15         300  9.04e+13  4.69e+11  5.28e+12  1.00e+15
    -3.00e+17         300  9.04e+13  1.36e+13  5.28e+12  1.00e+15
    -1.00e+18         300  9.04e+13  2.64e+13  5.28e+12  1.00e+15
    -3.00e+18         300  9.04e+13  4.76e+13  5.28e+12  1.00e+15
    -1.00e+19         300  9.04e+13  8.31e+13  5.28e+12  1.00e+15
    -3.00e+19         300  9.04e+13  1.20e+14  5.28e+12  1.00e+15
    -1.00e+20         300  9.04e+13  1.65e+14  5.28e+12  1.00e+15
    -3.00e+20         300  9.04e+13  2.61e+14  5.28e+12  1.00e+15
    -1.00e+21         300  9.04e+13  4.47e+14  5.28e+12  9.95e+14
Calculating conductivity, Seebeck, and electronic thermal conductivity
  └── time: 0.2478 s
Calculating overall mobility
  └── time: 0.2265 s
Average conductivity (σ), Seebeck (S) and mobility (μ) results:
  conc [cm⁻³]    temp [K]    σ [S/m]    S [µV/K]    μ [cm²/Vs]
-------------  ----------  ---------  ----------  ------------
    -1.00e+15         300   3.38e-02   -1.03e+03           1.2
    -3.00e+17         300   5.74e+00   -6.59e+02           1.2
    -1.00e+18         300   1.86e+01   -5.57e+02           1.2
    -3.00e+18         300   5.38e+01   -4.65e+02           1.1
    -1.00e+19         300   1.70e+02   -3.65e+02           1.1
    -3.00e+19         300   4.85e+02   -2.73e+02           1.0
    -1.00e+20         300   1.49e+03   -1.78e+02           0.9
    -3.00e+20         300   3.99e+03   -1.02e+02           0.8
    -1.00e+21         300   7.57e+03   -2.00e+01           0.5
```

Without the dopants' scattering, the mobility that it returned for the pure crystal is, in cm²/(V s):

```
    1.60    -0.28    -0.08
   -0.28     1.92    -0.03
   -0.08    -0.03     0.19
```

Its mean is 1.24, and a coarser mesh of 17×13×11 gives 1.28. Single entries are less sure, and any that symmetry forbids come from the mesh. By how much the mobility falls as each cause's rates rise, the scattering is 93% by polar optical phonons, 6% by sound waves' deformation of the bands and 1% by sound waves' piezoelectric fields. With a mass of 2.09 mₑ the time between collisions is τ = μm/e = 1.5 fs. The thermal speed √(3kT/m) is 0.81 Å/fs, so the free path is 1.2 Å. That is no more than an atomic spacing, so the Boltzmann equation has failed here, and the value shows only that the mobility is low. AMSET's two meshes together took 1942 s on 16 CPUs (AMD EPYC).

| Electrons per cm³ | Fermi level into the band (eV) | μ xx | μ yy | μ zz | Mean μ | Mean without the dopants' scattering |
| --- | --- | --- | --- | --- | --- | --- |
| 3×10¹⁷ | −0.156 | 1.55 | 1.85 | 0.184 | 1.19 | 1.24 |
| 10¹⁸ | −0.125 | 1.50 | 1.81 | 0.179 | 1.16 | 1.23 |
| 3×10¹⁸ | −0.096 | 1.44 | 1.74 | 0.171 | 1.12 | 1.23 |
| 10¹⁹ | −0.064 | 1.37 | 1.65 | 0.162 | 1.06 | 1.21 |
| 3×10¹⁹ | −0.034 | 1.29 | 1.58 | 0.152 | 1.01 | 1.16 |
| 10²⁰ | +0.004 | 1.18 | 1.47 | 0.135 | 0.927 | 1.04 |
| 3×10²⁰ | +0.054 | 1.02 | 1.35 | 0.119 | 0.830 | 0.929 |
| 10²¹ | +0.158 | 0.525 | 0.755 | 0.137 | 0.472 | 0.576 |

For electrons at 600 K the rates were summed on a 15×11×9 mesh. Its first doping is so light that it stands for the pure crystal, and a negative one means electrons. AMSET printed:

```
Average conductivity (σ), Seebeck (S) and mobility (μ) results:
  conc [cm⁻³]    temp [K]    σ [S/m]    S [µV/K]    μ [cm²/Vs]
-------------  ----------  ---------  ----------  ------------
    -1.00e+15         600   1.83e-02   -1.08e+03           0.4
    -3.00e+17         600   2.00e+00   -7.39e+02           0.4
    -1.00e+18         600   6.60e+00   -6.36e+02           0.4
    -3.00e+18         600   1.95e+01   -5.42e+02           0.4
    -1.00e+19         600   6.37e+01   -4.39e+02           0.4
    -3.00e+19         600   1.85e+02   -3.46e+02           0.4
    -1.00e+20         600   5.87e+02   -2.43e+02           0.4
    -3.00e+20         600   1.57e+03   -1.50e+02           0.3
    -1.00e+21         600   3.22e+03   -4.39e+01           0.2
```

Without the dopants' scattering, the mobility that it returned for the pure crystal is, in cm²/(V s):

```
    0.52    -0.07    -0.03
   -0.07     0.66    -0.01
   -0.03    -0.01     0.07
```

Its mean is 0.421, and a coarser mesh of 11×9×7 gives 0.437. By how much the mobility falls as each cause's rates rise, the scattering is 95% by polar optical phonons, 5% by sound waves' deformation of the bands and under 1% by sound waves' piezoelectric fields. With a mass of 2.53 mₑ the time between collisions is τ = μm/e = 0.60 fs. The thermal speed √(3kT/m) is 1.0 Å/fs, so the free path is 0.63 Å. That is no more than an atomic spacing, so the Boltzmann equation has failed here, and the value shows only that the mobility is low. AMSET's two meshes together took 784 s on 16 CPUs (AMD EPYC).

| Electrons per cm³ | Fermi level into the band (eV) | μ xx | μ yy | μ zz | Mean μ | Mean without the dopants' scattering |
| --- | --- | --- | --- | --- | --- | --- |
| 3×10¹⁷ | −0.353 | 0.516 | 0.657 | 0.0738 | 0.416 | 0.420 |
| 10¹⁸ | −0.291 | 0.511 | 0.652 | 0.0731 | 0.412 | 0.420 |
| 3×10¹⁸ | −0.234 | 0.504 | 0.644 | 0.0721 | 0.407 | 0.420 |
| 10¹⁹ | −0.171 | 0.492 | 0.630 | 0.0705 | 0.397 | 0.418 |
| 3×10¹⁹ | −0.113 | 0.476 | 0.613 | 0.0688 | 0.386 | 0.412 |
| 10²⁰ | −0.045 | 0.448 | 0.585 | 0.0668 | 0.367 | 0.395 |
| 3×10²⁰ | +0.029 | 0.389 | 0.525 | 0.0651 | 0.326 | 0.353 |
| 10²¹ | +0.148 | 0.225 | 0.314 | 0.0631 | 0.201 | 0.225 |

For electrons at 900 K the rates were summed on a 15×11×9 mesh. Its first doping is so light that it stands for the pure crystal, and a negative one means electrons. AMSET printed:

```
Average conductivity (σ), Seebeck (S) and mobility (μ) results:
  conc [cm⁻³]    temp [K]    σ [S/m]    S [µV/K]    μ [cm²/Vs]
-------------  ----------  ---------  ----------  ------------
    -1.00e+15         900   1.21e-02   -1.09e+03           0.2
    -3.00e+17         900   1.03e+00   -7.70e+02           0.2
    -1.00e+18         900   3.41e+00   -6.66e+02           0.2
    -3.00e+18         900   1.02e+01   -5.72e+02           0.2
    -1.00e+19         900   3.33e+01   -4.68e+02           0.2
    -3.00e+19         900   9.73e+01   -3.74e+02           0.2
    -1.00e+20         900   3.07e+02   -2.70e+02           0.2
    -3.00e+20         900   8.18e+02   -1.75e+02           0.2
    -1.00e+21         900   1.77e+03   -6.82e+01           0.1
```

Without the dopants' scattering, the mobility that it returned for the pure crystal is, in cm²/(V s):

```
    0.26    -0.02    -0.02
   -0.02     0.34    -0.01
   -0.02    -0.01     0.05
```

Its mean is 0.216, and a coarser mesh of 11×9×7 gives 0.213. By how much the mobility falls as each cause's rates rise, the scattering is 95% by polar optical phonons, 4% by sound waves' deformation of the bands and under 1% by sound waves' piezoelectric fields. With a mass of 3.27 mₑ the time between collisions is τ = μm/e = 0.40 fs. The thermal speed √(3kT/m) is 1.1 Å/fs, so the free path is 0.45 Å. That is no more than an atomic spacing, so the Boltzmann equation has failed here, and the value shows only that the mobility is low. AMSET's two meshes together took 1025 s on 16 CPUs (AMD EPYC).

| Electrons per cm³ | Fermi level into the band (eV) | μ xx | μ yy | μ zz | Mean μ | Mean without the dopants' scattering |
| --- | --- | --- | --- | --- | --- | --- |
| 3×10¹⁷ | −0.567 | 0.257 | 0.338 | 0.0476 | 0.214 | 0.216 |
| 10¹⁸ | −0.473 | 0.256 | 0.336 | 0.0473 | 0.213 | 0.215 |
| 3×10¹⁸ | −0.388 | 0.254 | 0.334 | 0.0469 | 0.211 | 0.215 |
| 10¹⁹ | −0.294 | 0.249 | 0.328 | 0.0461 | 0.208 | 0.214 |
| 3×10¹⁹ | −0.208 | 0.242 | 0.320 | 0.0452 | 0.202 | 0.212 |
| 10²⁰ | −0.109 | 0.228 | 0.303 | 0.0441 | 0.192 | 0.204 |
| 3×10²⁰ | −0.010 | 0.199 | 0.268 | 0.0429 | 0.170 | 0.182 |
| 10²¹ | +0.132 | 0.124 | 0.169 | 0.0392 | 0.111 | 0.121 |

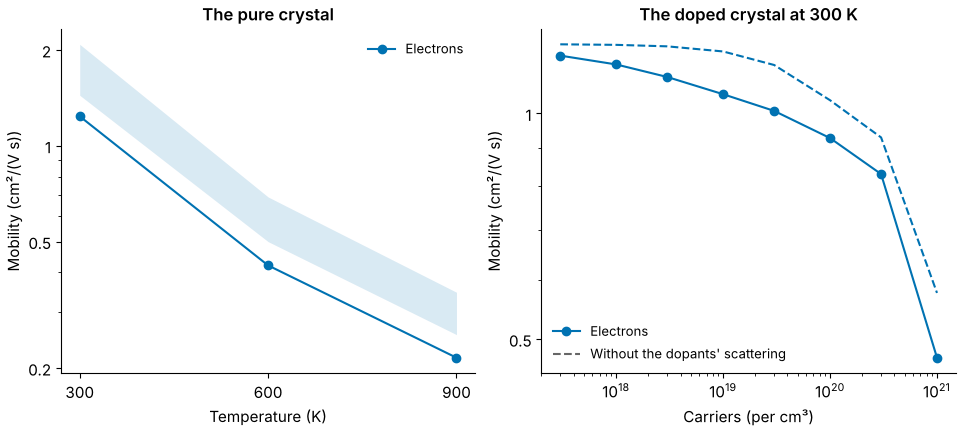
The mobility of electrons in ordering F1-1250 of KRbTlP3O9 (F1), from the Boltzmann equation with calculated scattering rates. Lines are means over the three directions, and the shading on the left runs from the worst direction to the best, leaving out any along which the mass is over 3 at 300 K. On the right each carrier comes from one singly charged dopant. The free path is too short for the Boltzmann equation for electrons at 300, 600 and 900 K.

#### Rates of scattering

A carrier can emit a polar phonon only once it has that much energy, so that rate steps up there. Dopants scatter slow carriers most.

At 300 K AMSET returned these rates for electrons, per ps, averaged over the states in each range of energy. The dopants' are for 10¹⁹ per cm³.

| Energy from the edge (eV) | States | Deformation | Dopants | Piezoelectric | Polar phonons |
| --- | --- | --- | --- | --- | --- |
| 0.005 | 74 | 28.0 | 206 | 11.3 | 356 |
| 0.014 | 100 | 37.6 | 149 | 6.83 | 329 |
| 0.024 | 102 | 34.8 | 75.8 | 3.85 | 372 |
| 0.034 | 86 | 32.9 | 49.6 | 2.81 | 1060 |
| 0.044 | 114 | 31.8 | 36.6 | 2.28 | 1180 |
| 0.054 | 96 | 30.9 | 28.3 | 1.90 | 1070 |
| 0.064 | 82 | 30.7 | 23.6 | 1.65 | 1020 |
| 0.072 | 100 | 29.9 | 19.1 | 1.45 | 977 |
| 0.082 | 106 | 29.9 | 18.0 | 1.36 | 933 |
| 0.092 | 100 | 30.8 | 16.3 | 1.27 | 924 |
| 0.102 | 118 | 32.0 | 16.1 | 1.22 | 903 |
| 0.112 | 112 | 32.8 | 15.9 | 1.18 | 907 |
| 0.121 | 120 | 35.2 | 18.2 | 1.25 | 932 |
| 0.131 | 140 | 39.4 | 25.4 | 1.46 | 914 |
| 0.141 | 172 | 44.5 | 37.8 | 2.33 | 879 |
| 0.150 | 186 | 52.1 | 66.3 | 3.98 | 871 |
| 0.161 | 194 | 49.2 | 42.8 | 2.50 | 945 |
| 0.170 | 164 | 46.4 | 35.6 | 2.21 | 1050 |
| 0.179 | 170 | 45.3 | 33.9 | 2.16 | 1110 |
| 0.189 | 180 | 44.8 | 34.7 | 2.13 | 1070 |
| 0.198 | 152 | 42.8 | 32.8 | 2.08 | 1050 |
| 0.208 | 182 | 41.3 | 26.9 | 1.81 | 1030 |
| 0.219 | 152 | 39.8 | 31.1 | 1.79 | 1040 |
| 0.227 | 170 | 40.2 | 34.3 | 2.01 | 1020 |

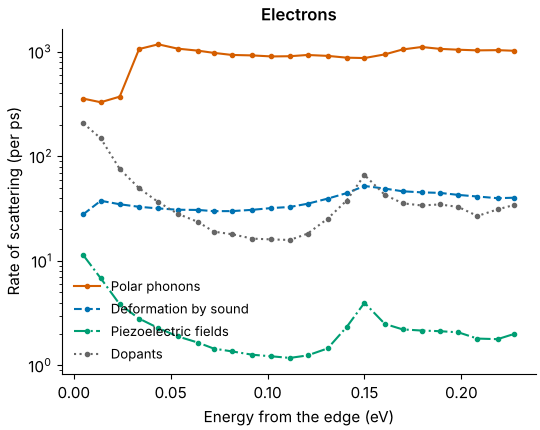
The rates at which electrons in ordering F1-1250 of KRbTlP3O9 (F1) are scattered at 300 K, by cause, averaged over the states at each energy. The dopants' rate is for the doping that the table gives.

#### The undoped crystal, and its dopants

A band holds carriers as N = 2(m kT/2πħ²)^(3/2) levels at its edge would, with m the density-of-states mass above. Heat then excites nᵢ = √(N_c N_v) exp(−E_g/2kT) of each kind. The gap is 5.348 + 2.653 = 8.001 eV, with the correction from the dielectric-dependent hybrid of r²SCAN, and is kept at its value for atoms at rest. Hybrids differ in how much exact exchange they mix in, and so in the gap. In the calculation of this polymorph's optics, HSE06 widens it by 6.074 − 5.283 = 0.791 eV. That would multiply nᵢ at 300 K by exp((2.653 − 0.791) eV/2kT), which is about 4.4×10¹⁵, and shows how uncertain nᵢ is.

| T (K) | N_c (per cm³) | N_v (per cm³) | E_g/2kT | nᵢ (per cm³) | Fermi level above the valence top (eV) |
| --- | --- | --- | --- | --- | --- |
| 300 | 1.24×10²⁰ | 6.86×10²⁰ | 154.75 | 1.81×10⁻⁴⁷ | 4.023 |
| 600 | 2.80×10²⁰ | 1.41×10²¹ | 77.38 | 1.56×10⁻¹³ | 4.043 |
| 900 | 4.66×10²⁰ | 2.03×10²¹ | 51.58 | 0.0384 | 4.058 |

A singly charged acceptor that kept the band's shape would hold one of its holes as a hydrogen atom does. With the mean static permittivity of 7.769, it is bound by 13.606 eV × 20.3/7.769² = 4570 meV, at a radius of 0.529 Å × 7.769/20.3 = 0.20 Å. That is under 5 Å, too small for this picture, so the real level depends on the dopant and is likely to be deep.

A singly charged donor that kept the band's shape would hold one of its electrons as a hydrogen atom does. With the mean static permittivity of 7.769, it is bound by 13.606 eV × 2.09/7.769² = 472 meV, at a radius of 0.529 Å × 7.769/2.09 = 2.0 Å. That is under 5 Å, too small for this picture, so the real level depends on the dopant and is likely to be deep.

Doping fills the band, which moves the absorption edge up once the Fermi level is inside it, and the free carriers reflect light below their plasma energy ħ√((σ/τ)/(ε_vac ε∞)), where ε_vac is the vacuum's permittivity. Carriers with a mass over 3 are left out. With a mean ε∞ of 2.65, at 300 K:

| Carriers | Per cm³ | Fermi level into the band (eV) | Mean σ/τ (10¹⁶ S/(m s)) | Plasma energy (eV) |
| --- | --- | --- | --- | --- |
| electrons | 10¹⁸ | −0.125 | 1.35 | 0.0158 |
| electrons | 10¹⁹ | −0.064 | 13.4 | 0.0499 |
| electrons | 10²⁰ | +0.004 | 133 | 0.157 |
| electrons | 10²¹ | +0.159 | 812 | 0.388 |

#### The Hall effect

With one kind of carrier alone, a Hall measurement gives n/r in place of the carriers' density n. With one time between collisions, the factor r is 1 for a single parabolic band, and departs from it where bands are warped or where light and heavy carriers conduct together. The sums were taken on a mesh of 75×49×45. For each carrier, S is the sum of v²(−∂f/∂E) along an axis, in 1/mₑ, and A is that of the slopes times the band's curvature in the plane of two axes, in 1/mₑ². For a field along axis 3, r₃ = A₁₂/(S₁S₂), and likewise for the others. None is given where the carriers would have to move along an axis with a mass over 3, since they would hop. A time that changes with energy would raise r. The fit and these sums took 11 s on 16 CPUs (AMD EPYC).

For electrons, axes 1, 2 and 3 lie along [−1 1 0], [2 1 0] and [0 0 1].

| T (K) | Per cm³ | S₁ | S₂ | S₃ | A₂₃ | A₁₃ | A₁₂ | r₃ |
| --- | --- | --- | --- | --- | --- | --- | --- | --- |
| 300 | 10¹⁷ | 0.8139 | 0.5515 | 0.06820 | 0.01459 | 0.05376 | 0.4358 | 0.97 |
| 300 | 10¹⁹ | 0.8128 | 0.5512 | 0.06783 | 0.01424 | 0.05325 | 0.4346 | 0.97 |
| 300 | 10²⁰ | 0.7997 | 0.5476 | 0.06495 | 0.01123 | 0.04861 | 0.4210 | 0.96 |
| 600 | 10¹⁷ | 0.6510 | 0.4677 | 0.06732 | 0.003633 | 0.03236 | 0.2903 | 0.96 |
| 600 | 10¹⁹ | 0.6485 | 0.4664 | 0.06730 | 0.003461 | 0.03202 | 0.2880 | 0.96 |
| 600 | 10²⁰ | 0.6238 | 0.4535 | 0.06735 | 0.001948 | 0.02898 | 0.2662 | 0.94 |
| 900 | 10¹⁷ | 0.4853 | 0.3665 | 0.06658 | 3.355×10⁻⁴ | 0.01981 | 0.1807 | 1.02 |
| 900 | 10¹⁹ | 0.4830 | 0.3652 | 0.06657 | 2.680×10⁻⁴ | 0.01961 | 0.1790 | 1.02 |
| 900 | 10²⁰ | 0.4617 | 0.3525 | 0.06656 | −2.993×10⁻⁴ | 0.01783 | 0.1639 | 1.01 |

### Ordering F1-287

#### The bands

The cell, in Å, is the one relaxed in r²SCAN+rVV10, with 60 atoms. Tensors below are in its Cartesian frame, directions in square brackets are the nearest short multiples of its vectors, within 8°, and k-points are fractions of its reciprocal vectors.

```
    7.5424    -0.0318     0.0204
    0.5815    10.4117     0.0319
    1.1661     0.7966    11.8357
```

The density was found in r²SCAN without spin–orbit coupling, in VASP, with plane waves to 500 eV on a 4×3×3 mesh. rVV10, which serves the forces, is left out. The density didn't settle in the first tries, of 12 and 35 steps, which the time below includes. The energy was then minimised directly in 30 steps, and the iterations shown are a restart from those orbitals.

VASP printed these iterations, with the energy, its change and the residuals:

```
       N       E                     dE             d eps       ncg     rms          rms(c)
DAV:   1    -0.772884870467E+03   -0.77288E+03   -0.46359E-05  6984   0.384E-02    0.623E-03
DAV:   2    -0.772884871032E+03   -0.56522E-06   -0.14349E-05  7408   0.260E-02    0.758E-03
DAV:   3    -0.772884871921E+03   -0.88895E-06   -0.89632E-06  7384   0.176E-02    0.124E-02
DAV:   4    -0.772884872463E+03   -0.54192E-06   -0.64448E-06  7392   0.167E-02    0.142E-02
DAV:   5    -0.772884872962E+03   -0.49928E-06   -0.51699E-06  7360   0.137E-02
   1 F= -.77288487E+03 E0= -.77288487E+03  d E =-.182577E-51
```

Transport needs the bands' slopes within a few kT of each edge, which a uniform mesh smooths over where a valley is narrow. So the levels were found on a 6×4×4 mesh. No band bends sharply enough near an edge to need a finer spacing there. The mesh has 52 distinct k-points. 21 valence and 8 conduction bands come within 1.2 eV of the edges, and BoltzTraP2 fitted each by a Fourier series that reaches 87 Å in real space. The density, the levels and the fit took 11431 s on 16 CPUs (AMD EPYC).

These are the levels in eV that VASP returned at those k-points, beginning with the nearest to either edge. V1 is the highest valence level and C1 the lowest conduction level.

| k | V3 | V2 | V1 | C1 | C2 | C3 |
| --- | --- | --- | --- | --- | --- | --- |
| (0.5, 0.5, 0.5) | 1.1838 | 1.3305 | 1.3951 | 6.6958 | 7.0505 | 7.2980 |
| (0, 0, 0.5) | 1.2240 | 1.2527 | 1.4715 | 7.0348 | 7.1567 | 7.2977 |
| (0, 0, 0.25) | 1.2323 | 1.2728 | 1.4628 | 6.9795 | 7.1954 | 7.2781 |
| (0, 0.25, 0.5) | 1.2315 | 1.2453 | 1.4576 | 7.0199 | 7.1124 | 7.3018 |
| (0.167, 0, 0.5) | 1.2276 | 1.2704 | 1.4566 | 6.9006 | 7.2067 | 7.3058 |
| (0, 0, 0) | 1.2371 | 1.2962 | 1.4522 | 6.9484 | 7.1890 | 7.2609 |
| (0.167, 0, 0.25) | 1.2555 | 1.2675 | 1.4511 | 6.8464 | 7.2080 | 7.3308 |
| (0, 0.25, 0.25) | 1.2315 | 1.2654 | 1.4501 | 6.9873 | 7.0955 | 7.3072 |
| (0.5, 0.5, 0.25) | 1.1961 | 1.3234 | 1.4004 | 6.7177 | 7.0217 | 7.2616 |
| (0, 0.25, −0.25) | 1.2376 | 1.2666 | 1.4476 | 7.0033 | 7.1122 | 7.2843 |
| (0.167, −0.25, 0.5) | 1.2330 | 1.2715 | 1.4476 | 6.9008 | 7.1501 | 7.3284 |
| (0.167, 0, −0.25) | 1.2315 | 1.2945 | 1.4466 | 6.9591 | 7.1446 | 7.3028 |
| (0.5, 0.25, 0.5) | 1.2077 | 1.3221 | 1.4100 | 6.7243 | 7.0525 | 7.2979 |
| (0, 0.5, 0.5) | 1.2281 | 1.2490 | 1.4419 | 6.9913 | 7.0919 | 7.2918 |
| (0.167, −0.25, 0.25) | 1.2400 | 1.2863 | 1.4394 | 6.8615 | 7.1593 | 7.3393 |
| (0.167, −0.25, −0.25) | 1.2356 | 1.2867 | 1.4393 | 6.9390 | 7.1309 | 7.3205 |
| (0.167, 0, 0) | 1.2470 | 1.3037 | 1.4391 | 6.8839 | 7.1753 | 7.3056 |
| (0.167, 0.25, 0.5) | 1.2208 | 1.2633 | 1.4390 | 6.8712 | 7.1385 | 7.2757 |
| (0, 0.25, 0) | 1.2367 | 1.2883 | 1.4383 | 6.9861 | 7.0657 | 7.2901 |
| (0.167, 0.25, 0.25) | 1.2456 | 1.2573 | 1.4360 | 6.8458 | 7.0679 | 7.3341 |
| (0, 0.5, 0.25) | 1.2420 | 1.2536 | 1.4337 | 6.9808 | 7.0703 | 7.2894 |
| (0.333, 0.5, 0.5) | 1.1999 | 1.3100 | 1.4042 | 6.7345 | 7.0753 | 7.2975 |
| (0.333, 0, 0.5) | 1.2268 | 1.3044 | 1.4303 | 6.7827 | 7.1175 | 7.3226 |
| (0.167, −0.25, 0) | 1.2408 | 1.3043 | 1.4293 | 6.8966 | 7.1223 | 7.3392 |
| (0.167, 0.25, −0.25) | 1.2359 | 1.2803 | 1.4288 | 6.9140 | 7.0822 | 7.3103 |
| (0.167, 0.5, 0.5) | 1.2198 | 1.2717 | 1.4278 | 6.8681 | 7.1079 | 7.2880 |
| (0.5, 0.5, 0) | 1.2105 | 1.3148 | 1.4054 | 6.7412 | 7.0040 | 7.2446 |
| (0.333, 0, 0.25) | 1.2426 | 1.3098 | 1.4256 | 6.7839 | 7.0810 | 7.3117 |
| (0.167, 0.25, 0) | 1.2504 | 1.2835 | 1.4246 | 6.8850 | 7.0223 | 7.3600 |
| (0, 0.5, 0) | 1.2450 | 1.2695 | 1.4240 | 6.9756 | 7.0339 | 7.2995 |
| (0.333, −0.25, 0.5) | 1.2249 | 1.3104 | 1.4233 | 6.7659 | 7.1122 | 7.3286 |
| (0.167, 0.5, 0.25) | 1.2312 | 1.2750 | 1.4232 | 6.8522 | 7.0564 | 7.3204 |
| (0.333, 0, −0.25) | 1.2300 | 1.3199 | 1.4225 | 6.8161 | 7.1164 | 7.3265 |
| (0.5, 0.25, 0.25) | 1.2158 | 1.3185 | 1.4116 | 6.7452 | 7.0255 | 7.2970 |
| (0.333, 0.5, 0.25) | 1.2141 | 1.3066 | 1.4056 | 6.7456 | 7.0153 | 7.2951 |
| (0.167, 0.5, −0.25) | 1.2400 | 1.2710 | 1.4207 | 6.8902 | 7.0794 | 7.3284 |
| (0.333, −0.25, −0.25) | 1.2316 | 1.3114 | 1.4204 | 6.7944 | 7.1144 | 7.3355 |
| (0.5, 0, 0.5) | 1.2212 | 1.3236 | 1.4190 | 6.7568 | 7.0527 | 7.3128 |
| (0.5, 0.25, −0.25) | 1.2135 | 1.3355 | 1.4030 | 6.7500 | 7.0345 | 7.2680 |
| (0.333, 0.25, 0.5) | 1.2076 | 1.2959 | 1.4153 | 6.7501 | 7.0739 | 7.2935 |
| (0.333, 0, 0) | 1.2431 | 1.3285 | 1.4160 | 6.8179 | 7.0790 | 7.3081 |
| (0.333, 0.25, 0.25) | 1.2277 | 1.2915 | 1.4160 | 6.7592 | 7.0081 | 7.3107 |
| (0.333, −0.25, 0.25) | 1.2304 | 1.3239 | 1.4159 | 6.7735 | 7.0740 | 7.3109 |
| (0.167, 0.5, 0) | 1.2494 | 1.2761 | 1.4152 | 6.8797 | 7.0174 | 7.3619 |
| (0.5, 0, 0.25) | 1.2270 | 1.3323 | 1.4136 | 6.7820 | 7.0341 | 7.3016 |
| (0.333, −0.25, 0) | 1.2367 | 1.3262 | 1.4119 | 6.8039 | 7.0764 | 7.3005 |
| (0.333, 0.5, −0.25) | 1.2158 | 1.3051 | 1.4048 | 6.7588 | 7.0548 | 7.3197 |
| (0.333, 0.25, 0) | 1.2370 | 1.3070 | 1.4085 | 6.7892 | 6.9965 | 7.3015 |
| (0.333, 0.25, −0.25) | 1.2201 | 1.3109 | 1.4078 | 6.7777 | 7.0608 | 7.3038 |
| (0.333, 0.5, 0) | 1.2318 | 1.2993 | 1.4064 | 6.7726 | 7.0011 | 7.2879 |
| (0.5, 0, 0) | 1.2317 | 1.3436 | 1.4061 | 6.8084 | 7.0242 | 7.2940 |
| (0.5, 0.25, 0) | 1.2219 | 1.3313 | 1.4049 | 6.7721 | 7.0179 | 7.2641 |

BoltzTraP2 returned 1.4715 eV for the valence band's top and 6.6959 eV for the conduction band's bottom. Their difference is a gap of 5.224 eV, against 5.205 eV in the run that relaxed the cell, which had rVV10 and other settings. A semilocal gap is too narrow, and a hybrid functional widens it by mixing in exact exchange. In separate runs in our DFT code, the dielectric-dependent hybrid of r²SCAN made this state's gap 2.606 eV wider than r²SCAN did, so for transport the two sides were moved that much further apart. That matters only for carriers that heat excites across it, and leaves the masses as they are.

A series can swing between its points, so 40 further k-points beside the edges were calculated and kept out of the fit:

| k | V1 calculated | V1 fitted | C1 calculated | C1 fitted |
| --- | --- | --- | --- | --- |
| (0.012, −0.007, 0.011) | 1.4522 | 1.4522 | 6.9475 | 6.9478 |
| (0.009, 0.039, −0.028) | 1.4519 | 1.4518 | 6.9510 | 6.9512 |
| (−0.032, 0.024, 0.071) | 1.4526 | 1.4526 | 6.9570 | 6.9546 |
| (−0.059, 0.102, −0.057) | 1.4493 | 1.4491 | 6.9359 | 6.9437 |
| (0.012, −0.007, 0.261) | 1.4636 | 1.4635 | 6.9720 | 6.9763 |
| (0.009, 0.039, 0.222) | 1.4610 | 1.4610 | 6.9637 | 6.9677 |
| (−0.032, 0.024, 0.321) | 1.4658 | 1.4658 | 7.0270 | 7.0099 |
| (−0.059, 0.102, 0.193) | 1.4552 | 1.4553 | 6.9995 | 6.9863 |
| (0.012, −0.007, −0.489) | 1.4714 | 1.4714 | 7.0348 | 7.0341 |
| (0.009, 0.039, 0.472) | 1.4709 | 1.4709 | 7.0282 | 7.0309 |
| (−0.032, 0.024, −0.429) | 1.4702 | 1.4702 | 7.0041 | 7.0150 |
| (−0.059, 0.102, 0.443) | 1.4672 | 1.4672 | 7.0365 | 7.0188 |
| (0.012, 0.243, −0.489) | 1.4577 | 1.4577 | 7.0148 | 7.0189 |
| (0.009, 0.289, 0.472) | 1.4538 | 1.4537 | 7.0064 | 7.0107 |
| (−0.032, 0.274, −0.429) | 1.4545 | 1.4546 | 7.0130 | 7.0091 |
| (−0.059, 0.352, 0.443) | 1.4476 | 1.4474 | 7.0073 | 6.9913 |
| (0.178, −0.007, −0.489) | 1.4548 | 1.4548 | 6.8933 | 6.8925 |
| (0.175, 0.039, 0.472) | 1.4541 | 1.4542 | 6.8800 | 6.8786 |
| (0.135, 0.024, −0.429) | 1.4591 | 1.4589 | 6.9584 | 6.9564 |
| (0.108, 0.102, 0.443) | 1.4606 | 1.4607 | 6.9273 | 6.9399 |
| (0.345, 0.493, −0.489) | 1.4028 | 1.4028 | 6.7288 | 6.7292 |
| (0.342, −0.461, 0.472) | 1.4046 | 1.4048 | 6.7322 | 6.7320 |
| (0.301, −0.476, −0.429) | 1.4088 | 1.4088 | 6.7599 | 6.7590 |
| (0.274, −0.398, 0.443) | 1.4173 | 1.4175 | 6.7778 | 6.7752 |
| (−0.488, 0.243, −0.489) | 1.4106 | 1.4106 | 6.7267 | 6.7265 |
| (−0.491, 0.289, 0.472) | 1.4080 | 1.4079 | 6.7176 | 6.7175 |
| (0.468, 0.274, −0.429) | 1.4060 | 1.4056 | 6.7223 | 6.7230 |
| (0.441, 0.352, 0.443) | 1.4037 | 1.4028 | 6.7085 | 6.7101 |
| (−0.488, 0.493, 0.011) | 1.4054 | 1.4054 | 6.7414 | 6.7414 |
| (−0.491, −0.461, −0.028) | 1.4056 | 1.4053 | 6.7415 | 6.7416 |
| (0.468, −0.476, 0.071) | 1.4046 | 1.4046 | 6.7407 | 6.7404 |
| (0.441, −0.398, −0.057) | 1.4069 | 1.4059 | 6.7510 | 6.7509 |
| (−0.488, 0.493, 0.261) | 1.4004 | 1.4003 | 6.7164 | 6.7164 |
| (−0.491, −0.461, 0.222) | 1.3999 | 1.4005 | 6.7232 | 6.7231 |
| (0.468, −0.476, 0.321) | 1.3977 | 1.3983 | 6.7097 | 6.7099 |
| (0.441, −0.398, 0.193) | 1.4007 | 1.4019 | 6.7378 | 6.7373 |
| (−0.488, 0.493, −0.489) | 1.3951 | 1.3952 | 6.6961 | 6.6961 |
| (−0.491, −0.461, 0.472) | 1.3954 | 1.3956 | 6.6970 | 6.6971 |
| (0.468, −0.476, −0.429) | 1.3967 | 1.3966 | 6.6998 | 6.6999 |
| (0.441, −0.398, 0.443) | 1.3996 | 1.4003 | 6.7087 | 6.7087 |

Over all the bands, weighted by how near each level is to its edge, the root mean square miss is 1.6 meV. The series doesn't overshoot the calculated edges.

#### Valleys and band edges

A valley is a minimum of a band's distance from the gap. Minima with a barrier of under 15 meV between them count as one valley, which is placed at a point of symmetry if it holds one, and its depth is that of its lowest point. These lie within 0.3 eV of their edge. Copies are those that symmetry makes, less any that are joined in that way, and more copies or bands hold more carriers at the same energy.

| Carriers | k | Depth (eV) | Copies | Bands |
| --- | --- | --- | --- | --- |
| holes | (0, 0, 0.5) | 0.000 | 1 | 1 |
| holes | (0.5, 0, 0) | 0.128 | 1 | 1 |
| holes | (0, 0.5, 0) | 0.213 | 1 | 1 |
| electrons | (0.5, 0.5, 0.5) | 0.000 | 1 | 1 |
| electrons | (0.312, 0.361, 0.083) | 0.280 | 2 | 1 |

The highest valence band is 0.08 eV wide among the calculated points, and the lowest conduction band 0.34 eV.

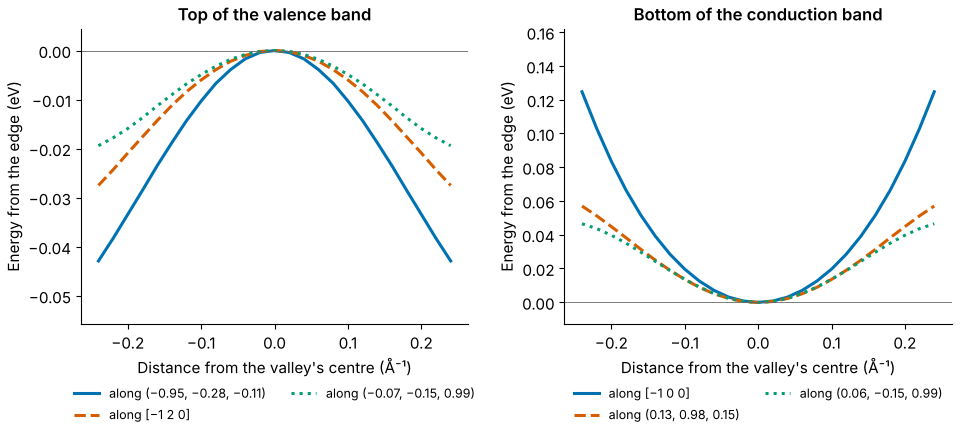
The interpolated bands of ordering F1-287 of KRbTlP3O9 (F1) near each edge, in r²SCAN, along the three principal axes of that side's conductivity. Thick lines are the band at the edge, and thin ones any of the next three that come into view. The two panels have their own scales.

The band at the holes' edge, in eV from that edge, through k = (0, 0, 0.5):

| Distance (Å⁻¹) | Along (−0.95, −0.28, −0.11) | Along [−1 2 0] | Along (−0.07, −0.15, 0.99) |
| --- | --- | --- | --- |
| −0.24 | −0.0429 | −0.0275 | −0.0194 |
| −0.22 | −0.0383 | −0.0243 | −0.0178 |
| −0.20 | −0.0334 | −0.0209 | −0.0159 |
| −0.18 | −0.0285 | −0.0176 | −0.0137 |
| −0.16 | −0.0235 | −0.0143 | −0.0113 |
| −0.14 | −0.0188 | −0.0112 | −0.0090 |
| −0.12 | −0.0143 | −0.0084 | −0.0068 |
| −0.10 | −0.0103 | −0.0060 | −0.0049 |
| −0.08 | −0.0067 | −0.0039 | −0.0032 |
| −0.06 | −0.0039 | −0.0022 | −0.0018 |
| −0.04 | −0.0017 | −0.0010 | −0.0008 |
| −0.02 | −0.0004 | −0.0002 | −0.0002 |
| 0.00 | 0.0000 | 0.0000 | 0.0000 |
| 0.02 | −0.0004 | −0.0002 | −0.0002 |
| 0.04 | −0.0017 | −0.0010 | −0.0008 |
| 0.06 | −0.0039 | −0.0022 | −0.0018 |
| 0.08 | −0.0067 | −0.0039 | −0.0032 |
| 0.10 | −0.0103 | −0.0060 | −0.0049 |
| 0.12 | −0.0143 | −0.0084 | −0.0068 |
| 0.14 | −0.0188 | −0.0112 | −0.0090 |
| 0.16 | −0.0235 | −0.0143 | −0.0113 |
| 0.18 | −0.0285 | −0.0176 | −0.0137 |
| 0.20 | −0.0334 | −0.0209 | −0.0159 |
| 0.22 | −0.0383 | −0.0243 | −0.0178 |
| 0.24 | −0.0429 | −0.0275 | −0.0194 |

Its rise is its mean move away from the gap at ±0.04 Å⁻¹, and a parabola has m/mₑ = 3.81 eV Å² × k² over that rise. These masses are the fitted series' at this one point, and the next section's average over all the warm carriers. A rise that is smaller than the fit's miss of 1.6 meV gives only a rough one.

| Along | Rise (meV) | Mass (mₑ) |
| --- | --- | --- |
| (−0.95, −0.28, −0.11) | 1.70 | 3.6 |
| [−1 2 0] | 1.00 | 6.1 |
| (−0.07, −0.15, 0.99) | 0.80 | 7.6 |

The band at the electrons' edge, in eV from that edge, through k = (0.5, 0.5, 0.5):

| Distance (Å⁻¹) | Along [−1 0 0] | Along (0.13, 0.98, 0.15) | Along (0.06, −0.15, 0.99) |
| --- | --- | --- | --- |
| −0.24 | 0.1247 | 0.0570 | 0.0465 |
| −0.22 | 0.1030 | 0.0512 | 0.0436 |
| −0.20 | 0.0835 | 0.0448 | 0.0397 |
| −0.18 | 0.0664 | 0.0382 | 0.0350 |
| −0.16 | 0.0517 | 0.0314 | 0.0297 |
| −0.14 | 0.0391 | 0.0249 | 0.0242 |
| −0.12 | 0.0284 | 0.0189 | 0.0187 |
| −0.10 | 0.0196 | 0.0135 | 0.0136 |
| −0.08 | 0.0125 | 0.0088 | 0.0090 |
| −0.06 | 0.0070 | 0.0050 | 0.0052 |
| −0.04 | 0.0030 | 0.0022 | 0.0023 |
| −0.02 | 0.0007 | 0.0004 | 0.0005 |
| 0.00 | −0.0001 | −0.0001 | −0.0001 |
| 0.02 | 0.0007 | 0.0004 | 0.0005 |
| 0.04 | 0.0030 | 0.0022 | 0.0023 |
| 0.06 | 0.0070 | 0.0050 | 0.0052 |
| 0.08 | 0.0125 | 0.0088 | 0.0090 |
| 0.10 | 0.0196 | 0.0135 | 0.0136 |
| 0.12 | 0.0284 | 0.0189 | 0.0187 |
| 0.14 | 0.0391 | 0.0249 | 0.0242 |
| 0.16 | 0.0517 | 0.0314 | 0.0297 |
| 0.18 | 0.0664 | 0.0382 | 0.0350 |
| 0.20 | 0.0835 | 0.0448 | 0.0397 |
| 0.22 | 0.1030 | 0.0512 | 0.0436 |
| 0.24 | 0.1247 | 0.0570 | 0.0465 |

Its rises and masses are found in the same way.

| Along | Rise (meV) | Mass (mₑ) |
| --- | --- | --- |
| [−1 0 0] | 3.10 | 2.0 |
| (0.13, 0.98, 0.15) | 2.30 | 2.7 |
| (0.06, −0.15, 0.99) | 2.40 | 2.5 |

#### Effective masses

The mass that counts for conduction averages over every valley and band that the carriers occupy. With one time τ between collisions, σ = ne²τ/m, so the calculated σ/τ and n give the tensor 1/m without any knowledge of τ.

For holes at 300 K, BoltzTraP2 returned these densities and conductivities, with σ/τ in 10¹⁶ S/(m s):

| Fermi level into the band (eV) | Holes per cm³ | xx | xy | xz | yy | yz | zz |
| --- | --- | --- | --- | --- | --- | --- | --- |
| −0.270 | 1.38×10¹⁶ | 0.0029 | 0.0003 | 0.0002 | 0.0018 | 0.0002 | 0.0009 |
| −0.250 | 2.99×10¹⁶ | 0.0063 | 0.0007 | 0.0004 | 0.0040 | 0.0004 | 0.0020 |
| −0.230 | 6.49×10¹⁶ | 0.0137 | 0.0016 | 0.0009 | 0.0086 | 0.0008 | 0.0044 |
| −0.210 | 1.41×10¹⁷ | 0.0296 | 0.0034 | 0.0020 | 0.0187 | 0.0017 | 0.0096 |
| −0.190 | 3.05×10¹⁷ | 0.0642 | 0.0073 | 0.0042 | 0.0404 | 0.0037 | 0.0207 |
| −0.170 | 6.60×10¹⁷ | 0.1392 | 0.0159 | 0.0092 | 0.0876 | 0.0080 | 0.0449 |
| −0.150 | 1.43×10¹⁸ | 0.3014 | 0.0344 | 0.0199 | 0.1897 | 0.0173 | 0.0972 |
| −0.130 | 3.10×10¹⁸ | 0.6519 | 0.0744 | 0.0430 | 0.4102 | 0.0375 | 0.2100 |
| −0.110 | 6.70×10¹⁸ | 1.4062 | 0.1602 | 0.0926 | 0.8846 | 0.0807 | 0.4526 |
| −0.090 | 1.44×10¹⁹ | 3.0163 | 0.3423 | 0.1978 | 1.8956 | 0.1730 | 0.9690 |
| −0.070 | 3.09×10¹⁹ | 6.3940 | 0.7197 | 0.4157 | 4.0102 | 0.3661 | 2.0453 |
| −0.050 | 6.53×10¹⁹ | 13.2260 | 1.4636 | 0.8450 | 8.2602 | 0.7545 | 4.1937 |

Between those rows, the 1.0×10¹⁷ holes per cm³ of a net doping of 10¹⁷ have this σ/τ, in the same unit:

```
    0.021084     0.002409     0.001393
    0.002409     0.013274     0.001212
    0.001393     0.001212     0.006799
```

Dividing by ne²/mₑ = 0.2818, also in that unit, gives 1/m in 1/mₑ:

```
    0.07482     0.00855     0.00494
    0.00855     0.04711     0.00430
    0.00494     0.00430     0.02413
```

Its principal masses are 13 along (0.95, 0.28, 0.11), 22 along [−1 2 0] and over 30 along (−0.07, −0.15, 0.99). The conductivity mass of grains side by side is their harmonic mean, 20.5 mₑ. The Fermi level lies 0.219 eV from the edge, inside the gap, where one parabolic band of free electrons would hold 5.29×10¹⁵ per cm³. The density-of-states mass is therefore (1.00×10¹⁷/5.29×10¹⁵)^(2/3) = 7.09 mₑ.

With four different tenths of the k-points left out of the fit, though never the two at the edges, the conductivity mass is 20.66, 20.74, 20.80 and 20.56. Its largest change, 0.26 mₑ, is taken as the error from the sampling.

For electrons at 300 K, BoltzTraP2 returned these densities and conductivities, with σ/τ in 10¹⁶ S/(m s):

| Fermi level into the band (eV) | Electrons per cm³ | xx | xy | xz | yy | yz | zz |
| --- | --- | --- | --- | --- | --- | --- | --- |
| −0.240 | 1.17×10¹⁶ | 0.0156 | −0.0011 | −0.0008 | 0.0063 | 0.0002 | 0.0053 |
| −0.220 | 2.53×10¹⁶ | 0.0338 | −0.0024 | −0.0016 | 0.0137 | 0.0005 | 0.0116 |
| −0.200 | 5.49×10¹⁶ | 0.0734 | −0.0053 | −0.0035 | 0.0296 | 0.0011 | 0.0251 |
| −0.180 | 1.19×10¹⁷ | 0.1590 | −0.0114 | −0.0077 | 0.0641 | 0.0023 | 0.0543 |
| −0.160 | 2.58×10¹⁷ | 0.3445 | −0.0247 | −0.0166 | 0.1390 | 0.0050 | 0.1177 |
| −0.140 | 5.58×10¹⁷ | 0.7461 | −0.0535 | −0.0361 | 0.3009 | 0.0108 | 0.2548 |
| −0.120 | 1.21×10¹⁸ | 1.6147 | −0.1158 | −0.0781 | 0.6506 | 0.0233 | 0.5509 |
| −0.100 | 2.61×10¹⁸ | 3.4880 | −0.2499 | −0.1690 | 1.4028 | 0.0504 | 1.1876 |
| −0.080 | 5.62×10¹⁸ | 7.5048 | −0.5363 | −0.3651 | 3.0063 | 0.1085 | 2.5443 |
| −0.060 | 1.20×10¹⁹ | 16.0143 | −1.1384 | −0.7855 | 6.3615 | 0.2319 | 5.3802 |
| −0.040 | 2.51×10¹⁹ | 33.6118 | −2.3633 | −1.6752 | 13.1209 | 0.4879 | 11.0837 |
| −0.020 | 5.12×10¹⁹ | 68.4136 | −4.7044 | −3.5094 | 25.7938 | 0.9959 | 21.7549 |
| 0.000 | 9.90×10¹⁹ | 132.4120 | −8.7255 | −7.1006 | 46.7857 | 1.9260 | 39.4572 |

Between those rows, the 1.0×10¹⁷ electrons per cm³ of a net doping of 10¹⁷ have this σ/τ, in the same unit:

```
    0.133638    -0.009593    -0.006455
   -0.009593     0.053924     0.001930
   -0.006455     0.001930     0.045666
```

Dividing by ne²/mₑ = 0.2818, also in that unit, gives 1/m in 1/mₑ:

```
    0.47424    -0.03404    -0.02291
   -0.03404     0.19136     0.00685
   -0.02291     0.00685     0.16205
```

Its principal masses are 2.1 along [1 0 0], 5.3 along (0.13, 0.98, 0.15) and 6.3 along (0.06, −0.15, 0.99). The conductivity mass of grains side by side is their harmonic mean, 3.62 mₑ. The Fermi level lies 0.184 eV from the edge, inside the gap, where one parabolic band of free electrons would hold 2.00×10¹⁶ per cm³. The density-of-states mass is therefore (1.00×10¹⁷/2.00×10¹⁶)^(2/3) = 2.93 mₑ.

With four different tenths of the k-points left out of the fit, though never the two at the edges, the conductivity mass is 3.621, 3.620, 3.599 and 3.651. Its largest change, 0.027 mₑ, is taken as the error from the sampling. BoltzTraP2's four fits and sums, for both carriers, took 7 s on 4 CPUs (AMD EPYC).

Hotter carriers reach further from the edge, where a band is no longer a parabola and other valleys begin:

| Carriers | T (K) | Lightest | Middle | Heaviest | Conductivity mass | Density-of-states mass |
| --- | --- | --- | --- | --- | --- | --- |
| holes | 300 | 12.8 | 22.2 | over 30 | 20.5 | 7.09 |
| holes | 600 | 25.1 | over 30 | over 30 | over 30 | 6.01 |
| holes | 900 | over 30 | over 30 | over 30 | over 30 | 5.25 |
| electrons | 300 | 2.08 | 5.32 | 6.26 | 3.62 | 2.93 |
| electrons | 600 | 2.10 | 9.78 | 10.6 | 4.46 | 2.83 |
| electrons | 900 | 2.31 | 13.2 | 14.7 | 5.20 | 2.61 |

#### Polarons

A carrier in a polar crystal polarises the ions round it, and drags that cloud along. The coupling comes from the gap between the electronic permittivity ε∞ and the static one ε₀, which were calculated with the infrared response:

```
    2.653     0.004     0.010
    0.004     2.628     0.007
    0.010     0.007     2.668
```

```
    7.583    -0.552     0.624
   -0.552     7.697     0.360
    0.624     0.360     7.373
```

For long waves along x, y and z the longitudinal modes are the zeros of ε(ω), and each contributes a part of 1/ε∞ − 1/ε₀, here divided by three for the mean over the directions. The strongest are:

| Wave along | Energy (meV) | Frequency (THz) | Part of 1/ε∞ − 1/ε₀ |
| --- | --- | --- | --- |
| z | 21.7 | 5.25 | 0.0179 |
| x | 18.8 | 4.55 | 0.0170 |
| y | 64.3 | 15.56 | 0.0123 |
| y | 111.5 | 26.96 | 0.0091 |
| y | 67.1 | 16.23 | 0.0089 |
| y | 17.9 | 4.33 | 0.0077 |
| x | 61.0 | 14.76 | 0.0074 |
| x | 160.9 | 38.90 | 0.0072 |
| z | 137.6 | 33.27 | 0.0059 |
| z | 19.3 | 4.66 | 0.0058 |
| y | 160.3 | 38.75 | 0.0056 |
| y | 17.2 | 4.16 | 0.0054 |
| z | 21.9 | 5.31 | 0.0053 |
| x | 108.3 | 26.19 | 0.0047 |
| y | 25.1 | 6.06 | 0.0043 |
| x | 67.1 | 16.22 | 0.0042 |
| z | 68.2 | 16.50 | 0.0040 |
| x | 24.9 | 6.02 | 0.0037 |
| z | 159.4 | 38.55 | 0.0035 |
| x | 22.5 | 5.44 | 0.0033 |
| x | 17.2 | 4.17 | 0.0032 |
| z | 54.4 | 13.14 | 0.0027 |
| x | 133.7 | 32.32 | 0.0025 |
| y | 16.4 | 3.98 | 0.0025 |
| x | 19.8 | 4.78 | 0.0024 |
| z | 123.5 | 29.87 | 0.0024 |
| y | 7.6 | 1.83 | 0.0023 |
| z | 20.8 | 5.03 | 0.0022 |
| y | 22.5 | 5.44 | 0.0021 |
| z | 136.2 | 32.93 | 0.0021 |

All of them add up to 0.2449. They are replaced by the one phonon that a slow carrier would absorb as often, which is 27.3 meV at 300 K.

For holes, with their conductivity mass at 300 K, Fröhlich's coupling is α = (1/ε∞ − 1/ε₀) √(m Ry/ħω) = 0.2449 × √(20.5 × 13.606/0.0273) = 24.77. Feynman's model ties the carrier by a spring to a second particle that stands for the cloud, and chooses its two frequencies v and w, in units of ω, to make the energy least. At 0 K they are 85.06 and 1.03, which binds the polaron by 1860 meV. At 300 K the free energy is least for 89.08 and 1.39. The length √(ħ/mω) is 3.7 Å, so the radius is 3.7 × √(3v/(2(v² − w²))) = 0.48 Å. That is under 5 Å, no more than a few bonds, so the continuum fails: its binding isn't to be believed, and its mass and mobility aren't given. Such a carrier is likely to trap itself on one site and move by hopping.

For electrons, with their conductivity mass at 300 K, Fröhlich's coupling is α = (1/ε∞ − 1/ε₀) √(m Ry/ħω) = 0.2449 × √(3.62 × 13.606/0.0273) = 10.41. Feynman's model ties the carrier by a spring to a second particle that stands for the cloud, and chooses its two frequencies v and w, in units of ω, to make the energy least. At 0 K they are 13.63 and 1.19, which binds the polaron by 392 meV. At 300 K the free energy is least for 18.77 and 2.83. The length √(ħ/mω) is 8.8 Å, so the radius is 8.8 × √(3v/(2(v² − w²))) = 2.5 Å. That is under 5 Å, no more than a few bonds, so the continuum fails: its binding isn't to be believed, and its mass and mobility aren't given. Such a carrier is likely to trap itself on one site and move by hopping.

| Carriers | T (K) | Phonon (meV) | α | v | w | Radius (Å) |
| --- | --- | --- | --- | --- | --- | --- |
| holes | 300 | 27.3 | 24.77 | 89.08 | 1.39 | 0.48 |
| holes | 600 | 29.4 | 23.88 | 85.57 | 2.69 | 0.47 |
| holes | 900 | 29.7 | 23.74 | 87.71 | 4.75 | 0.46 |
| electrons | 300 | 27.3 | 10.41 | 18.77 | 2.83 | 2.5 |
| electrons | 600 | 29.4 | 10.03 | 22.68 | 6.75 | 2.3 |
| electrons | 900 | 29.7 | 9.97 | 28.34 | 11.39 | 2.1 |

The model takes one round, parabolic band, with its mass at 300 K in every row, and one phonon, and leaves out the short-range pull of the lattice, which can trap a carrier even where the radius is large.

#### The undoped crystal, and its dopants

A band holds carriers as N = 2(m kT/2πħ²)^(3/2) levels at its edge would, with m the density-of-states mass above. Heat then excites nᵢ = √(N_c N_v) exp(−E_g/2kT) of each kind. The gap is 5.224 + 2.606 = 7.830 eV, with the correction from the dielectric-dependent hybrid of r²SCAN, and is kept at its value for atoms at rest. Hybrids differ in how much exact exchange they mix in, and so in the gap. In the calculation of this polymorph's optics, HSE06 widens it by 6.074 − 5.283 = 0.791 eV. That would multiply nᵢ at 300 K by exp((2.606 − 0.791) eV/2kT), which is about 1.8×10¹⁵, and shows how uncertain nᵢ is.

| T (K) | N_c (per cm³) | N_v (per cm³) | E_g/2kT | nᵢ (per cm³) | Fermi level above the valence top (eV) |
| --- | --- | --- | --- | --- | --- |
| 300 | 1.26×10²⁰ | 4.74×10²⁰ | 151.45 | 4.12×10⁻⁴⁶ | 3.932 |
| 600 | 3.39×10²⁰ | 1.05×10²¹ | 75.72 | 7.73×10⁻¹³ | 3.944 |
| 900 | 5.51×10²⁰ | 1.57×10²¹ | 50.48 | 0.111 | 3.956 |

A singly charged acceptor that kept the band's shape would hold one of its holes as a hydrogen atom does. With the mean static permittivity of 7.551, it is bound by 13.606 eV × 20.5/7.551² = 4900 meV, at a radius of 0.529 Å × 7.551/20.5 = 0.19 Å. That is under 5 Å, too small for this picture, so the real level depends on the dopant and is likely to be deep.

A singly charged donor that kept the band's shape would hold one of its electrons as a hydrogen atom does. With the mean static permittivity of 7.551, it is bound by 13.606 eV × 3.62/7.551² = 865 meV, at a radius of 0.529 Å × 7.551/3.62 = 1.1 Å. That is under 5 Å, too small for this picture, so the real level depends on the dopant and is likely to be deep.

### The polymorph's means

Each ordering counts by the share that it stands for at 300 K, among those that have the value.

| Ordering | Share | Holes' mass | Electrons' mass | Electrons' mobility |
| --- | --- | --- | --- | --- |
| F1-1 | 0.110 | 22.8 | 4.30 | none |
| F1-1250 | 0.391 | 20.3 | 2.09 | 1.24 |
| F1-287 | 0.355 | 20.5 | 3.62 | none |
| Mean | 0.856 | 20.7 | 3.01 | 1.24 |

#### Limits

A mass's error bar is its largest change when a tenth of the k-points is left out of the fit. An error bar on a value with calculated scattering is its change on a coarser mesh. That covers the sampling alone, and not the functional or the model. Spin–orbit coupling is left out of F1-1, F1-1250 and F1-287, though heavy elements make up much of a band edge in the run that relaxed the cell, so that side's mass is uncertain. No Boltzmann mobility of F1-1 is given for holes. The holes' conductivity mass is over 3 electron masses, so they would go only about an atomic spacing between collisions, and band transport doesn't describe them. No Boltzmann mobility of F1-1 is given for electrons. The electrons' conductivity mass is over 3 electron masses, so they would go only about an atomic spacing between collisions, and band transport doesn't describe them. Scattering by optical phonons' short-range forces, by other defects and by grain boundaries is left out, which makes a mobility too high. AMSET counts each collision with a polar phonon in full, though most only deflect a carrier slightly, which makes it too low. These mobilities are of carriers that stay in their bands. One that traps itself on a site hops in every direction, and its band's mobility then doesn't apply. AMSET can't tell whether that happens. Whether the crystal can be doped is a question for its defects.

Further known sources of error: a numerical error that none of the above covers.

## The gap against temperature of KRbTlP3O9 in polymorph F1

Structure: F1-1250 (P1), 60 atoms, which stands for 39% of the polymorph's weight at 300 K; these results are for that ordering alone

Atoms move even at 0 K, and that moves the band edges. The shift is found here by freezing the motion. In a supercell every phonon is given its root mean square amplitude at a temperature, with a random sign, and DFT gives the levels of that one arrangement. Each pattern of signs is calculated forward and reversed, which cancels every term that is odd in the displacements, and several patterns show how much is left of the cross terms between modes. The same signs serve at every temperature. Freezing the atoms is sound between levels that lie far more than a phonon's energy apart, and is rough for closer ones.

The levels are from VASP with r²SCAN+rVV10 at a cutoff of 500 eV. The density is summed at the one wave vector (¼, ¼, ¼) of the supercell, which can split degenerate levels a little, and the wave vectors of the band edges are added with no weight. The weighted point alone sets the Fermi level, so the occupations that VASP prints at the others mean nothing, and the edges are found by counting bands. Only differences from the same supercell at rest are used. A single edge's shift is measured from the cell's mean electrostatic potential, and only the gap's is free of that reference.

### The supercells and their phonons

A displaced supercell samples only the phonons whose waves fit it, so it should be wide in every direction. Among the multiples of the cell of its size, the roundest was taken, and a smaller one to show how much the size matters.

| Supercell | Atoms | Rows, in the cell's vectors | Lengths (Å) | Volume (Å³) |
| --- | --- | --- | --- | --- |
| Main | 120 | 1 −1 0; 1 1 0; −1 0 1 | 12.54, 13.17, 13.48 | 1860 |
| Small | 60 | 1 0 0; 0 1 0; 0 0 1 | 7.57, 10.40, 11.91 | 930 |

The phonons come from PET-MAD, a potential learned from r²SCAN, which is the one meant here unless another is named, by displacements of 0.02 Å at DFT's lattice. Its atoms were first relaxed, and moved by at most 0.030 Å. The modes are then laid on DFT's own positions. All of that took 140 s of wall time on 16 virtual x86-64 CPUs (Intel(R) Xeon(R) Processor), loading included. The main supercell has 357 modes besides the translations, all real. Their frequencies in THz are:

```
0.93 0.94 0.97 1.00 1.03 1.08 1.10 1.12 1.12 1.14 1.18 1.20 1.22 1.24 1.25 1.34
1.35 1.36 1.37 1.39 1.41 1.46 1.47 1.55 1.57 1.58 1.60 1.61 1.66 1.67 1.70 1.78
1.81 1.84 1.92 1.92 1.95 1.96 2.01 2.06 2.06 2.10 2.10 2.13 2.18 2.19 2.27 2.28
2.30 2.31 2.36 2.37 2.40 2.41 2.42 2.46 2.50 2.51 2.54 2.56 2.58 2.67 2.69 2.71
2.77 2.79 2.82 2.84 2.90 2.96 2.98 3.03 3.08 3.09 3.11 3.13 3.17 3.20 3.22 3.23
3.25 3.26 3.31 3.36 3.38 3.40 3.40 3.41 3.46 3.46 3.49 3.56 3.57 3.62 3.63 3.65
3.69 3.72 3.78 3.79 3.79 3.79 3.85 3.86 3.94 3.96 3.96 3.97 4.04 4.09 4.16 4.18
4.27 4.30 4.36 4.39 4.40 4.42 4.61 4.67 4.70 4.72 4.83 4.83 4.86 4.88 4.92 5.01
5.04 5.17 5.18 5.28 5.30 5.45 5.46 5.54 5.55 5.62 5.67 5.78 5.86 6.81 6.84 6.85
6.95 7.66 7.67 7.67 7.69 7.70 7.70 7.72 7.75 7.76 7.76 7.81 7.84 8.04 8.07 8.13
8.17 8.22 8.25 8.27 8.29 9.04 9.13 9.14 9.18 9.20 9.23 9.26 9.29 9.42 9.50 9.51
9.71 9.72 9.81 9.82 9.90 10.19 10.22 10.26 10.27 10.37 10.38 10.43 10.49 11.19 11.20 11.21
11.22 11.25 11.26 11.30 11.30 11.65 11.67 11.69 11.69 11.71 11.72 11.73 11.73 12.15 12.17 12.20
12.21 12.55 12.58 12.85 12.87 13.56 13.56 13.65 13.65 13.81 13.82 13.82 13.84 13.94 13.94 13.98
13.99 14.32 14.37 14.45 14.52 14.62 14.67 14.67 14.72 15.51 15.55 15.59 15.60 15.65 15.66 15.98
16.00 16.18 16.21 16.24 16.26 16.53 16.54 16.58 16.59 16.62 16.63 16.64 16.66 17.22 17.23 17.24
17.24 17.27 17.29 17.31 17.33 18.71 18.74 18.76 18.91 19.75 19.81 19.82 19.86 19.88 19.90 19.92
19.96 21.86 21.89 21.90 21.91 22.00 22.02 22.12 22.13 22.93 23.05 23.10 23.34 24.95 24.95 25.02
25.03 26.44 26.59 26.75 26.77 26.82 26.93 27.02 27.03 28.15 28.15 28.20 28.25 28.32 28.32 28.39
28.49 28.70 28.70 29.10 29.10 31.46 31.52 31.87 31.87 32.01 32.07 32.09 32.10 32.15 32.18 32.46
32.46 32.73 32.74 32.87 32.91 32.93 32.95 32.96 32.97 33.40 33.40 33.52 33.54 36.39 36.47 36.49
36.65 36.67 36.72 36.82 36.85 36.90 36.93 37.01 37.01 37.09 37.09 37.14 37.21 37.24 37.25 37.28
37.32 37.46 37.48 37.57 38.41
```

A mode of angular frequency ω has the mean square amplitude σ² = (ħ/2ω) coth(ħω/2kT), in coordinates weighted by the square root of the mass. Summed over the modes, that gives each element's root mean square displacement along one axis, in pm:

| T (K) | K | Tl | Rb | P | O |
| --- | --- | --- | --- | --- | --- |
| 0 | 6.3 | 4.2 | 5.0 | 4.6 | 6.6 |
| 75 | 7.6 | 6.7 | 6.6 | 5.7 | 7.8 |
| 150 | 9.9 | 9.3 | 8.9 | 7.3 | 9.7 |
| 300 | 13.6 | 13.1 | 12.4 | 9.9 | 13.1 |
| 600 | 19.1 | 18.5 | 17.4 | 13.9 | 18.2 |

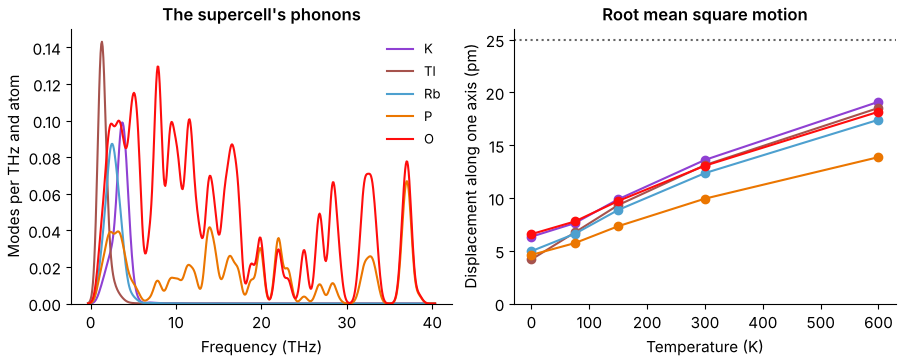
The phonons from which the supercell of 120 atoms is displaced, divided among the elements by their shares of each mode's kinetic energy (left), and each element's harmonic motion (right). Temperatures at which any element passes the dotted line aren't used.

Harmonic motion is taken as a guide only up to 25 pm, and the supercells are displaced as at 0, 300 and 600 K.

### The main supercell, of 120 atoms

At rest its 816 electrons fill 408 bands. VASP's settings, its cycles and its levels round the gap were:

```
ENCUT = 500
EDIFF = 3.6e-05
NBANDS = 516
ISMEAR = 0
SIGMA = 0.02
METAGGA = R2SCAN
LUSE_VDW = True
BPARAM = 11.95
CPARAM = 0.0093
ISYM = -1
```

```
       N       E                     dE             d eps       ncg     rms          rms(c)
DAV:   1     0.133101880936E+05    0.13310E+05   -0.34653E+05  3240   0.160E+03
DAV:   2     0.199462439061E+04   -0.11316E+05   -0.10464E+05  3375   0.688E+02
DAV:   3    -0.145868633466E+04   -0.34533E+04   -0.32462E+04  5055   0.374E+02
DAV:   4    -0.187802918871E+04   -0.41934E+03   -0.41344E+03  5550   0.168E+02
DAV:   5    -0.190300371482E+04   -0.24975E+02   -0.24779E+02  5685   0.455E+01
DAV:   6    -0.190636817356E+04   -0.33645E+01   -0.33544E+01  5655   0.128E+01    0.315E+02
DAV:   7    -0.160128745230E+04    0.30508E+03   -0.41748E+01  4875   0.292E+01    0.177E+02
DAV:   8    -0.155931114066E+04    0.41976E+02   -0.35769E+01  6150   0.192E+01    0.514E+01
DAV:   9    -0.153130549689E+04    0.28006E+02   -0.41956E+01  5910   0.180E+01    0.317E+01
DAV:  10    -0.151826110813E+04    0.13044E+02   -0.57280E+01  5880   0.182E+01    0.283E+01
DAV:  11    -0.151946912601E+04   -0.12080E+01   -0.38965E+00  5100   0.582E+00    0.251E+01
DAV:  12    -0.152110444838E+04   -0.16353E+01   -0.80417E+00  5700   0.970E+00    0.172E+01
DAV:  13    -0.152008542834E+04    0.10190E+01   -0.49209E+00  5055   0.508E+00    0.192E+01
DAV:  14    -0.151990690564E+04    0.17852E+00   -0.24580E+00  5805   0.334E+00    0.131E+01
DAV:  15    -0.151993389744E+04   -0.26992E-01   -0.17931E+00  5775   0.364E+00    0.317E+00
DAV:  16    -0.151985893812E+04    0.74959E-01   -0.77615E-01  5775   0.192E+00    0.491E+00
DAV:  17    -0.151986253603E+04   -0.35979E-02   -0.96025E-02  5550   0.114E+00    0.317E+00
DAV:  18    -0.151988328802E+04   -0.20752E-01   -0.16589E-01  6195   0.133E+00    0.378E+00
DAV:  19    -0.151986773741E+04    0.15551E-01   -0.81286E-02  5550   0.939E-01    0.174E+00
DAV:  20    -0.151986584731E+04    0.18901E-02   -0.33632E-02  6075   0.444E-01    0.669E-01
DAV:  21    -0.151986576655E+04    0.80760E-04   -0.22314E-03  5775   0.110E-01    0.717E-01
DAV:  22    -0.151986539889E+04    0.36767E-03   -0.55689E-04  5205   0.624E-02    0.691E-01
DAV:  23    -0.151986455195E+04    0.84694E-03   -0.76003E-03  5835   0.293E-01    0.321E-01
DAV:  24    -0.151986450864E+04    0.43313E-04   -0.12275E-03  4635   0.110E-01    0.479E-01
DAV:  25    -0.151986446488E+04    0.43757E-04   -0.51435E-04  5250   0.654E-02    0.505E-01
DAV:  26    -0.151986460239E+04   -0.13751E-03   -0.69696E-04  5565   0.873E-02    0.344E-01
DAV:  27    -0.151986448029E+04    0.12210E-03   -0.64013E-05  2490   0.395E-02    0.350E-01
DAV:  28    -0.151986443468E+04    0.45608E-04   -0.24468E-04  3900   0.381E-02    0.287E-01
DAV:  29    -0.151986442653E+04    0.81551E-05   -0.47217E-05  2535   0.317E-02
   1 F= -.15198644E+04 E0= -.15198644E+04  d E =-.279557E-46
```

```
 k-point     2 :      -0.3333    0.3333   -0.5000
  band No.  band energies     occupation
    403       1.1275      2.00000
    404       1.2107      2.00000
    405       1.2196      2.00000
    406       1.2835      2.00000
    407       1.3538      2.00000
    408       1.3811      2.00000
    409       6.7736      0.00000
    410       6.8451      0.00000
    411       7.0618      0.00000
    412       7.1411      0.00000
    413       7.1490      0.00000
    414       7.2775      0.00000
 k-point     3 :       0.0000   -0.3334    0.1667
  band No.  band energies     occupation
    403       1.1404      2.00000
    404       1.2138      2.00000
    405       1.2693      2.00000
    406       1.3038      2.00000
    407       1.3344      2.00000
    408       1.3591      2.00000
    409       6.7328      0.00000
    410       6.9265      0.00000
    411       7.0145      0.00000
    412       7.0320      0.00000
    413       7.1495      0.00000
    414       7.2148      0.00000
```

In the supercell's zone the valence edge lies at (−0.333, 0.333, −0.5), and the conduction edge at (0, −0.333, 0.167). The gap at rest is 6.7328 − 1.3811 = 5.3517 eV, the energy is −1519.8644 eV, and the root mean square force 0.006 eV/Å.

Vibrations mix levels that are closer than a phonon's energy, which here reaches 159 meV. So each edge is followed as the mean of a group of levels, cut off at the widest spacing that starts within 100 meV of the edge and ends beyond 35 meV. That is the mean of 2 levels within 0.027 eV for the valence edge, at 1.3674 eV, and one level for the conduction edge, at 6.7328 eV. Their separation at rest is 5.3654 eV, and its change is taken as the gap's shift.

#### Main supercell at 0 K

Pattern 1, forward: 12 cycles, energy −1514.8500 eV, root mean square force 1.247 eV/Å.

```
 k-point     2 :      -0.3333    0.3333   -0.5000
  band No.  band energies     occupation
    403       1.0505      2.00000
    404       1.1121      2.00000
    405       1.2055      2.00000
    406       1.2626      2.00000
    407       1.2938      2.00000
    408       1.3653      2.00000
    409       6.5999      0.00000
    410       6.7190      0.00000
    411       6.9129      0.00000
    412       6.9894      0.00000
    413       7.0453      0.00000
    414       7.1129      0.00000
 k-point     3 :       0.0000   -0.3334    0.1667
  band No.  band energies     occupation
    403       1.0662      2.00000
    404       1.1195      2.00000
    405       1.1929      2.00000
    406       1.2651      2.00000
    407       1.3236      2.00000
    408       1.3369      2.00000
    409       6.5747      0.00000
    410       6.7842      0.00000
    411       6.8638      0.00000
    412       6.9139      0.00000
    413       6.9968      0.00000
    414       7.0758      0.00000
```

Pattern 1, reversed: 14 cycles, energy −1514.6281 eV, root mean square force 1.352 eV/Å.

```
 k-point     2 :      -0.3333    0.3333   -0.5000
  band No.  band energies     occupation
    403       1.2417      2.00000
    404       1.3321      2.00000
    405       1.4250      2.00000
    406       1.4938      2.00000
    407       1.6474      2.00000
    408       1.7501      2.00000
    409       6.7607      0.00000
    410       6.8477      0.00000
    411       7.0392      0.00000
    412       7.1040      0.00000
    413       7.1734      0.00000
    414       7.2793      0.00000
 k-point     3 :       0.0000   -0.3334    0.1667
  band No.  band energies     occupation
    403       1.2688      2.00000
    404       1.3571      2.00000
    405       1.4431      2.00000
    406       1.4665      2.00000
    407       1.6538      2.00000
    408       1.7433      2.00000
    409       6.7170      0.00000
    410       6.8992      0.00000
    411       6.9998      0.00000
    412       7.0445      0.00000
    413       7.1678      0.00000
    414       7.2578      0.00000
```

Pattern 2, forward: 12 cycles, energy −1514.6586 eV, root mean square force 1.366 eV/Å.

```
 k-point     2 :      -0.3333    0.3333   -0.5000
  band No.  band energies     occupation
    403       1.1537      2.00000
    404       1.2132      2.00000
    405       1.2952      2.00000
    406       1.3683      2.00000
    407       1.4118      2.00000
    408       1.5665      2.00000
    409       6.6027      0.00000
    410       6.7514      0.00000
    411       6.9531      0.00000
    412       7.0056      0.00000
    413       7.1309      0.00000
    414       7.1827      0.00000
 k-point     3 :       0.0000   -0.3334    0.1667
  band No.  band energies     occupation
    403       1.1581      2.00000
    404       1.2194      2.00000
    405       1.2801      2.00000
    406       1.3618      2.00000
    407       1.4242      2.00000
    408       1.5585      2.00000
    409       6.5684      0.00000
    410       6.7782      0.00000
    411       6.9034      0.00000
    412       6.9544      0.00000
    413       7.0815      0.00000
    414       7.1284      0.00000
```

Pattern 2, reversed: 13 cycles, energy −1514.7885 eV, root mean square force 1.316 eV/Å.

```
 k-point     2 :      -0.3333    0.3333   -0.5000
  band No.  band energies     occupation
    403       1.2118      2.00000
    404       1.3183      2.00000
    405       1.3551      2.00000
    406       1.4032      2.00000
    407       1.4638      2.00000
    408       1.5043      2.00000
    409       6.5478      0.00000
    410       6.7699      0.00000
    411       6.9087      0.00000
    412       7.1162      0.00000
    413       7.1467      0.00000
    414       7.2340      0.00000
 k-point     3 :       0.0000   -0.3334    0.1667
  band No.  band energies     occupation
    403       1.1743      2.00000
    404       1.3555      2.00000
    405       1.3813      2.00000
    406       1.4064      2.00000
    407       1.4435      2.00000
    408       1.5098      2.00000
    409       6.5632      0.00000
    410       6.7655      0.00000
    411       6.9255      0.00000
    412       6.9675      0.00000
    413       7.1074      0.00000
    414       7.2003      0.00000
```

Pattern 3, forward: 13 cycles, energy −1514.8136 eV, root mean square force 1.252 eV/Å.

```
 k-point     2 :      -0.3333    0.3333   -0.5000
  band No.  band energies     occupation
    403       1.1023      2.00000
    404       1.2113      2.00000
    405       1.2531      2.00000
    406       1.2971      2.00000
    407       1.3552      2.00000
    408       1.4923      2.00000
    409       6.6477      0.00000
    410       6.7582      0.00000
    411       6.9113      0.00000
    412       7.0316      0.00000
    413       7.0829      0.00000
    414       7.1390      0.00000
 k-point     3 :       0.0000   -0.3334    0.1667
  band No.  band energies     occupation
    403       1.1360      2.00000
    404       1.2119      2.00000
    405       1.2759      2.00000
    406       1.2973      2.00000
    407       1.3339      2.00000
    408       1.4884      2.00000
    409       6.6168      0.00000
    410       6.7862      0.00000
    411       6.8601      0.00000
    412       6.9693      0.00000
    413       7.0509      0.00000
    414       7.1324      0.00000
```

Pattern 3, reversed: 12 cycles, energy −1514.6953 eV, root mean square force 1.344 eV/Å.

```
 k-point     2 :      -0.3333    0.3333   -0.5000
  band No.  band energies     occupation
    403       1.2820      2.00000
    404       1.3787      2.00000
    405       1.3956      2.00000
    406       1.4477      2.00000
    407       1.4896      2.00000
    408       1.6318      2.00000
    409       6.6403      0.00000
    410       6.8082      0.00000
    411       7.0328      0.00000
    412       7.1000      0.00000
    413       7.1612      0.00000
    414       7.2541      0.00000
 k-point     3 :       0.0000   -0.3334    0.1667
  band No.  band energies     occupation
    403       1.2652      2.00000
    404       1.3703      2.00000
    405       1.4040      2.00000
    406       1.4534      2.00000
    407       1.5207      2.00000
    408       1.6141      2.00000
    409       6.6285      0.00000
    410       6.8491      0.00000
    411       6.9947      0.00000
    412       7.0287      0.00000
    413       7.1315      0.00000
    414       7.2351      0.00000
```

| Pattern | Separation, forward (eV) | Reversed (eV) | Their mean (eV) | Less that at rest (meV) | Valence edge's shift (meV) | Conduction edge's shift (meV) |
| --- | --- | --- | --- | --- | --- | --- |
| 1 | 5.2451 | 5.0183 | 5.1317 | −233.6 | +146.7 | −87.0 |
| 2 | 5.0793 | 5.0792 | 5.0792 | −286.2 | +119.2 | −167.0 |
| 3 | 5.1930 | 5.0678 | 5.1304 | −234.9 | +124.8 | −110.1 |

The mean shift of the gap is −251.6 meV, with a standard error of 17.3 meV over the 3 patterns.

#### Main supercell at 300 K

Pattern 1, forward: 25 cycles, energy −1512.7610 eV, root mean square force 1.245 eV/Å.

```
 k-point     2 :      -0.3333    0.3333   -0.5000
  band No.  band energies     occupation
    403       1.0803      2.00000
    404       1.1182      2.00000
    405       1.2507      2.00000
    406       1.2949      2.00000
    407       1.3539      2.00000
    408       1.4178      2.00000
    409       6.5145      0.00000
    410       6.6875      0.00000
    411       6.8739      0.00000
    412       6.9214      0.00000
    413       7.0256      0.00000
    414       7.0549      0.00000
 k-point     3 :       0.0000   -0.3334    0.1667
  band No.  band energies     occupation
    403       1.0879      2.00000
    404       1.1171      2.00000
    405       1.2438      2.00000
    406       1.3037      2.00000
    407       1.3773      2.00000
    408       1.3905      2.00000
    409       6.5133      0.00000
    410       6.7145      0.00000
    411       6.8322      0.00000
    412       6.8619      0.00000
    413       6.9381      0.00000
    414       7.0209      0.00000
```

Pattern 1, reversed: 13 cycles, energy −1512.2401 eV, root mean square force 1.393 eV/Å.

```
 k-point     2 :      -0.3333    0.3333   -0.5000
  band No.  band energies     occupation
    403       1.2704      2.00000
    404       1.4165      2.00000
    405       1.4676      2.00000
    406       1.5076      2.00000
    407       1.9280      2.00000
    408       1.9482      2.00000
    409       6.7178      0.00000
    410       6.8217      0.00000
    411       6.9972      0.00000
    412       7.0865      0.00000
    413       7.1115      0.00000
    414       7.2405      0.00000
 k-point     3 :       0.0000   -0.3334    0.1667
  band No.  band energies     occupation
    403       1.2924      2.00000
    404       1.4504      2.00000
    405       1.4668      2.00000
    406       1.4887      2.00000
    407       1.9277      2.00000
    408       1.9460      2.00000
    409       6.6794      0.00000
    410       6.8495      0.00000
    411       6.9901      0.00000
    412       7.0165      0.00000
    413       7.1154      0.00000
    414       7.2061      0.00000
```

Pattern 2, forward: 33 cycles, energy −1512.3235 eV, root mean square force 1.405 eV/Å.

```
 k-point     2 :      -0.3333    0.3333   -0.5000
  band No.  band energies     occupation
    403       1.1903      2.00000
    404       1.2754      2.00000
    405       1.3280      2.00000
    406       1.4067      2.00000
    407       1.4336      2.00000
    408       1.5885      2.00000
    409       6.4949      0.00000
    410       6.6881      0.00000
    411       6.9037      0.00000
    412       6.9962      0.00000
    413       7.0738      0.00000
    414       7.1408      0.00000
 k-point     3 :       0.0000   -0.3334    0.1667
  band No.  band energies     occupation
    403       1.2132      2.00000
    404       1.2688      2.00000
    405       1.3136      2.00000
    406       1.4206      2.00000
    407       1.4312      2.00000
    408       1.5814      2.00000
    409       6.4737      0.00000
    410       6.7116      0.00000
    411       6.8639      0.00000
    412       6.9200      0.00000
    413       7.0286      0.00000
    414       7.0885      0.00000
```

Pattern 2, reversed: 12 cycles, energy −1512.6611 eV, root mean square force 1.333 eV/Å.

```
 k-point     2 :      -0.3333    0.3333   -0.5000
  band No.  band energies     occupation
    403       1.2180      2.00000
    404       1.3380      2.00000
    405       1.3900      2.00000
    406       1.4320      2.00000
    407       1.4708      2.00000
    408       1.5546      2.00000
    409       6.4785      0.00000
    410       6.7198      0.00000
    411       6.8811      0.00000
    412       7.0776      0.00000
    413       7.1069      0.00000
    414       7.1785      0.00000
 k-point     3 :       0.0000   -0.3334    0.1667
  band No.  band energies     occupation
    403       1.1828      2.00000
    404       1.3695      2.00000
    405       1.3904      2.00000
    406       1.4271      2.00000
    407       1.4948      2.00000
    408       1.5584      2.00000
    409       6.4973      0.00000
    410       6.7052      0.00000
    411       6.8704      0.00000
    412       6.9351      0.00000
    413       7.0904      0.00000
    414       7.1555      0.00000
```

Pattern 3, forward: 12 cycles, energy −1512.4737 eV, root mean square force 1.285 eV/Å.

```
 k-point     2 :      -0.3333    0.3333   -0.5000
  band No.  band energies     occupation
    403       1.1419      2.00000
    404       1.2410      2.00000
    405       1.2666      2.00000
    406       1.3264      2.00000
    407       1.3973      2.00000
    408       1.7139      2.00000
    409       6.5873      0.00000
    410       6.6681      0.00000
    411       6.8503      0.00000
    412       6.9126      0.00000
    413       7.0098      0.00000
    414       7.0915      0.00000
 k-point     3 :       0.0000   -0.3334    0.1667
  band No.  band energies     occupation
    403       1.1547      2.00000
    404       1.2409      2.00000
    405       1.2847      2.00000
    406       1.3323      2.00000
    407       1.3783      2.00000
    408       1.7119      2.00000
    409       6.5536      0.00000
    410       6.6933      0.00000
    411       6.7710      0.00000
    412       6.9063      0.00000
    413       6.9323      0.00000
    414       7.0675      0.00000
```

Pattern 3, reversed: 12 cycles, energy −1512.5736 eV, root mean square force 1.346 eV/Å.

```
 k-point     2 :      -0.3333    0.3333   -0.5000
  band No.  band energies     occupation
    403       1.3347      2.00000
    404       1.4249      2.00000
    405       1.4587      2.00000
    406       1.5130      2.00000
    407       1.5561      2.00000
    408       1.7198      2.00000
    409       6.5678      0.00000
    410       6.7385      0.00000
    411       6.9462      0.00000
    412       7.0018      0.00000
    413       7.0846      0.00000
    414       7.1980      0.00000
 k-point     3 :       0.0000   -0.3334    0.1667
  band No.  band energies     occupation
    403       1.3151      2.00000
    404       1.4151      2.00000
    405       1.4715      2.00000
    406       1.5289      2.00000
    407       1.5649      2.00000
    408       1.7197      2.00000
    409       6.5591      0.00000
    410       6.7507      0.00000
    411       6.9261      0.00000
    412       7.0059      0.00000
    413       7.0754      0.00000
    414       7.1484      0.00000
```

| Pattern | Separation, forward (eV) | Reversed (eV) | Their mean (eV) | Less that at rest (meV) | Valence edge's shift (meV) | Conduction edge's shift (meV) |
| --- | --- | --- | --- | --- | --- | --- |
| 1 | 5.1274 | 4.7413 | 4.9344 | −431.0 | +294.5 | −136.4 |
| 2 | 4.9627 | 4.9846 | 4.9736 | −391.7 | +144.4 | −247.3 |
| 3 | 4.9980 | 4.9211 | 4.9596 | −405.8 | +229.3 | −176.4 |

The mean shift of the gap is −409.5 meV, with a standard error of 11.5 meV over the 3 patterns.

#### Main supercell at 600 K

Pattern 1, forward: 12 cycles, energy −1508.6449 eV, root mean square force 1.367 eV/Å.

```
 k-point     2 :      -0.3333    0.3333   -0.5000
  band No.  band energies     occupation
    403       1.1292      2.00000
    404       1.1518      2.00000
    405       1.2946      2.00000
    406       1.3554      2.00000
    407       1.4217      2.00000
    408       1.4803      2.00000
    409       6.3857      0.00000
    410       6.6070      0.00000
    411       6.7837      0.00000
    412       6.8075      0.00000
    413       6.9210      0.00000
    414       6.9570      0.00000
 k-point     3 :       0.0000   -0.3334    0.1667
  band No.  band energies     occupation
    403       1.1253      2.00000
    404       1.1559      2.00000
    405       1.2961      2.00000
    406       1.3575      2.00000
    407       1.4419      2.00000
    408       1.4567      2.00000
    409       6.3944      0.00000
    410       6.6115      0.00000
    411       6.7315      0.00000
    412       6.7546      0.00000
    413       6.8825      0.00000
    414       6.9544      0.00000
```

Pattern 1, reversed: 12 cycles, energy −1507.5772 eV, root mean square force 1.579 eV/Å.

```
 k-point     2 :      -0.3333    0.3333   -0.5000
  band No.  band energies     occupation
    403       1.3477      2.00000
    404       1.5067      2.00000
    405       1.5593      2.00000
    406       1.5907      2.00000
    407       2.1501      2.00000
    408       2.2516      2.00000
    409       6.6569      0.00000
    410       6.7690      0.00000
    411       6.9421      0.00000
    412       7.0190      0.00000
    413       7.0459      0.00000
    414       7.1762      0.00000
 k-point     3 :       0.0000   -0.3334    0.1667
  band No.  band energies     occupation
    403       1.3668      2.00000
    404       1.5112      2.00000
    405       1.5544      2.00000
    406       1.5995      2.00000
    407       2.1463      2.00000
    408       2.2524      2.00000
    409       6.6199      0.00000
    410       6.7902      0.00000
    411       6.9286      0.00000
    412       6.9701      0.00000
    413       7.0547      0.00000
    414       7.1363      0.00000
```

Pattern 2, forward: 34 cycles, energy −1507.8412 eV, root mean square force 1.574 eV/Å.

```
 k-point     2 :      -0.3333    0.3333   -0.5000
  band No.  band energies     occupation
    403       1.2718      2.00000
    404       1.3683      2.00000
    405       1.4070      2.00000
    406       1.4580      2.00000
    407       1.5159      2.00000
    408       1.6639      2.00000
    409       6.3743      0.00000
    410       6.5858      0.00000
    411       6.8173      0.00000
    412       6.9443      0.00000
    413       6.9971      0.00000
    414       7.0536      0.00000
 k-point     3 :       0.0000   -0.3334    0.1667
  band No.  band energies     occupation
    403       1.2829      2.00000
    404       1.3603      2.00000
    405       1.3899      2.00000
    406       1.4758      2.00000
    407       1.5142      2.00000
    408       1.6582      2.00000
    409       6.3575      0.00000
    410       6.6008      0.00000
    411       6.7780      0.00000
    412       6.8716      0.00000
    413       6.9444      0.00000
    414       7.0065      0.00000
```

Pattern 2, reversed: 25 cycles, energy −1508.5738 eV, root mean square force 1.468 eV/Å.

```
 k-point     2 :      -0.3333    0.3333   -0.5000
  band No.  band energies     occupation
    403       1.2708      2.00000
    404       1.3861      2.00000
    405       1.4689      2.00000
    406       1.4869      2.00000
    407       1.5384      2.00000
    408       1.6455      2.00000
    409       6.3546      0.00000
    410       6.6262      0.00000
    411       6.7963      0.00000
    412       6.9973      0.00000
    413       7.0403      0.00000
    414       7.0868      0.00000
 k-point     3 :       0.0000   -0.3334    0.1667
  band No.  band energies     occupation
    403       1.2494      2.00000
    404       1.3807      2.00000
    405       1.4595      2.00000
    406       1.4959      2.00000
    407       1.5797      2.00000
    408       1.6535      2.00000
    409       6.3758      0.00000
    410       6.5962      0.00000
    411       6.7819      0.00000
    412       6.8750      0.00000
    413       7.0159      0.00000
    414       7.0967      0.00000
```

Pattern 3, forward: 32 cycles, energy −1507.9952 eV, root mean square force 1.435 eV/Å.

```
 k-point     2 :      -0.3333    0.3333   -0.5000
  band No.  band energies     occupation
    403       1.2325      2.00000
    404       1.2746      2.00000
    405       1.3080      2.00000
    406       1.3798      2.00000
    407       1.4516      2.00000
    408       1.9966      2.00000
    409       6.4782      0.00000
    410       6.5451      0.00000
    411       6.7205      0.00000
    412       6.7919      0.00000
    413       6.8841      0.00000
    414       6.9706      0.00000
 k-point     3 :       0.0000   -0.3334    0.1667
  band No.  band energies     occupation
    403       1.2265      2.00000
    404       1.2796      2.00000
    405       1.3307      2.00000
    406       1.3793      2.00000
    407       1.4390      2.00000
    408       1.9945      2.00000
    409       6.4460      0.00000
    410       6.5553      0.00000
    411       6.6555      0.00000
    412       6.7635      0.00000
    413       6.8328      0.00000
    414       6.9717      0.00000
```

Pattern 3, reversed: 13 cycles, energy −1508.3555 eV, root mean square force 1.483 eV/Å.

```
 k-point     2 :      -0.3333    0.3333   -0.5000
  band No.  band energies     occupation
    403       1.4233      2.00000
    404       1.4883      2.00000
    405       1.5307      2.00000
    406       1.5794      2.00000
    407       1.6531      2.00000
    408       1.8920      2.00000
    409       6.4700      0.00000
    410       6.6295      0.00000
    411       6.8667      0.00000
    412       6.8966      0.00000
    413       7.0039      0.00000
    414       7.1276      0.00000
 k-point     3 :       0.0000   -0.3334    0.1667
  band No.  band energies     occupation
    403       1.3922      2.00000
    404       1.5022      2.00000
    405       1.5458      2.00000
    406       1.5663      2.00000
    407       1.6696      2.00000
    408       1.9021      2.00000
    409       6.4630      0.00000
    410       6.6377      0.00000
    411       6.8316      0.00000
    412       6.9505      0.00000
    413       6.9763      0.00000
    414       7.0913      0.00000
```

| Pattern | Separation, forward (eV) | Reversed (eV) | Their mean (eV) | Less that at rest (meV) | Valence edge's shift (meV) | Conduction edge's shift (meV) |
| --- | --- | --- | --- | --- | --- | --- |
| 1 | 4.9434 | 4.4191 | 4.6812 | −684.1 | +458.5 | −225.6 |
| 2 | 4.7676 | 4.7839 | 4.7757 | −589.6 | +223.5 | −366.2 |
| 3 | 4.7219 | 4.6905 | 4.7062 | −659.2 | +380.9 | −278.3 |

The mean shift of the gap is −644.3 meV, with a standard error of 28.3 meV over the 3 patterns.

### The small supercell, of 60 atoms

At rest its 408 electrons fill 204 bands. VASP's settings, its cycles and its levels round the gap were:

```
ENCUT = 500
EDIFF = 1.8e-05
NBANDS = 258
ISMEAR = 0
SIGMA = 0.02
METAGGA = R2SCAN
LUSE_VDW = True
BPARAM = 11.95
CPARAM = 0.0093
ISYM = -1
```

```
       N       E                     dE             d eps       ncg     rms          rms(c)
DAV:   1    -0.760339290749E+03   -0.76034E+03   -0.15277E+01  2775   0.216E+01    0.470E+01
DAV:   2    -0.760015239528E+03    0.32405E+00   -0.28336E+00  2625   0.734E+00    0.283E+01
DAV:   3    -0.759951129371E+03    0.64110E-01   -0.12881E+00  2910   0.591E+00    0.560E+00
DAV:   4    -0.759914517389E+03    0.36612E-01   -0.31263E-01  2625   0.262E+00    0.220E+00
DAV:   5    -0.759914514883E+03    0.25061E-05   -0.10177E-01  3225   0.104E+00    0.179E+00
DAV:   6    -0.759914133839E+03    0.38104E-03   -0.22123E-02  3090   0.693E-01    0.184E+00
DAV:   7    -0.759910561260E+03    0.35726E-02   -0.11596E-02  2910   0.709E-01    0.484E-01
DAV:   8    -0.759910438033E+03    0.12323E-03   -0.43801E-03  2730   0.320E-01    0.692E-01
DAV:   9    -0.759910288901E+03    0.14913E-03   -0.19055E-03  3240   0.146E-01    0.589E-01
DAV:  10    -0.759910238504E+03    0.50397E-04   -0.43208E-04  3180   0.124E-01    0.851E-02
DAV:  11    -0.759909961729E+03    0.27677E-03   -0.46691E-04  2670   0.161E-01    0.382E-01
DAV:  12    -0.759909995045E+03   -0.33315E-04   -0.30135E-04  2685   0.619E-02    0.386E-01
DAV:  13    -0.759909985482E+03    0.95633E-05   -0.13415E-05  1410   0.230E-02
   1 F= -.75990999E+03 E0= -.75990999E+03  d E =-.859229E-33
```

```
 k-point     2 :       0.0000    0.3333   -0.5000
  band No.  band energies     occupation
    199       0.6640      2.00000
    200       0.7166      2.00000
    201       1.0389      2.00000
    202       1.1267      2.00000
    203       1.2196      2.00000
    204       1.3819      2.00000
    205       6.8444      0.00000
    206       7.1481      0.00000
    207       7.3210      0.00000
    208       7.3996      0.00000
    209       7.4492      0.00000
    210       7.5544      0.00000
 k-point     3 :       0.3333    0.3333   -0.5000
  band No.  band energies     occupation
    199       0.6811      2.00000
    200       0.7244      2.00000
    201       1.0300      2.00000
    202       1.1396      2.00000
    203       1.3035      2.00000
    204       1.3605      2.00000
    205       6.7316      0.00000
    206       7.0139      0.00000
    207       7.2141      0.00000
    208       7.3629      0.00000
    209       7.4174      0.00000
    210       7.5588      0.00000
```

In the supercell's zone the valence edge lies at (0, 0.333, −0.5), and the conduction edge at (0.333, 0.333, −0.5). The gap at rest is 6.7316 − 1.3819 = 5.3497 eV, the energy is −759.9100 eV, and the root mean square force 0.006 eV/Å.

Vibrations mix levels that are closer than a phonon's energy, which here reaches 155 meV. So each edge is followed as the mean of a group of levels, cut off at the widest spacing that starts within 100 meV of the edge and ends beyond 35 meV. That is one level for the valence edge, at 1.3819 eV, and one level for the conduction edge, at 6.7316 eV. Their separation at rest is 5.3497 eV, and its change is taken as the gap's shift.

#### Small supercell at 300 K

Pattern 1, forward: 13 cycles, energy −756.0121 eV, root mean square force 1.389 eV/Å.

```
 k-point     2 :       0.0000    0.3333   -0.5000
  band No.  band energies     occupation
    199       0.9366      2.00000
    200       1.1172      2.00000
    201       1.1625      2.00000
    202       1.2971      2.00000
    203       1.3766      2.00000
    204       1.5259      2.00000
    205       6.6533      0.00000
    206       6.9594      0.00000
    207       7.1108      0.00000
    208       7.2230      0.00000
    209       7.3470      0.00000
    210       7.3805      0.00000
 k-point     3 :       0.3333    0.3333   -0.5000
  band No.  band energies     occupation
    199       0.9572      2.00000
    200       1.0953      2.00000
    201       1.1657      2.00000
    202       1.3205      2.00000
    203       1.3745      2.00000
    204       1.5301      2.00000
    205       6.5615      0.00000
    206       6.7652      0.00000
    207       7.0274      0.00000
    208       7.1251      0.00000
    209       7.3079      0.00000
    210       7.3962      0.00000
```

Pattern 1, reversed: 13 cycles, energy −756.2654 eV, root mean square force 1.280 eV/Å.

```
 k-point     2 :       0.0000    0.3333   -0.5000
  band No.  band energies     occupation
    199       0.9349      2.00000
    200       0.9671      2.00000
    201       1.0128      2.00000
    202       1.3290      2.00000
    203       1.4805      2.00000
    204       1.6013      2.00000
    205       6.8324      0.00000
    206       6.9873      0.00000
    207       7.2604      0.00000
    208       7.4059      0.00000
    209       7.4748      0.00000
    210       7.6212      0.00000
 k-point     3 :       0.3333    0.3333   -0.5000
  band No.  band energies     occupation
    199       0.9405      2.00000
    200       0.9714      2.00000
    201       1.0159      2.00000
    202       1.3875      2.00000
    203       1.5688      2.00000
    204       1.6235      2.00000
    205       6.7247      0.00000
    206       6.8860      0.00000
    207       7.1893      0.00000
    208       7.4103      0.00000
    209       7.5087      0.00000
    210       7.6294      0.00000
```

Pattern 2, forward: 14 cycles, energy −756.2708 eV, root mean square force 1.346 eV/Å.

```
 k-point     2 :       0.0000    0.3333   -0.5000
  band No.  band energies     occupation
    199       0.8956      2.00000
    200       0.9839      2.00000
    201       1.1094      2.00000
    202       1.4428      2.00000
    203       1.5230      2.00000
    204       1.6983      2.00000
    205       6.8103      0.00000
    206       6.9845      0.00000
    207       7.2193      0.00000
    208       7.3341      0.00000
    209       7.5336      0.00000
    210       7.6165      0.00000
 k-point     3 :       0.3333    0.3333   -0.5000
  band No.  band energies     occupation
    199       0.9116      2.00000
    200       1.0115      2.00000
    201       1.0775      2.00000
    202       1.4651      2.00000
    203       1.5810      2.00000
    204       1.7160      2.00000
    205       6.6502      0.00000
    206       6.8321      0.00000
    207       7.1926      0.00000
    208       7.3730      0.00000
    209       7.4752      0.00000
    210       7.6406      0.00000
```

Pattern 2, reversed: 13 cycles, energy −756.2125 eV, root mean square force 1.327 eV/Å.

```
 k-point     2 :       0.0000    0.3333   -0.5000
  band No.  band energies     occupation
    199       0.9160      2.00000
    200       1.0064      2.00000
    201       1.0574      2.00000
    202       1.1898      2.00000
    203       1.4092      2.00000
    204       1.5869      2.00000
    205       6.6482      0.00000
    206       6.9344      0.00000
    207       7.1166      0.00000
    208       7.2565      0.00000
    209       7.3251      0.00000
    210       7.4343      0.00000
 k-point     3 :       0.3333    0.3333   -0.5000
  band No.  band energies     occupation
    199       0.9355      2.00000
    200       1.0137      2.00000
    201       1.0930      2.00000
    202       1.1943      2.00000
    203       1.4278      2.00000
    204       1.6148      2.00000
    205       6.5907      0.00000
    206       6.9106      0.00000
    207       6.9733      0.00000
    208       7.1796      0.00000
    209       7.2821      0.00000
    210       7.3976      0.00000
```

| Pattern | Separation, forward (eV) | Reversed (eV) | Their mean (eV) | Less that at rest (meV) | Valence edge's shift (meV) | Conduction edge's shift (meV) |
| --- | --- | --- | --- | --- | --- | --- |
| 1 | 5.0356 | 5.1234 | 5.0795 | −270.2 | +181.7 | −88.5 |
| 2 | 4.9519 | 5.0038 | 4.9779 | −371.9 | +260.7 | −111.2 |

The mean shift of the gap is −321.0 meV, with a standard error of 50.8 meV over the 2 patterns.

### Wider groups of levels

Displacements also make the edge's levels repel those a little further out. That narrows the gap in the real crystal too, but a supercell holds only a few of those levels, and one that happens to lie close can push far too hard. In a flat band the outermost level is also just that of the site which the displacements favour most. The mean of a wider group, cut off at the widest spacing between 0.15 and 0.35 eV from the edge, has none of these effects among its own levels, real or not, though it keeps those with deeper ones, and may take in other bands that move differently. Its difference from the edge's own shift is counted as an error. In the main supercell the wide groups have 6 and 1 of the valence and conduction levels, whose means lie 5.4701 eV apart at rest. In the small supercell the wide groups have 4 and 1 of the valence and conduction levels, whose means lie 5.5398 eV apart at rest.

| Supercell | T (K) | Pattern | Separation, forward (eV) | Reversed (eV) | Their mean less that at rest (meV) |
| --- | --- | --- | --- | --- | --- |
| Main | 0 | 1 | 5.3597 | 5.2353 | −172.6 |
| Main | 0 | 2 | 5.2336 | 5.1871 | −259.7 |
| Main | 0 | 3 | 5.3316 | 5.1909 | −208.8 |
| Main | 300 | 1 | 5.2607 | 5.0897 | −294.9 |
| Main | 300 | 2 | 5.1033 | 5.0967 | −370.1 |
| Main | 300 | 3 | 5.2058 | 5.0579 | −338.3 |
| Main | 600 | 1 | 5.0889 | 4.8856 | −482.9 |
| Main | 600 | 2 | 4.9100 | 4.9097 | −560.2 |
| Main | 600 | 3 | 5.0055 | 4.8685 | −533.1 |
| Small | 300 | 1 | 5.2210 | 5.3688 | −244.9 |
| Small | 300 | 2 | 5.2068 | 5.2799 | −296.5 |

### The amplitudes against DFT's forces

The displaced supercells also test the amplitudes. DFT's forces F do the work W = −F·u against the displacements u, which for harmonic motion is twice the energy E above rest. So 2E − W/2 is the quadratic part of DFT's energy, which should equal the potential's harmonic energy, and W/2 − E is the quartic part.

| T (K) | Pattern | Potential's harmonic energy (eV) | E, mean of the pair (eV) | W, mean of the pair (eV) | Quadratic part (eV) | Quartic part (eV) |
| --- | --- | --- | --- | --- | --- | --- |
| 0 | 1 | 4.860 | 5.125 | 10.284 | 5.109 | 0.017 |
| 0 | 2 | 4.860 | 5.141 | 10.331 | 5.116 | 0.025 |
| 0 | 3 | 4.860 | 5.110 | 10.215 | 5.113 | −0.003 |
| 300 | 1 | 6.887 | 7.364 | 15.053 | 7.201 | 0.163 |
| 300 | 2 | 6.887 | 7.372 | 15.027 | 7.231 | 0.141 |
| 300 | 3 | 6.887 | 7.341 | 14.926 | 7.218 | 0.122 |
| 600 | 1 | 10.587 | 11.753 | 24.905 | 11.054 | 0.699 |
| 600 | 2 | 10.587 | 11.657 | 24.451 | 11.088 | 0.568 |
| 600 | 3 | 10.587 | 11.689 | 24.602 | 11.077 | 0.612 |

The mean work over twice the potential's mean harmonic energy is r = 1.057 at 0 K, r = 1.089 at 300 K and r = 1.164 at 600 K. A ratio above 1, from either part, means that DFT's own amplitudes would be smaller. Their squares, and with them the shift, go as 1/√r at 0 K and nearer to 1/r when warm.

### Polar waves longer than the supercell

A periodic supercell holds no wave longer than itself, and so misses the long-range field of those longitudinal optical phonons, which binds a free electron and a free hole. That part is added by Fröhlich's model, to lowest order, over a sphere of wave vectors with the volume of the supercell's zone. Its radius is q = (6π²/1860)^(1/3) = 0.3169 Å⁻¹. A phonon of energy ħω and strength s moves an edge of mass m into the gap by s (e²k/π) [(n + 1) arctan(q/k) + (n/2) ln|(q − k)/(q + k)|], where k = √(2mω/ħ), n is its Bose occupation and e² = 14.400 eV Å. The second term, for absorption, works against the first, so this part need not grow on warming. Its singularity at q = k is rounded off over a tenth of k.

The phonons and strengths are the poles of the inverse of the direction-averaged permittivity, from this structure's Born charges, modes at Γ and electronic permittivity, ε∞ = 2.646. Those three are taken from the calculation of the permittivity and Born charges, by perturbation theory and finite displacements. The strengths add up to 0.2473, which is 1/ε∞ less the inverse of the static permittivity. The bands' curvatures are second differences of VASP's r²SCAN levels in the relaxed structure, at each edge and 0.05 Å⁻¹ to either side of it:

| Inverse mass (1/mₑ) | Along x | Along y | Along z |
| --- | --- | --- | --- |
| Holes | 0.052 | 0.257 | 0.152 |
| Electrons | 0.299 | 0.798 | 0.226 |

The masses are the inverses of these, and are capped at 50 electron masses. An inverse mass under 0.1 means that the level moves by under 1 meV over that step, or the wrong way, so it shows little more than that the band is flat there. The formula is averaged over 400 directions d, along each of which the inverse mass is the sum of d²/m over x, y and z.

| Phonon (meV) | Strength s | Hole at 0 K (meV) | Electron at 0 K (meV) | Hole at 300 K (meV) | Electron at 300 K (meV) | Hole at 600 K (meV) | Electron at 600 K (meV) |
| --- | --- | --- | --- | --- | --- | --- | --- |
| 4.07 | 0.0002 | 0.1 | 0.1 | 0.4 | 0.3 | 0.8 | 0.6 |
| 4.37 | 0.0006 | 0.3 | 0.2 | 1.6 | 1.2 | 3.0 | 2.2 |
| 4.74 | 0.0020 | 1.1 | 0.7 | 5.1 | 3.7 | 9.6 | 7.1 |
| 4.88 | 0.0001 | 0.1 | 0.0 | 0.3 | 0.2 | 0.5 | 0.4 |
| 5.03 | 0.0006 | 0.3 | 0.2 | 1.4 | 1.0 | 2.6 | 2.0 |
| 5.25 | 0.0002 | 0.1 | 0.1 | 0.4 | 0.3 | 0.7 | 0.5 |
| 5.62 | 0.0019 | 1.1 | 0.7 | 4.5 | 3.3 | 8.2 | 6.2 |
| 5.79 | 0.0002 | 0.1 | 0.1 | 0.5 | 0.4 | 1.0 | 0.8 |
| 6.10 | 0.0002 | 0.1 | 0.1 | 0.4 | 0.3 | 0.7 | 0.6 |
| 6.71 | 0.0011 | 0.7 | 0.4 | 2.2 | 1.7 | 4.0 | 3.1 |
| 6.81 | 0.0002 | 0.1 | 0.1 | 0.4 | 0.3 | 0.8 | 0.6 |
| 7.05 | 0.0054 | 3.5 | 2.3 | 10.9 | 8.4 | 19.4 | 15.4 |
| 7.60 | 0.0006 | 0.4 | 0.3 | 1.2 | 1.0 | 2.2 | 1.8 |
| 7.78 | 0.0027 | 1.8 | 1.2 | 5.1 | 4.0 | 8.9 | 7.2 |
| 8.05 | 0.0003 | 0.2 | 0.1 | 0.5 | 0.4 | 0.8 | 0.7 |
| 8.19 | 0.0008 | 0.5 | 0.4 | 1.5 | 1.2 | 2.5 | 2.1 |
| 8.70 | 0.0006 | 0.4 | 0.3 | 1.0 | 0.8 | 1.7 | 1.4 |
| 8.84 | 0.0004 | 0.3 | 0.2 | 0.7 | 0.6 | 1.2 | 1.0 |
| 8.88 | 0.0005 | 0.3 | 0.2 | 0.8 | 0.6 | 1.4 | 1.1 |
| 9.11 | 0.0008 | 0.5 | 0.4 | 1.3 | 1.0 | 2.2 | 1.9 |
| 9.48 | 0.0002 | 0.1 | 0.1 | 0.3 | 0.3 | 0.6 | 0.5 |
| 9.72 | 0.0003 | 0.2 | 0.1 | 0.4 | 0.4 | 0.7 | 0.6 |
| 9.99 | 0.0001 | 0.1 | 0.1 | 0.2 | 0.2 | 0.4 | 0.3 |
| 10.16 | 0.0010 | 0.7 | 0.5 | 1.6 | 1.3 | 2.6 | 2.3 |
| 10.39 | 0.0015 | 1.1 | 0.7 | 2.4 | 1.9 | 3.9 | 3.4 |
| 10.66 | 0.0001 | 0.1 | 0.1 | 0.2 | 0.1 | 0.3 | 0.2 |
| 10.79 | 0.0006 | 0.4 | 0.3 | 0.9 | 0.7 | 1.4 | 1.3 |
| 11.35 | 0.0010 | 0.7 | 0.5 | 1.4 | 1.2 | 2.3 | 2.1 |
| 11.62 | 0.0003 | 0.2 | 0.1 | 0.4 | 0.3 | 0.6 | 0.6 |
| 11.95 | 0.0013 | 1.0 | 0.7 | 1.9 | 1.6 | 3.0 | 2.8 |
| 12.21 | 0.0001 | 0.1 | 0.1 | 0.1 | 0.1 | 0.2 | 0.2 |
| 12.46 | 0.0006 | 0.5 | 0.3 | 0.8 | 0.7 | 1.3 | 1.2 |
| 12.85 | 0.0006 | 0.4 | 0.3 | 0.8 | 0.7 | 1.2 | 1.1 |
| 12.98 | 0.0014 | 1.1 | 0.8 | 1.9 | 1.7 | 3.0 | 2.8 |
| 13.31 | 0.0002 | 0.2 | 0.1 | 0.3 | 0.3 | 0.5 | 0.5 |
| 13.48 | 0.0004 | 0.3 | 0.2 | 0.5 | 0.4 | 0.7 | 0.7 |
| 13.72 | 0.0022 | 1.7 | 1.2 | 2.9 | 2.5 | 4.3 | 4.2 |
| 13.97 | 0.0010 | 0.8 | 0.6 | 1.3 | 1.1 | 2.0 | 1.9 |
| 14.29 | 0.0015 | 1.3 | 0.9 | 2.0 | 1.7 | 2.9 | 2.9 |
| 14.40 | 0.0010 | 0.8 | 0.5 | 1.2 | 1.1 | 1.8 | 1.8 |
| 14.63 | 0.0024 | 2.0 | 1.3 | 3.0 | 2.7 | 4.4 | 4.4 |
| 14.85 | 0.0003 | 0.2 | 0.2 | 0.3 | 0.3 | 0.5 | 0.5 |
| 15.34 | 0.0033 | 2.8 | 1.9 | 4.1 | 3.6 | 5.8 | 5.9 |
| 15.64 | 0.0009 | 0.8 | 0.5 | 1.1 | 1.0 | 1.6 | 1.6 |
| 15.76 | 0.0010 | 0.9 | 0.6 | 1.3 | 1.1 | 1.8 | 1.8 |
| 16.23 | 0.0018 | 1.5 | 1.1 | 2.2 | 2.0 | 3.0 | 3.2 |
| 16.47 | 0.0002 | 0.2 | 0.1 | 0.3 | 0.2 | 0.4 | 0.4 |
| 16.84 | 0.0019 | 1.6 | 1.1 | 2.2 | 2.0 | 3.0 | 3.2 |
| 17.15 | 0.0003 | 0.3 | 0.2 | 0.3 | 0.3 | 0.5 | 0.5 |
| 17.32 | 0.0016 | 1.4 | 1.0 | 1.9 | 1.7 | 2.5 | 2.7 |
| 17.65 | 0.0204 | 17.7 | 12.4 | 23.2 | 21.4 | 30.9 | 33.9 |
| 18.34 | 0.0012 | 1.1 | 0.7 | 1.3 | 1.2 | 1.8 | 2.0 |
| 18.90 | 0.0262 | 23.2 | 16.4 | 28.7 | 26.8 | 36.7 | 41.9 |
| 19.51 | 0.0019 | 1.7 | 1.2 | 2.1 | 2.0 | 2.6 | 3.0 |
| 19.75 | 0.0016 | 1.4 | 1.0 | 1.7 | 1.6 | 2.1 | 2.5 |
| 20.20 | 0.0010 | 0.9 | 0.7 | 1.1 | 1.0 | 1.3 | 1.6 |
| 20.34 | 0.0018 | 1.6 | 1.2 | 1.9 | 1.8 | 2.3 | 2.8 |
| 20.83 | 0.0072 | 6.6 | 4.7 | 7.6 | 7.2 | 9.1 | 11.0 |
| 20.98 | 0.0073 | 6.7 | 4.8 | 7.7 | 7.3 | 9.1 | 11.1 |
| 21.86 | 0.0030 | 2.7 | 2.0 | 3.1 | 2.9 | 3.5 | 4.4 |
| 22.39 | 0.0034 | 3.2 | 2.3 | 3.5 | 3.3 | 4.0 | 5.0 |
| 22.86 | 0.0001 | 0.1 | 0.1 | 0.1 | 0.1 | 0.1 | 0.2 |
| 23.27 | 0.0004 | 0.4 | 0.3 | 0.4 | 0.4 | 0.4 | 0.6 |
| 23.89 | 0.0021 | 2.0 | 1.4 | 2.1 | 2.0 | 2.3 | 3.0 |
| 24.83 | 0.0113 | 10.7 | 7.8 | 11.1 | 10.8 | 11.7 | 15.6 |
| 32.90 | 0.0004 | 0.4 | 0.3 | 0.4 | 0.3 | 0.3 | 0.5 |
| 33.24 | 0.0001 | 0.1 | 0.1 | 0.1 | 0.1 | 0.1 | 0.1 |
| 34.42 | 0.0001 | 0.1 | 0.1 | 0.1 | 0.1 | 0.1 | 0.1 |
| 39.96 | 0.0002 | 0.2 | 0.1 | 0.1 | 0.1 | 0.1 | 0.2 |
| 41.11 | 0.0014 | 1.5 | 1.2 | 1.4 | 1.3 | 1.1 | 1.6 |
| 53.65 | 0.0019 | 2.1 | 1.6 | 1.9 | 1.7 | 1.5 | 1.9 |
| 60.91 | 0.0046 | 5.3 | 4.2 | 5.0 | 4.3 | 3.9 | 4.6 |
| 61.07 | 0.0113 | 13.0 | 10.3 | 12.2 | 10.5 | 9.5 | 11.3 |
| 61.31 | 0.0102 | 11.7 | 9.3 | 11.0 | 9.5 | 8.6 | 10.1 |
| 62.00 | 0.0005 | 0.6 | 0.4 | 0.5 | 0.4 | 0.4 | 0.5 |
| 62.19 | 0.0001 | 0.1 | 0.1 | 0.1 | 0.1 | 0.1 | 0.1 |
| 67.60 | 0.0176 | 20.7 | 16.6 | 19.7 | 16.7 | 15.9 | 17.3 |
| 68.01 | 0.0014 | 1.6 | 1.3 | 1.6 | 1.3 | 1.3 | 1.4 |
| 69.10 | 0.0012 | 1.4 | 1.1 | 1.4 | 1.2 | 1.1 | 1.2 |
| 69.28 | 0.0002 | 0.2 | 0.1 | 0.2 | 0.2 | 0.1 | 0.2 |
| 98.51 | 0.0017 | 2.2 | 1.8 | 2.1 | 1.8 | 2.0 | 1.7 |
| 98.73 | 0.0010 | 1.2 | 1.0 | 1.2 | 1.0 | 1.1 | 1.0 |
| 105.94 | 0.0001 | 0.2 | 0.1 | 0.2 | 0.1 | 0.1 | 0.1 |
| 108.51 | 0.0146 | 18.3 | 15.3 | 18.2 | 15.3 | 17.2 | 14.5 |
| 112.37 | 0.0001 | 0.1 | 0.1 | 0.1 | 0.1 | 0.1 | 0.1 |
| 122.80 | 0.0068 | 8.7 | 7.4 | 8.7 | 7.4 | 8.4 | 7.0 |
| 123.44 | 0.0008 | 1.0 | 0.9 | 1.0 | 0.9 | 1.0 | 0.8 |
| 134.43 | 0.0002 | 0.2 | 0.2 | 0.2 | 0.2 | 0.2 | 0.2 |
| 134.63 | 0.0127 | 16.3 | 14.0 | 16.3 | 13.9 | 15.9 | 13.4 |
| 135.68 | 0.0004 | 0.5 | 0.4 | 0.5 | 0.4 | 0.5 | 0.4 |
| 136.58 | 0.0011 | 1.5 | 1.3 | 1.5 | 1.3 | 1.4 | 1.2 |
| 155.37 | 0.0004 | 0.5 | 0.5 | 0.5 | 0.4 | 0.5 | 0.4 |
| 155.92 | 0.0001 | 0.2 | 0.2 | 0.2 | 0.2 | 0.2 | 0.2 |
| 158.23 | 0.0001 | 0.2 | 0.2 | 0.2 | 0.2 | 0.2 | 0.2 |
| 159.03 | 0.0011 | 1.4 | 1.2 | 1.4 | 1.2 | 1.4 | 1.2 |
| 160.21 | 0.0176 | 23.0 | 20.1 | 23.0 | 20.0 | 22.8 | 19.5 |
| Sum | 0.2473 | 250.5 | 192.5 | 305.1 | 266.3 | 364.6 | 363.8 |

Both edges move into the gap, so its shift is minus their sum. A band isn't parabolic over the whole sphere, so the sum is repeated with every mass halved and doubled, and the larger change is its error bar.

| T (K) | Shift of the gap (meV) | With the masses halved | Doubled | Error bar |
| --- | --- | --- | --- | --- |
| 0 | −442.9 | −367.4 | −515.0 | 75.6 |
| 300 | −571.4 | −505.2 | −580.6 | 66.2 |
| 600 | −728.3 | −688.4 | −643.4 | 84.9 |

Fröhlich's coupling constant, the sum of s e²k/2ħω averaged over directions, is 14.73 for holes and 8.64 for electrons with these masses. The carriers' calculation uses its own bands' thermally averaged masses and one effective phonon, so its constants differ.

### Thermal expansion

The supercells keep the static lattice. In the calculation of compression and biaxial strain, VASP's relaxations under pressure changed this polymorph's gap by dE/d ln V = −0.11 eV. The calculation of thermal expansion and heat capacity works to first order in the phonons' Grüneisen tensors, in the structure search's learned potential, which isn't PET-MAD. It gave the volume's expansion coefficient, in 10⁻⁶/K, as 57.5 at 100 K, 67.9 at 200 K, 71.1 at 300 K, 72.7 at 400 K and 74.2 at 600 K. That is joined by straight lines from zero at 0 K and integrated. This leaves out the expansion by zero-point motion, and takes the cell to swell in the shape in which it shrinks under pressure.

| T (K) | ΔV/V | Shift of the gap (meV) |
| --- | --- | --- |
| 300 | 0.01609 | −0.11 eV × 0.01609 = −1.7 |
| 600 | 0.03797 | −0.11 eV × 0.03797 = −4.0 |

### Error bars and the sum

The sampling error is the standard error over the patterns. The error from the choice of levels is the difference from the wide groups' mean shifts, of −213.7 meV at 0 K, −334.4 meV at 300 K and −525.4 meV at 600 K. The error from the size is the difference between the two supercells' wide groups at 300 K, |−334.4 − (−270.7)| = 63.7 meV, or that difference's standard error of 33.7 meV if it is more. It includes the smaller supercell's sampling noise and its coarser sum over the electrons' wave vectors, and tests no direction in which the two are equally long. At another temperature it is multiplied by the ratio of the wide groups' shifts, capped at 2. The error from the amplitudes is the shift times |1/√r − 1| at 0 K, and times |1/r − 1| above.

| T (K) | Sampling (meV) | Choice of levels (meV) | Supercell's size, by the wider groups (meV) | Amplitudes (meV) | In quadrature (meV) | DFT's restoring work over the harmonic one |
| --- | --- | --- | --- | --- | --- | --- |
| 0 | 17.3 | 37.9 | 40.7 | 6.9 | 58.6 | 1.06 |
| 300 | 11.5 | 75.1 | 63.7 | 33.5 | 104.6 | 1.09 |
| 600 | 28.3 | 118.9 | 100.1 | 90.9 | 182.3 | 1.16 |

The parts add up as follows, and their bars in quadrature.

| T (K) | In the supercell (meV) | By longer polar waves (meV) | By expansion (meV) | In all (meV) |
| --- | --- | --- | --- | --- |
| 0 | −252 ± 59 | −443 ± 76 | 0 | −695 ± 96 |
| 300 | −409 ± 105 | −571 ± 66 | −2 | −982 ± 124 |
| 600 | −644 ± 182 | −728 ± 85 | −4 | −1376 ± 201 |

Between 300 and 600 K the slope is (−1376 − (−982))/300 = −1.313 meV/K. The patterns' own slopes in the supercell are −0.844, −0.660 and −0.845 meV/K, with a standard error of 0.062. The errors from the levels, the size and the amplitudes change between those temperatures by 0.146, 0.121 and 0.191 meV/K, and all four in quadrature give ±0.277 meV/K.

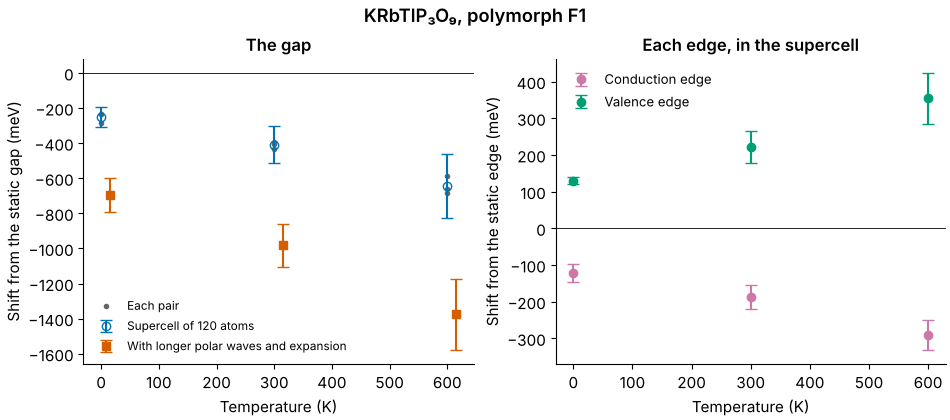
The gap's shift from its value with the atoms at rest, with its error bars (left), and each edge's shift in the main supercell, with its standard error (right). Points of one temperature are set a little apart.

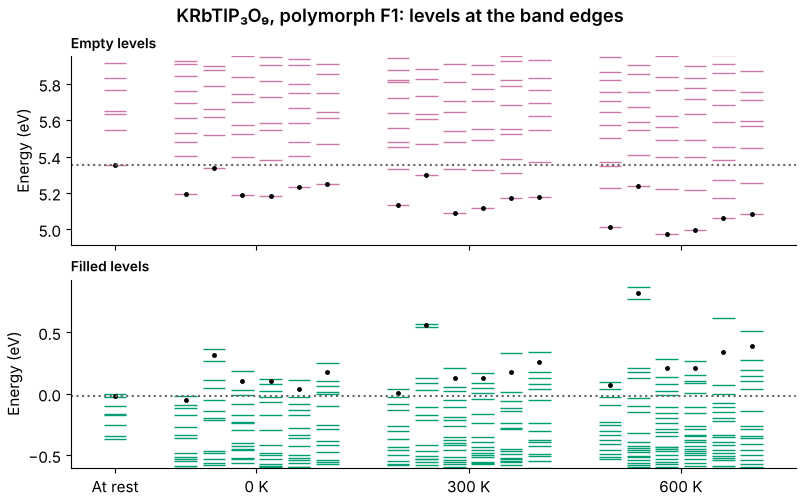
The levels at each band edge's wave vector in the main supercell, at rest and in each displaced arrangement that is used, measured from the highest filled level at rest. Black dots are the means that stand for the edges, and the dotted lines are those at rest.

### Limits

No bar covers the functional's error in the coupling, or the error of the expansion's part. Self-trapping and spin–orbit coupling are left out. Each edge is followed at one wave vector, and another may pass it.

With spin–orbit coupling this polymorph's edges, and their masses, may not be those followed here, which no bar covers.

The valence edge lies among many close levels, so its outermost ones pick out whichever sites the displacements favour. Reversal doesn't cancel that, and it grows with the supercell. Its wider group moves by +92, +148 and +235 meV, which that edge's standard errors don't cover, and the error from the choice of levels is one-sided, towards a smaller shift.

Fröhlich's coupling constant is 14.7 for holes and 8.6 for electrons, from the masses at the very edges and summed over all polar phonons (thermally averaged masses and one effective phonon, as used for mobility, give other values). The longer polar waves are taken only to lowest order, which no bar covers.

The longer polar waves' part is for a free electron and a free hole, and would be smaller for a bound pair. Its bar is from halving and doubling the masses.

The expansion by zero-point motion is left out.

### Wall time and hardware

Phonons by finite displacements in PET-MAD, supercells of 120 and 60 atoms: 140 s of wall time on 16 virtual x86-64 CPUs (Intel(R) Xeon(R) Processor), loading included
VASP, r²SCAN+rVV10, self-consistent supercell of 120 atoms: a median of 18 min of wall time each (13 to 68 over 19 runs, to the nearest minute), on 60 virtual x86-64 CPUs of shared hosts
VASP, r²SCAN+rVV10, self-consistent supercell of 60 atoms: a median of 3 min of wall time each (3 to 4 over 5 runs, to the nearest minute), on 60 virtual x86-64 CPUs of shared hosts

Further known sources of error: the mesh of k-points or wave vectors.

## Molecular dynamics of KRbTlP3O9, polymorph F1

Classical molecular dynamics in a learned interatomic potential, by velocity Verlet with stochastic rescaling of the velocities and of the cell, which sample the constant-temperature, constant-pressure ensemble. It asks whether the structure survives heat, where it melts, and how its atoms move. The nuclei are classical, which overstates the heat capacity and the expansion of light or stiffly bound atoms near room temperature, and understates their motion. The potential has no explicit electrons. The runs last tens of picoseconds in small boxes, so surviving them shows that nothing happens quickly, and says nothing of slow decomposition.

Polymorph F1 has several orderings. Those run were F1-1250 (39%) and F1-287 (36%), with the shares that they stand for at 300 K, by which the averages are weighted. No run is long enough for the orderings to come to equilibrium, so each keeps the one that it began with unless atoms are seen to move.

### Ordering F1-1250

#### The box

Relaxed again in the learned potential, the cell has 60 atoms, with a = 7.606, b = 10.420 and c = 11.929 Å, α = 85.7°, β = 84.7° and γ = 86.8°. Its volume is 15.627 Å³ per atom, 0.8% more than in r²SCAN+rVV10. This is the smallest cell with its shortest edges, and all directions below refer to it.

| Atom | Element | x | y | z |
| --- | --- | --- | --- | --- |
| 1 | K | 0.9404 | 0.2831 | 0.0951 |
| 2 | Tl | 0.5325 | 0.1883 | 0.5922 |
| 3 | Rb | 0.7361 | 0.0453 | 0.9093 |
| 4 | K | 0.1418 | 0.1404 | 0.4067 |
| 5 | P | 0.2761 | 0.8981 | 0.6773 |
| 6 | P | 0.4604 | 0.2223 | 0.1831 |
| 7 | P | 0.3796 | 0.4377 | 0.3237 |
| 8 | P | 0.2127 | 0.1099 | 0.8224 |
| 9 | O | 0.4753 | 0.8701 | 0.7108 |
| 10 | O | 0.4860 | 0.3641 | 0.2221 |
| 11 | O | 0.1853 | 0.4628 | 0.2814 |
| 12 | O | 0.1822 | 0.9685 | 0.7847 |
| 13 | O | 0.8730 | 0.1010 | 0.6697 |
| 14 | O | 0.2697 | 0.2006 | 0.1810 |
| 15 | O | 0.8189 | 0.2206 | 0.3214 |
| 16 | O | 0.4053 | 0.1283 | 0.8233 |
| 17 | O | 0.2877 | 0.9895 | 0.5757 |
| 18 | O | 0.5852 | 0.2069 | 0.0814 |
| 19 | O | 0.3578 | 0.3505 | 0.4274 |
| 20 | O | 0.0925 | 0.1286 | 0.9255 |
| 21 | Rb | 0.6079 | 0.6169 | 0.0868 |
| 22 | K | 0.1949 | 0.5253 | 0.5908 |
| 23 | Tl | 0.4027 | 0.3740 | 0.9083 |
| 24 | Rb | 0.8021 | 0.4705 | 0.4081 |
| 25 | P | 0.9582 | 0.2251 | 0.6728 |
| 26 | P | 0.1233 | 0.5577 | 0.1781 |
| 27 | P | 0.0448 | 0.7689 | 0.3259 |
| 28 | P | 0.8797 | 0.4359 | 0.8173 |
| 29 | O | 0.1514 | 0.2017 | 0.7176 |
| 30 | O | 0.1466 | 0.6978 | 0.2215 |
| 31 | O | 0.8480 | 0.7919 | 0.2863 |
| 32 | O | 0.8501 | 0.2963 | 0.7754 |
| 33 | O | 0.5178 | 0.4427 | 0.6781 |
| 34 | O | 0.9344 | 0.5332 | 0.1726 |
| 35 | O | 0.4682 | 0.5607 | 0.3244 |
| 36 | O | 0.0713 | 0.4587 | 0.8144 |
| 37 | O | 0.9801 | 0.3145 | 0.5708 |
| 38 | O | 0.2499 | 0.5470 | 0.0766 |
| 39 | O | 0.0308 | 0.6807 | 0.4292 |
| 40 | O | 0.7638 | 0.4472 | 0.9234 |
| 41 | Rb | 0.2633 | 0.9488 | 0.0922 |
| 42 | K | 0.8626 | 0.8576 | 0.5882 |
| 43 | Tl | 0.0694 | 0.7042 | 0.9029 |
| 44 | Tl | 0.4625 | 0.8076 | 0.4089 |
| 45 | P | 0.6141 | 0.5629 | 0.6783 |
| 46 | P | 0.7827 | 0.8844 | 0.1822 |
| 47 | P | 0.7235 | 0.1001 | 0.3231 |
| 48 | P | 0.5474 | 0.7810 | 0.8149 |
| 49 | O | 0.8096 | 0.5314 | 0.7171 |
| 50 | O | 0.8168 | 0.0259 | 0.2180 |
| 51 | O | 0.5251 | 0.1307 | 0.2882 |
| 52 | O | 0.5162 | 0.6377 | 0.7818 |
| 53 | O | 0.1858 | 0.7755 | 0.6762 |
| 54 | O | 0.5900 | 0.8666 | 0.1843 |
| 55 | O | 0.1288 | 0.8940 | 0.3267 |
| 56 | O | 0.7394 | 0.8018 | 0.8093 |
| 57 | O | 0.6370 | 0.6507 | 0.5752 |
| 58 | O | 0.8995 | 0.8657 | 0.0778 |
| 59 | O | 0.7072 | 0.0115 | 0.4264 |
| 60 | O | 0.4327 | 0.7999 | 0.9202 |

It was repeated 2×2×2 times, which gives 480 atoms and a box 15.1 Å wide at its narrowest. The time step was 2 fs, set by the lightest atom.

#### Heating until it flows

Three independent runs began at 100 K and were heated at 20 K/ps at zero pressure, with the cell free to change size and shape. The first run's table has every element. Each row is a mean over 2 ps. An element's order is the projection of its 20 strongest Bragg amplitudes on those of the crystal at rest, Re Σ F(hkl) F₀(hkl)* / Σ |F₀(hkl)|². Vibration lowers it gently, and melting takes it to 0. Its move is the mean squared shift, in Å², of its atoms' mean positions since two rows before. The order counts as lost from where its mean over the atoms stays under 0.25, which sliding layers or turning groups can bring about too. The box flows from where every element's move stays over 1.5 Å².

| T (K) | Enthalpy (meV/atom) | V (Å³/atom) | K order | Tl order | Rb order | P order | O order | Mean order | K move | Tl move | Rb move | P move | O move |
| --- | --- | --- | --- | --- | --- | --- | --- | --- | --- | --- | --- | --- | --- |
| 120 | 0.0 | 15.772 | 0.99 | 0.99 | 0.99 | 0.99 | 0.97 | 0.98 | 0.00 | 0.00 | 0.00 | 0.00 | 0.00 |
| 160 | 10.7 | 15.758 | 0.99 | 0.98 | 0.99 | 0.98 | 0.96 | 0.97 | 0.00 | 0.00 | 0.00 | 0.00 | 0.00 |
| 200 | 20.3 | 15.808 | 0.98 | 0.98 | 0.98 | 0.98 | 0.95 | 0.96 | 0.00 | 0.00 | 0.00 | 0.00 | 0.00 |
| 240 | 31.6 | 15.953 | 0.98 | 0.97 | 0.98 | 0.97 | 0.94 | 0.95 | 0.00 | 0.00 | 0.00 | 0.00 | 0.00 |
| 280 | 43.4 | 15.986 | 0.97 | 0.96 | 0.97 | 0.97 | 0.92 | 0.94 | 0.00 | 0.00 | 0.00 | 0.00 | 0.00 |
| 320 | 54.0 | 16.107 | 0.97 | 0.96 | 0.97 | 0.96 | 0.91 | 0.93 | 0.00 | 0.00 | 0.00 | 0.00 | 0.00 |
| 360 | 67.4 | 16.103 | 0.96 | 0.95 | 0.96 | 0.95 | 0.89 | 0.91 | 0.00 | 0.00 | 0.00 | 0.00 | 0.00 |
| 400 | 73.6 | 16.119 | 0.96 | 0.95 | 0.96 | 0.95 | 0.88 | 0.91 | 0.00 | 0.00 | 0.00 | 0.00 | 0.00 |
| 440 | 83.6 | 16.243 | 0.95 | 0.94 | 0.95 | 0.94 | 0.86 | 0.89 | 0.00 | 0.01 | 0.01 | 0.00 | 0.00 |
| 480 | 96.3 | 16.261 | 0.94 | 0.93 | 0.95 | 0.94 | 0.86 | 0.89 | 0.00 | 0.00 | 0.00 | 0.00 | 0.00 |
| 520 | 110.1 | 16.319 | 0.94 | 0.91 | 0.94 | 0.93 | 0.82 | 0.86 | 0.01 | 0.01 | 0.01 | 0.00 | 0.01 |
| 560 | 115.3 | 16.357 | 0.93 | 0.92 | 0.94 | 0.93 | 0.83 | 0.87 | 0.01 | 0.01 | 0.01 | 0.00 | 0.01 |
| 600 | 130.9 | 16.542 | 0.92 | 0.91 | 0.92 | 0.91 | 0.78 | 0.83 | 0.01 | 0.01 | 0.01 | 0.01 | 0.01 |
| 640 | 134.8 | 16.509 | 0.92 | 0.91 | 0.93 | 0.92 | 0.80 | 0.85 | 0.01 | 0.01 | 0.01 | 0.01 | 0.01 |
| 680 | 147.6 | 16.490 | 0.92 | 0.89 | 0.92 | 0.92 | 0.80 | 0.84 | 0.01 | 0.01 | 0.01 | 0.01 | 0.01 |
| 720 | 159.7 | 16.583 | 0.91 | 0.89 | 0.91 | 0.90 | 0.77 | 0.82 | 0.01 | 0.01 | 0.01 | 0.01 | 0.01 |
| 760 | 169.3 | 16.730 | 0.90 | 0.88 | 0.91 | 0.90 | 0.76 | 0.81 | 0.01 | 0.01 | 0.01 | 0.01 | 0.01 |
| 800 | 176.8 | 16.688 | 0.89 | 0.88 | 0.90 | 0.88 | 0.74 | 0.80 | 0.02 | 0.01 | 0.02 | 0.01 | 0.02 |
| 840 | 197.1 | 16.765 | 0.88 | 0.85 | 0.88 | 0.87 | 0.70 | 0.77 | 0.01 | 0.03 | 0.02 | 0.01 | 0.02 |
| 880 | 207.6 | 17.054 | 0.87 | 0.84 | 0.88 | 0.85 | 0.67 | 0.75 | 0.02 | 0.03 | 0.02 | 0.02 | 0.02 |
| 920 | 224.9 | 17.215 | 0.86 | 0.83 | 0.87 | 0.84 | 0.63 | 0.71 | 0.03 | 0.04 | 0.03 | 0.03 | 0.09 |
| 960 | 234.3 | 17.409 | 0.86 | 0.81 | 0.85 | 0.84 | 0.63 | 0.71 | 0.04 | 0.05 | 0.04 | 0.02 | 0.05 |
| 1000 | 246.3 | 17.610 | 0.81 | 0.74 | 0.81 | 0.77 | 0.49 | 0.60 | 0.08 | 0.13 | 0.08 | 0.06 | 0.21 |
| 1040 | 263.9 | 17.889 | 0.79 | 0.71 | 0.79 | 0.74 | 0.42 | 0.55 | 0.10 | 0.13 | 0.08 | 0.07 | 0.21 |
| 1080 | 279.8 | 17.918 | 0.77 | 0.71 | 0.74 | 0.72 | 0.39 | 0.52 | 0.19 | 0.17 | 0.09 | 0.14 | 0.31 |
| 1120 | 297.0 | 18.075 | 0.71 | 0.62 | 0.63 | 0.60 | 0.24 | 0.39 | 0.33 | 0.32 | 0.28 | 0.29 | 0.72 |
| 1160 | 308.1 | 18.564 | 0.64 | 0.56 | 0.60 | 0.52 | 0.12 | 0.29 | 0.55 | 0.73 | 0.45 | 0.44 | 1.09 |
| 1200 | 322.8 | 18.999 | 0.55 | 0.36 | 0.53 | 0.31 | 0.08 | 0.21 | 1.25 | 1.55 | 0.61 | 1.43 | 2.15 |
| 1240 | 337.1 | 18.911 | 0.36 | 0.19 | 0.36 | 0.17 | 0.06 | 0.13 | 2.77 | 3.74 | 1.99 | 2.82 | 3.69 |
| 1280 | 358.8 | 19.056 | 0.31 | 0.12 | 0.25 | 0.21 | 0.06 | 0.12 | 3.91 | 2.60 | 3.52 | 1.23 | 1.96 |
| 1320 | 370.2 | 19.150 | 0.35 | 0.18 | 0.33 | 0.19 | 0.07 | 0.14 | 3.18 | 2.14 | 2.81 | 1.19 | 2.28 |
| 1360 | 385.0 | 19.386 | 0.32 | 0.21 | 0.27 | 0.17 | 0.06 | 0.13 | 3.01 | 3.10 | 2.07 | 1.17 | 2.36 |
| 1400 | 387.1 | 19.704 | 0.26 | 0.21 | 0.23 | 0.16 | 0.07 | 0.12 | 3.29 | 3.75 | 3.41 | 1.56 | 3.28 |
| 1440 | 420.1 | 19.860 | 0.17 | 0.14 | 0.16 | 0.19 | 0.06 | 0.11 | 4.44 | 7.09 | 5.81 | 2.34 | 3.81 |
| 1480 | 416.8 | 20.032 | 0.11 | 0.09 | 0.17 | 0.12 | 0.05 | 0.08 | 6.01 | 6.96 | 5.16 | 1.77 | 3.17 |
| 1520 | 427.4 | 20.133 | 0.12 | 0.17 | 0.17 | 0.11 | 0.05 | 0.09 | 7.98 | 8.03 | 5.84 | 2.59 | 4.38 |
| 1560 | 453.1 | 20.338 | 0.12 | 0.13 | 0.14 | 0.16 | 0.04 | 0.08 | 10.00 | 7.13 | 3.46 | 1.81 | 3.40 |
| 1600 | 452.5 | 20.180 | 0.12 | 0.12 | 0.13 | 0.15 | 0.04 | 0.07 | 11.44 | 9.58 | 8.74 | 2.83 | 4.51 |

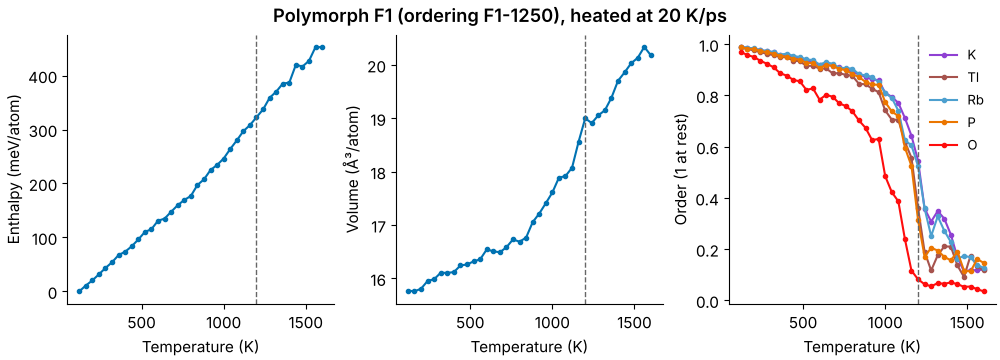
The enthalpy (from the first point), volume and each element's order as polymorph F1 (ordering F1-1250) is heated at 20 K/ps in the learned potential. The dashed line, at 1200 K, is where the order's mean over the atoms falls under 0.25 for good.

Heated at 20 K/ps, the crystal lost its order at about 1200 K, and all its atoms flowed from about 1400 K. A perfect crystal with no surface superheats at this rate, so it would melt below where it flowed.

Another run, with the order's mean over the atoms, and the least move among the elements:

| T (K) | Enthalpy (meV/atom) | V (Å³/atom) | Mean order | Move |
| --- | --- | --- | --- | --- |
| 120 | 0.0 | 15.740 | 0.97 | 0.00 |
| 160 | 9.9 | 15.775 | 0.96 | 0.00 |
| 200 | 21.4 | 15.840 | 0.96 | 0.00 |
| 240 | 31.0 | 15.823 | 0.95 | 0.00 |
| 280 | 42.5 | 15.922 | 0.94 | 0.00 |
| 320 | 51.8 | 15.976 | 0.93 | 0.00 |
| 360 | 64.3 | 16.115 | 0.92 | 0.00 |
| 400 | 71.6 | 16.081 | 0.91 | 0.00 |
| 440 | 80.8 | 16.106 | 0.90 | 0.00 |
| 480 | 91.4 | 16.234 | 0.89 | 0.00 |
| 520 | 104.4 | 16.339 | 0.87 | 0.00 |
| 560 | 117.5 | 16.332 | 0.86 | 0.00 |
| 600 | 127.1 | 16.403 | 0.86 | 0.00 |
| 640 | 137.6 | 16.413 | 0.85 | 0.01 |
| 680 | 150.8 | 16.557 | 0.83 | 0.01 |
| 720 | 167.7 | 16.676 | 0.82 | 0.01 |
| 760 | 177.7 | 16.753 | 0.81 | 0.01 |
| 800 | 185.3 | 16.835 | 0.78 | 0.01 |
| 840 | 196.9 | 16.856 | 0.75 | 0.02 |
| 880 | 205.9 | 17.071 | 0.76 | 0.02 |
| 920 | 218.7 | 17.076 | 0.70 | 0.03 |
| 960 | 230.6 | 17.152 | 0.69 | 0.03 |
| 1000 | 254.9 | 17.610 | 0.62 | 0.04 |
| 1040 | 263.6 | 17.820 | 0.54 | 0.05 |
| 1080 | 284.9 | 18.035 | 0.42 | 0.20 |
| 1120 | 309.5 | 18.621 | 0.30 | 0.37 |
| 1160 | 308.1 | 19.007 | 0.20 | 0.77 |
| 1200 | 333.1 | 19.217 | 0.16 | 1.14 |
| 1240 | 353.4 | 19.529 | 0.14 | 0.92 |
| 1280 | 372.6 | 19.837 | 0.12 | 1.16 |
| 1320 | 367.2 | 19.861 | 0.09 | 1.90 |
| 1360 | 388.2 | 19.905 | 0.07 | 3.07 |
| 1400 | 402.7 | 20.496 | 0.08 | 3.69 |
| 1440 | 417.8 | 19.950 | 0.07 | 2.11 |
| 1480 | 425.5 | 20.002 | 0.07 | 2.86 |

Another run, with the order's mean over the atoms, and the least move among the elements:

| T (K) | Enthalpy (meV/atom) | V (Å³/atom) | Mean order | Move |
| --- | --- | --- | --- | --- |
| 120 | 0.0 | 15.716 | 0.97 | 0.00 |
| 160 | 7.9 | 15.793 | 0.97 | 0.00 |
| 200 | 19.6 | 15.812 | 0.96 | 0.00 |
| 240 | 30.7 | 15.856 | 0.95 | 0.00 |
| 280 | 39.7 | 15.965 | 0.94 | 0.00 |
| 320 | 51.7 | 16.018 | 0.93 | 0.00 |
| 360 | 62.4 | 15.988 | 0.92 | 0.00 |
| 400 | 72.1 | 16.022 | 0.92 | 0.00 |
| 440 | 82.8 | 16.151 | 0.90 | 0.00 |
| 480 | 94.1 | 16.243 | 0.89 | 0.00 |
| 520 | 107.6 | 16.321 | 0.88 | 0.00 |
| 560 | 120.6 | 16.337 | 0.87 | 0.00 |
| 600 | 130.7 | 16.538 | 0.85 | 0.00 |
| 640 | 140.2 | 16.401 | 0.84 | 0.01 |
| 680 | 150.3 | 16.525 | 0.84 | 0.00 |
| 720 | 165.1 | 16.747 | 0.82 | 0.01 |
| 760 | 171.2 | 16.718 | 0.80 | 0.01 |
| 800 | 179.4 | 16.811 | 0.79 | 0.01 |
| 840 | 201.4 | 17.044 | 0.77 | 0.02 |
| 880 | 211.2 | 17.101 | 0.74 | 0.02 |
| 920 | 221.5 | 17.124 | 0.71 | 0.03 |
| 960 | 242.9 | 17.509 | 0.67 | 0.02 |
| 1000 | 253.9 | 17.701 | 0.60 | 0.07 |
| 1040 | 263.9 | 17.871 | 0.49 | 0.12 |
| 1080 | 290.9 | 18.242 | 0.31 | 0.29 |
| 1120 | 301.3 | 18.624 | 0.24 | 0.68 |
| 1160 | 314.4 | 18.695 | 0.21 | 0.60 |
| 1200 | 317.3 | 18.723 | 0.18 | 0.50 |
| 1240 | 332.6 | 19.063 | 0.11 | 1.04 |
| 1280 | 346.0 | 19.381 | 0.15 | 0.69 |
| 1320 | 356.0 | 19.632 | 0.15 | 0.85 |
| 1360 | 375.9 | 19.692 | 0.14 | 1.05 |
| 1400 | 389.9 | 19.652 | 0.11 | 0.99 |
| 1440 | 399.1 | 20.122 | 0.13 | 0.84 |
| 1480 | 417.5 | 20.071 | 0.11 | 1.22 |
| 1520 | 433.0 | 20.104 | 0.12 | 1.53 |
| 1560 | 446.0 | 20.335 | 0.09 | 2.00 |
| 1600 | 477.0 | 20.429 | 0.06 | 2.25 |
| 1640 | 472.3 | 20.665 | 0.06 | 4.56 |
| 1680 | 484.1 | 20.736 | 0.07 | 3.53 |
| 1720 | 489.3 | 20.697 | 0.07 | 3.05 |

Read in the same way, the runs give:

| Run | Order lost (K) | Flows (K) |
| --- | --- | --- |
| 1 | 1200 | 1400 |
| 2 | 1160 | 1320 |
| 3 | 1120 | 1520 |

Over 3 independent heating runs the order was lost at 1160 ± 23 K. That error is the runs' scatter, and leaves out the potential's own. It is the standard error of the mean, or half the step between rows if that is larger.

#### The crystal beside its own melt

A second copy of the box was melted, and cooled to 1000 K. That melt and the crystal were each followed there for 8 ps at zero pressure. The enthalpy is from the crystal at rest. Errors are from five blocks, and are doubled, since blocks so short are correlated.

|  | Enthalpy (meV/atom) | V (Å³/atom) |
| --- | --- | --- |
| Crystal | 288.3 ± 5.6 | 17.705 ± 0.255 |
| Melt | 343.8 ± 1.7 | 19.744 ± 0.153 |

So the heat of melting at that temperature is 343.8 − 288.3 = 56 ± 6 meV per atom, and the volume changes by 19.744/17.705 − 1 = 12%. A melt that is thick at that temperature may not have had time to settle, which those errors leave out.

A surface takes away the barrier to melting, so such a melt was stacked on a slab of the crystal 49.0 Å thick, cut across the c axis where that leaves the least dipole. That gave 1440 atoms, 77.8 Å long, with two interfaces of 345 Å². Copies settled for 4 ps at each temperature and then ran for 40 ps at zero pressure. Melting takes up heat and freezing gives it out, so the enthalpy shows which side grows. The table has it in meV per atom, from the mean of each run's first three values.

| Time (ps) | 810 K | 910 K | 1010 K | 1110 K | 1210 K | 1310 K |
| --- | --- | --- | --- | --- | --- | --- |
| 1 | 0.6 | 1.2 | 5.0 | -1.2 | -7.2 | 1.7 |
| 3 | 0.1 | -2.0 | 1.6 | -0.5 | -0.4 | 0.2 |
| 5 | -0.7 | 0.9 | -6.6 | 1.7 | 7.6 | -1.9 |
| 7 | -6.2 | 1.8 | -7.4 | -0.6 | -0.5 | 6.4 |
| 9 | -6.5 | 4.6 | -6.4 | 0.3 | 0.4 | 4.7 |
| 11 | -7.6 | 5.5 | -2.0 | 2.9 | -0.8 | 12.8 |
| 13 | -6.0 | 0.9 | -3.8 | 8.0 | -0.7 | 10.9 |
| 15 | -7.0 | 0.3 | -2.8 | 9.6 | -5.1 | 4.4 |
| 17 | -11.2 | 1.3 | 3.8 | 5.3 | -1.5 | 10.5 |
| 19 | -5.5 | 0.0 | 1.9 | 4.2 | -1.7 | 11.6 |
| 21 | -6.8 | 3.9 | 4.4 | 0.1 | 2.8 | 4.7 |
| 23 | -5.8 | 6.2 | -1.1 | 7.9 | -1.4 | 2.3 |
| 25 | -4.8 | 4.0 | -0.1 | 2.4 | 0.1 | -3.9 |
| 27 | -4.7 | 4.8 | 1.9 | 3.5 | 1.6 | -1.9 |
| 29 | -8.9 | -3.3 | 0.0 | 4.9 | -0.2 | 1.4 |
| 31 | -7.5 | 1.5 | 4.1 | -3.1 | -3.9 | 2.5 |
| 33 | -9.3 | 4.0 | 0.6 | 1.1 | -2.4 | 6.9 |
| 35 | -9.4 | 0.5 | -2.0 | 4.3 | -4.3 | -0.4 |
| 37 | -5.5 | 2.1 | -2.0 | 9.0 | -1.1 | 2.3 |
| 39 | -8.5 | 2.8 | 0.5 | 4.7 | 0.2 | 0.1 |

The mean of the last three values, over the heat of melting of 56 meV per atom, is the run's rise, which is about the share of the box that melted between those times. It misses what melted sooner, so it can be small in a hot run whose slab has gone. Its error is from the scatter between successive values, taken 1.6 times since they are correlated. The table also gives the share of each element's atoms in the slab that ended within 1.5 Å of where they began, and the share of the melt's atoms within 0.7 Å of the crystal's lattice, carried on beyond its faces, at the start and at the end. A run melts if its rise is over 6% and over twice its error. If instead no element kept 30% of its places, its slab counts as gone, by melting while it settled, provided that a colder run melted. Otherwise it has only left its places, as sliding would do too. It grows if half the melt ends on the lattice, or if the enthalpy fell by 6% and the share on the lattice rose by 10 points, since a cold melt also gives out heat by relaxing.

| T (K) | Rise (%) | K kept (%) | Tl kept (%) | Rb kept (%) | P kept (%) | O kept (%) | Melt on the lattice (%) | Verdict |
| --- | --- | --- | --- | --- | --- | --- | --- | --- |
| 810 | -14 ± 4 | 97 | 98 | 95 | 99 | 96 | 6 to 7 | steady |
| 910 | 3 ± 5 | 64 | 64 | 66 | 84 | 72 | 6 to 5 | steady |
| 1010 | -2 ± 6 | 19 | 12 | 20 | 25 | 19 | 5 to 2 | left its places |
| 1110 | 11 ± 7 | 3 | 9 | 9 | 19 | 15 | 4 to 3 | left its places |
| 1210 | -3 ± 6 | 2 | 6 | 6 | 26 | 21 | 6 to 3 | left its places |
| 1310 | 1 ± 8 | 2 | 2 | 2 | 6 | 7 | 4 to 2 | left its places |

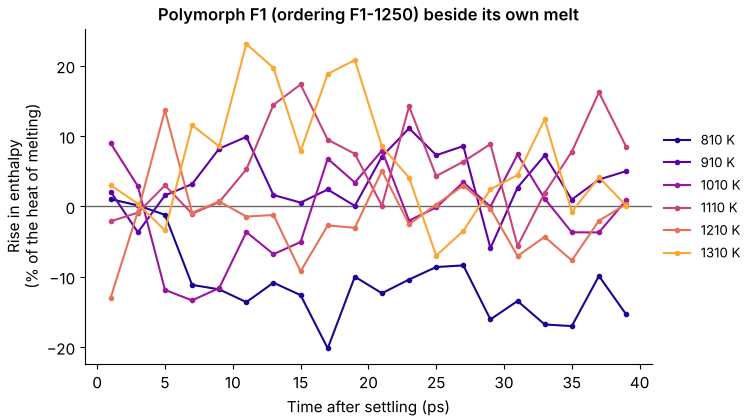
The enthalpy of a box of polymorph F1 (ordering F1-1250) and its melt against time, at 6 temperatures, from each run's start and as a share of the heat of melting. A rising line is melting, and a falling one is growth or a relaxing melt. A level line is a slab that neither melts nor grows, or one that has already gone.

Beside its own melt the slab's atoms left their places from 1010 K, but with no clear rise in the enthalpy. That may be melting, sliding or a change of structure, so the test gave no firm bound. A complex crystal grows far more slowly than it melts, and a slab this thin can melt a little below the bulk. This is melting to a liquid of the same composition, and a real sample may first split into other compounds, which takes longer than any of these runs.

#### Runs at fixed temperatures

Independent runs began from the crystal at rest. Each settled for 10 ps and was measured for 20 ps at zero pressure, and then ran for 20 ps in its mean cell with a weak thermostat, so that the vibrations are undisturbed. The temperatures were chosen from the runs above. The enthalpy is measured from the crystal at rest, and errors are from five blocks.

| T set (K) | T found (K) | Enthalpy (meV/atom) | V (Å³/atom) | a (Å) | b (Å) | c (Å) | α (°) | β (°) | γ (°) |
| --- | --- | --- | --- | --- | --- | --- | --- | --- | --- |
| 300 | 301 | 79.5 ± 0.4 | 16.018 ± 0.013 | 7.677 ± 0.008 | 10.542 ± 0.016 | 11.970 ± 0.011 | 85.95 ± 0.13 | 84.98 ± 0.23 | 86.54 ± 0.05 |
| 450 | 449 | 119.0 ± 0.7 | 16.239 ± 0.010 | 7.711 ± 0.007 | 10.572 ± 0.008 | 12.042 ± 0.016 | 85.84 ± 0.10 | 85.34 ± 0.18 | 86.54 ± 0.09 |
| 600 | 609 | 163.3 ± 1.8 | 16.523 ± 0.032 | 7.738 ± 0.009 | 10.619 ± 0.023 | 12.148 ± 0.021 | 86.00 ± 0.20 | 85.63 ± 0.05 | 86.70 ± 0.11 |
| 775 | 772 | 210.1 ± 1.4 | 16.828 ± 0.048 | 7.795 ± 0.020 | 10.656 ± 0.032 | 12.226 ± 0.033 | 86.49 ± 0.19 | 86.03 ± 0.22 | 86.87 ± 0.14 |
| 925 | 925 | 269.4 ± 0.6 | 17.615 ± 0.116 | 7.919 ± 0.017 | 10.982 ± 0.058 | 12.209 ± 0.036 | 87.25 ± 0.23 | 87.44 ± 0.29 | 86.09 ± 0.37 |

A run that is still changing shows a drift. These are successive tenths of each measured stretch, as the enthalpy in meV per atom and V in Å³ per atom.

| Tenth | 300 K | 450 K | 600 K | 775 K | 925 K |
| --- | --- | --- | --- | --- | --- |
| 1 | 78.3, 16.001 | 117.9, 16.275 | 170.7, 16.631 | 211.7, 16.665 | 269.5, 17.199 |
| 2 | 80.5, 15.977 | 119.3, 16.232 | 169.4, 16.629 | 207.3, 16.955 | 268.3, 17.253 |
| 3 | 78.3, 16.016 | 120.6, 16.228 | 164.2, 16.529 | 211.4, 17.055 | 270.0, 17.568 |
| 4 | 79.3, 15.968 | 121.0, 16.220 | 160.1, 16.478 | 205.8, 16.847 | 268.2, 17.498 |
| 5 | 81.3, 16.058 | 117.9, 16.224 | 156.9, 16.463 | 203.6, 16.640 | 270.8, 17.729 |
| 6 | 80.6, 16.049 | 118.3, 16.213 | 161.3, 16.475 | 208.7, 16.685 | 272.6, 17.723 |
| 7 | 79.1, 15.996 | 118.3, 16.268 | 162.6, 16.552 | 211.8, 16.788 | 268.5, 17.694 |
| 8 | 80.4, 16.041 | 115.9, 16.182 | 164.1, 16.558 | 217.3, 16.982 | 268.3, 17.625 |
| 9 | 78.9, 16.030 | 117.5, 16.277 | 163.5, 16.495 | 213.1, 16.808 | 268.9, 17.853 |
| 10 | 77.9, 16.045 | 123.9, 16.267 | 159.8, 16.423 | 210.8, 16.852 | 268.5, 18.007 |

Straight lines were put through the runs at 300, 450, 600 and 775 K. They take the two coldest runs, and further ones for as long as the framework stands, no element diffuses and the relaxed frame stays within 3 meV per atom of the coldest's (below). A line's slope is Σ (T − T̄) y / Σ (T − T̄)², where T is the temperature found and Σ (T − T̄)² = 123777 K². With y = ln V, the volume's expansion is 13.020/123777 = 105 ± 6 × 10⁻⁶/K. The same for a, b and c gives 31 ± 5, 23 ± 7 and 46 ± 6 × 10⁻⁶/K. With y the enthalpy in meV, the heat capacity is 34341/123777 = 0.2774 meV/K per atom, or 3.22 ± 0.04 k. The errors are from the blocks' errors, or from the points' scatter about the line where that is larger. These are means over that range with classical nuclei, and a classical harmonic crystal has exactly 3 k.

#### Whether it survives

The last frame of each run was relaxed at 0 K, cell and all. A crystal that only vibrated returns to its starting energy, one that gathered defects ends above it, and an end below it is a lower structure or distortion that this box can hold. The framework counts as standing if the order's mean over the atoms is over 0.2 and some element's is over 0.3.

| T (K) | K order | Tl order | Rb order | P order | O order | Mean order | Relaxed energy (meV/atom) | Relaxed V (Å³/atom) | Atoms off their sites |
| --- | --- | --- | --- | --- | --- | --- | --- | --- | --- |
| 300 | 0.97 | 0.96 | 0.97 | 0.96 | 0.90 | 0.93 | 0.0 | 15.628 | 0 |
| 450 | 0.95 | 0.93 | 0.95 | 0.94 | 0.86 | 0.90 | 0.0 | 15.627 | 0 |
| 600 | 0.92 | 0.90 | 0.93 | 0.92 | 0.80 | 0.85 | 0.0 | 15.627 | 0 |
| 775 | 0.90 | 0.87 | 0.91 | 0.88 | 0.72 | 0.79 | 0.0 | 15.627 | 0 |
| 925 | 0.81 | 0.75 | 0.80 | 0.72 | 0.45 | 0.57 | 13.6 | 15.988 | 2 K, 1 Tl, 1 Rb, 9 P, 51 O |

The framework stood for 50 ps at 300, 450, 600, 775 and 925 K. Relaxed at 0 K, the last frame from 300, 450, 600 and 775 K returned to the starting structure. That from 925 K ended 13.6 meV per atom above the starting structure, with 64 atoms more than 0.7 Å from any starting site of their element. Most Tl atoms were at some time over 1 Å from their first site at 925 K, though no D was resolved. Wide swings, groups that turn or tilt, and a few hops can each do that. O changed place at 925 K without travelling far, whether by hops, by groups that turn or by a part that slid.

#### Thermal motion

The atoms' paths were followed over the last 40 ps of each run.

The mean squared displacement of K, in Å²:

| Time (ps) | 300 K | 450 K | 600 K | 775 K | 925 K |
| --- | --- | --- | --- | --- | --- |
| 0.05 | 0.044 | 0.065 | 0.092 | 0.110 | 0.136 |
| 0.10 | 0.133 | 0.195 | 0.278 | 0.336 | 0.417 |
| 0.15 | 0.188 | 0.281 | 0.411 | 0.507 | 0.649 |
| 0.25 | 0.151 | 0.244 | 0.385 | 0.517 | 0.798 |
| 0.45 | 0.164 | 0.256 | 0.381 | 0.499 | 0.887 |
| 0.75 | 0.145 | 0.232 | 0.351 | 0.473 | 0.953 |
| 1.35 | 0.138 | 0.217 | 0.328 | 0.449 | 0.992 |
| 2.30 | 0.138 | 0.213 | 0.341 | 0.464 | 1.000 |
| 4.00 | 0.140 | 0.215 | 0.338 | 0.461 | 1.055 |
| 6.00 | 0.131 | 0.217 | 0.340 | 0.439 | 1.035 |
| 8.00 | 0.149 | 0.219 | 0.340 | 0.442 | 1.074 |
| 10.00 | 0.142 | 0.226 | 0.347 | 0.452 | 1.104 |
| 12.00 | 0.144 | 0.214 | 0.350 | 0.453 | 1.082 |
| 14.00 | 0.138 | 0.215 | 0.337 | 0.493 | 1.119 |
| 16.00 | 0.138 | 0.216 | 0.346 | 0.442 | 0.994 |

The mean squared displacement of Tl, in Å²:

| Time (ps) | 300 K | 450 K | 600 K | 775 K | 925 K |
| --- | --- | --- | --- | --- | --- |
| 0.05 | 0.010 | 0.014 | 0.019 | 0.024 | 0.028 |
| 0.10 | 0.037 | 0.054 | 0.072 | 0.090 | 0.105 |
| 0.15 | 0.076 | 0.112 | 0.148 | 0.187 | 0.219 |
| 0.25 | 0.164 | 0.244 | 0.324 | 0.416 | 0.497 |
| 0.45 | 0.244 | 0.378 | 0.518 | 0.709 | 0.961 |
| 0.75 | 0.110 | 0.197 | 0.298 | 0.493 | 1.056 |
| 1.35 | 0.169 | 0.246 | 0.341 | 0.471 | 0.931 |
| 2.30 | 0.147 | 0.213 | 0.318 | 0.475 | 0.974 |
| 4.00 | 0.137 | 0.213 | 0.305 | 0.469 | 0.995 |
| 6.00 | 0.138 | 0.211 | 0.315 | 0.471 | 1.011 |
| 8.00 | 0.151 | 0.229 | 0.304 | 0.455 | 1.038 |
| 10.00 | 0.131 | 0.217 | 0.302 | 0.455 | 1.065 |
| 12.00 | 0.135 | 0.203 | 0.325 | 0.467 | 0.973 |
| 14.00 | 0.145 | 0.236 | 0.311 | 0.443 | 1.074 |
| 16.00 | 0.130 | 0.216 | 0.316 | 0.450 | 1.124 |

The mean squared displacement of Rb, in Å²:

| Time (ps) | 300 K | 450 K | 600 K | 775 K | 925 K |
| --- | --- | --- | --- | --- | --- |
| 0.05 | 0.022 | 0.032 | 0.044 | 0.053 | 0.067 |
| 0.10 | 0.073 | 0.107 | 0.151 | 0.182 | 0.232 |
| 0.15 | 0.127 | 0.188 | 0.268 | 0.327 | 0.429 |
| 0.25 | 0.166 | 0.261 | 0.388 | 0.494 | 0.720 |
| 0.45 | 0.115 | 0.188 | 0.294 | 0.407 | 0.796 |
| 0.75 | 0.110 | 0.179 | 0.282 | 0.389 | 0.809 |
| 1.35 | 0.108 | 0.170 | 0.261 | 0.363 | 0.824 |
| 2.30 | 0.111 | 0.179 | 0.284 | 0.382 | 0.831 |
| 4.00 | 0.111 | 0.188 | 0.274 | 0.375 | 0.864 |
| 6.00 | 0.112 | 0.171 | 0.273 | 0.370 | 0.919 |
| 8.00 | 0.118 | 0.182 | 0.292 | 0.371 | 0.908 |
| 10.00 | 0.110 | 0.184 | 0.291 | 0.403 | 0.903 |
| 12.00 | 0.116 | 0.183 | 0.284 | 0.374 | 0.888 |
| 14.00 | 0.114 | 0.190 | 0.277 | 0.410 | 0.924 |
| 16.00 | 0.114 | 0.191 | 0.266 | 0.374 | 0.924 |

The mean squared displacement of P, in Å²:

| Time (ps) | 300 K | 450 K | 600 K | 775 K | 925 K |
| --- | --- | --- | --- | --- | --- |
| 0.05 | 0.017 | 0.025 | 0.034 | 0.043 | 0.052 |
| 0.10 | 0.044 | 0.065 | 0.090 | 0.112 | 0.136 |
| 0.15 | 0.071 | 0.106 | 0.149 | 0.187 | 0.231 |
| 0.25 | 0.091 | 0.141 | 0.206 | 0.270 | 0.370 |
| 0.45 | 0.084 | 0.133 | 0.199 | 0.279 | 0.491 |
| 0.75 | 0.074 | 0.117 | 0.179 | 0.254 | 0.548 |
| 1.35 | 0.070 | 0.107 | 0.159 | 0.227 | 0.586 |
| 2.30 | 0.072 | 0.112 | 0.177 | 0.253 | 0.623 |
| 4.00 | 0.071 | 0.111 | 0.164 | 0.251 | 0.661 |
| 6.00 | 0.070 | 0.109 | 0.166 | 0.240 | 0.714 |
| 8.00 | 0.076 | 0.117 | 0.167 | 0.236 | 0.759 |
| 10.00 | 0.066 | 0.115 | 0.173 | 0.249 | 0.775 |
| 12.00 | 0.072 | 0.115 | 0.165 | 0.239 | 0.786 |
| 14.00 | 0.071 | 0.116 | 0.175 | 0.253 | 0.793 |
| 16.00 | 0.073 | 0.113 | 0.170 | 0.244 | 0.823 |

The mean squared displacement of O, in Å²:

| Time (ps) | 300 K | 450 K | 600 K | 775 K | 925 K |
| --- | --- | --- | --- | --- | --- |
| 0.05 | 0.045 | 0.065 | 0.090 | 0.113 | 0.137 |
| 0.10 | 0.089 | 0.132 | 0.184 | 0.234 | 0.302 |
| 0.15 | 0.125 | 0.189 | 0.270 | 0.349 | 0.478 |
| 0.25 | 0.147 | 0.227 | 0.332 | 0.446 | 0.702 |
| 0.45 | 0.131 | 0.206 | 0.312 | 0.453 | 0.933 |
| 0.75 | 0.121 | 0.192 | 0.290 | 0.428 | 1.073 |
| 1.35 | 0.118 | 0.181 | 0.270 | 0.405 | 1.219 |
| 2.30 | 0.118 | 0.185 | 0.289 | 0.434 | 1.357 |
| 4.00 | 0.116 | 0.184 | 0.276 | 0.434 | 1.475 |
| 6.00 | 0.116 | 0.182 | 0.279 | 0.420 | 1.613 |
| 8.00 | 0.122 | 0.191 | 0.280 | 0.419 | 1.747 |
| 10.00 | 0.113 | 0.186 | 0.285 | 0.439 | 1.786 |
| 12.00 | 0.120 | 0.189 | 0.282 | 0.423 | 1.846 |
| 14.00 | 0.119 | 0.190 | 0.288 | 0.430 | 1.876 |
| 16.00 | 0.120 | 0.187 | 0.285 | 0.433 | 1.922 |

U is the variance of an atom's position along one direction, for the atoms that kept to one site, with their mean position over each picosecond within 1 Å of it, and B = 8π²U is the thermal factor that diffraction would measure. Their errors are from the scatter among copies of one site, and from how far the run was off its temperature, and are doubled, since the copies don't move independently. The counts and the furthest move compare an atom's mean position in the last picosecond with that in the first, so they leave out vibration and fast turning. D is a sixth of the slope of the mean squared displacement, between a tenth and four tenths of the run. It is resolved if it's over three times its error, from resampling the atoms, and ten atoms went beyond 2 Å, or if it's over twice its error and five went beyond 6 Å. The element then diffuses if two went beyond 6 Å, and otherwise D is an upper limit. Short of that, it changes place if any atom went beyond 2 Å, and strays if over a quarter of its atoms didn't keep to one site. Otherwise it vibrates, off its site if half its atoms ended over 0.5 Å from any.

| T (K) | Element | Atoms | Kept one site | Median from a site (Å) | U (Å²) | B (Å²) | Over 2 Å | Over 6 Å | Furthest (Å) | D (cm²/s) | Verdict |
| --- | --- | --- | --- | --- | --- | --- | --- | --- | --- | --- | --- |
| 300 | K | 32 | 32 | 0.05 | 0.0232 ± 0.0004 | 1.83 ± 0.03 | 0 | 0 | 0.1 | not resolved | vibrates |
| 300 | Tl | 32 | 32 | 0.05 | 0.0236 ± 0.0010 | 1.86 ± 0.08 | 0 | 0 | 0.1 | not resolved | vibrates |
| 300 | Rb | 32 | 32 | 0.05 | 0.0189 ± 0.0004 | 1.49 ± 0.03 | 0 | 0 | 0.1 | not resolved | vibrates |
| 300 | P | 96 | 96 | 0.04 | 0.0119 ± 0.0002 | 0.94 ± 0.01 | 0 | 0 | 0.1 | not resolved | vibrates |
| 300 | O | 288 | 288 | 0.05 | 0.0197 ± 0.0002 | 1.55 ± 0.02 | 0 | 0 | 0.2 | not resolved | vibrates |
| 450 | K | 32 | 32 | 0.07 | 0.0365 ± 0.0008 | 2.88 ± 0.06 | 0 | 0 | 0.2 | not resolved | vibrates |
| 450 | Tl | 32 | 32 | 0.06 | 0.0371 ± 0.0012 | 2.93 ± 0.09 | 0 | 0 | 0.2 | not resolved | vibrates |
| 450 | Rb | 32 | 32 | 0.07 | 0.0300 ± 0.0007 | 2.37 ± 0.05 | 0 | 0 | 0.2 | not resolved | vibrates |
| 450 | P | 96 | 96 | 0.05 | 0.0187 ± 0.0003 | 1.48 ± 0.02 | 0 | 0 | 0.2 | not resolved | vibrates |
| 450 | O | 288 | 288 | 0.07 | 0.0310 ± 0.0003 | 2.45 ± 0.02 | 0 | 0 | 0.3 | not resolved | vibrates |
| 600 | K | 32 | 32 | 0.12 | 0.0563 ± 0.0023 | 4.45 ± 0.18 | 0 | 0 | 0.4 | not resolved | vibrates |
| 600 | Tl | 32 | 32 | 0.12 | 0.0523 ± 0.0021 | 4.13 ± 0.17 | 0 | 0 | 0.3 | not resolved | vibrates |
| 600 | Rb | 32 | 32 | 0.08 | 0.0461 ± 0.0017 | 3.64 ± 0.13 | 0 | 0 | 0.3 | not resolved | vibrates |
| 600 | P | 96 | 96 | 0.08 | 0.0283 ± 0.0009 | 2.24 ± 0.07 | 0 | 0 | 0.3 | not resolved | vibrates |
| 600 | O | 288 | 288 | 0.11 | 0.0469 ± 0.0015 | 3.70 ± 0.12 | 0 | 0 | 0.4 | not resolved | vibrates |
| 775 | K | 32 | 32 | 0.16 | 0.0767 ± 0.0022 | 6.05 ± 0.17 | 0 | 0 | 0.4 | not resolved | vibrates |
| 775 | Tl | 32 | 32 | 0.17 | 0.0754 ± 0.0027 | 5.96 ± 0.21 | 0 | 0 | 0.4 | not resolved | vibrates |
| 775 | Rb | 32 | 32 | 0.14 | 0.0627 ± 0.0016 | 4.95 ± 0.13 | 0 | 0 | 0.4 | not resolved | vibrates |
| 775 | P | 96 | 96 | 0.10 | 0.0404 ± 0.0007 | 3.19 ± 0.05 | 0 | 0 | 0.3 | not resolved | vibrates |
| 775 | O | 288 | 264 | 0.15 | 0.0676 ± 0.0010 | 5.34 ± 0.08 | 0 | 0 | 0.6 | not resolved | vibrates |
| 925 | K | 32 | 17 | 0.31 | 0.1578 ± 0.0076 | 12.46 ± 0.60 | 0 | 0 | 0.7 | not resolved | strays |
| 925 | Tl | 32 | 14 | 0.35 | 0.1531 ± 0.0077 | 12.09 ± 0.61 | 0 | 0 | 1.0 | not resolved | strays |
| 925 | Rb | 32 | 22 | 0.27 | 0.1360 ± 0.0042 | 10.74 ± 0.33 | 0 | 0 | 1.4 | not resolved | strays |
| 925 | P | 96 | 61 | 0.24 | 0.0958 ± 0.0036 | 7.57 ± 0.28 | 2 | 0 | 2.7 | not resolved | changes place |
| 925 | O | 288 | 16 | 0.34 | 0.1409 ± 0.0120 | 11.13 ± 0.95 | 12 | 0 | 5.0 | at most 5.85e-7 ± 1.11e-7 | changes place |

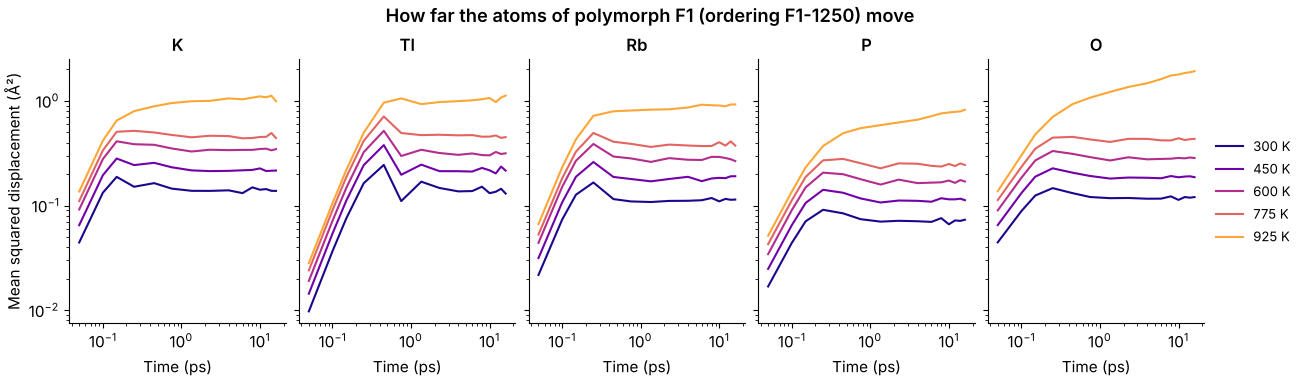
Each element's mean squared displacement against time in polymorph F1 (ordering F1-1250), with no defects put in. A level line is bounded motion, such as vibration or a group's turning, and one that keeps rising is hopping, diffusion or the sliding of layers or chains.

#### Radial distributions

g(r) is the density of one element's atoms at a distance r from another's, over their mean density. It was gathered in the mean cell in steps of 0.05 Å, and is printed in steps of 0.1 Å from the first that isn't empty.

At 300 K:

| r (Å) | K–K | K–Tl | K–Rb | K–P | K–O | Tl–Tl | Tl–Rb | Tl–P | Tl–O | Rb–Rb | Rb–P | Rb–O | P–P | P–O | O–O |
| --- | --- | --- | --- | --- | --- | --- | --- | --- | --- | --- | --- | --- | --- | --- | --- |
| 1.45 | 0 | 0 | 0 | 0 | 0 | 0 | 0 | 0 | 0 | 0 | 0 | 0 | 0 | 14.79 | 0 |
| 1.55 | 0 | 0 | 0 | 0 | 0 | 0 | 0 | 0 | 0 | 0 | 0 | 0 | 0 | 10.36 | 0 |
| 1.65 | 0 | 0 | 0 | 0 | 0 | 0 | 0 | 0 | 0 | 0 | 0 | 0 | 0 | 10.37 | 0 |
| 1.75 | 0 | 0 | 0 | 0 | 0 | 0 | 0 | 0 | 0 | 0 | 0 | 0 | 0 | 0.09 | 0 |
| 1.85 | 0 | 0 | 0 | 0 | 0 | 0 | 0 | 0 | 0 | 0 | 0 | 0 | 0 | 0 | 0 |
| 1.95 | 0 | 0 | 0 | 0 | 0 | 0 | 0 | 0 | 0 | 0 | 0 | 0 | 0 | 0 | 0 |
| 2.05 | 0 | 0 | 0 | 0 | 0 | 0 | 0 | 0 | 0 | 0 | 0 | 0 | 0 | 0 | 0 |
| 2.15 | 0 | 0 | 0 | 0 | 0 | 0 | 0 | 0 | 0 | 0 | 0 | 0 | 0 | 0 | 0 |
| 2.25 | 0 | 0 | 0 | 0 | 0 | 0 | 0 | 0 | 0 | 0 | 0 | 0 | 0 | 0 | 0 |
| 2.35 | 0 | 0 | 0 | 0 | 0.01 | 0 | 0 | 0 | 0 | 0 | 0 | 0 | 0 | 0 | 0.46 |
| 2.45 | 0 | 0 | 0 | 0 | 0.12 | 0 | 0 | 0 | 0.07 | 0 | 0 | 0 | 0 | 0 | 4.79 |
| 2.55 | 0 | 0 | 0 | 0 | 0.78 | 0 | 0 | 0 | 0.40 | 0 | 0 | 0.08 | 0 | 0 | 6.66 |
| 2.65 | 0 | 0 | 0 | 0 | 2.26 | 0 | 0 | 0 | 1.33 | 0 | 0 | 0.69 | 0 | 0 | 1.47 |
| 2.75 | 0 | 0 | 0 | 0 | 3.43 | 0 | 0 | 0 | 2.35 | 0 | 0 | 2.26 | 0.20 | 0 | 0.08 |
| 2.85 | 0 | 0 | 0 | 0 | 3.51 | 0 | 0 | 0 | 3.16 | 0 | 0 | 3.68 | 5.64 | 0 | 0.21 |
| 2.95 | 0 | 0 | 0 | 0 | 2.76 | 0 | 0 | 0 | 3.08 | 0 | 0 | 3.85 | 8.15 | 0.01 | 0.53 |
| 3.05 | 0 | 0 | 0 | 0.01 | 1.92 | 0 | 0 | 0.01 | 2.48 | 0 | 0.01 | 2.89 | 0.98 | 0.09 | 0.75 |
| 3.15 | 0 | 0 | 0 | 0.16 | 1.31 | 0 | 0 | 0.10 | 1.86 | 0 | 0.04 | 1.76 | 0 | 0.57 | 0.78 |
| 3.25 | 0 | 0 | 0 | 0.63 | 1.02 | 0 | 0 | 0.43 | 1.32 | 0 | 0.25 | 1.16 | 0 | 1.74 | 0.69 |
| 3.35 | 0 | 0 | 0 | 1.91 | 0.85 | 0 | 0 | 1.38 | 1.01 | 0 | 0.91 | 0.76 | 0 | 2.64 | 0.65 |
| 3.45 | 0.02 | 0.04 | 0.02 | 3.50 | 0.80 | 0 | 0 | 3.23 | 0.96 | 0 | 2.60 | 0.72 | 0 | 1.94 | 0.72 |
| 3.55 | 0.02 | 0.15 | 0.08 | 4.21 | 1.11 | 0 | 0.07 | 4.10 | 1.23 | 0 | 3.97 | 0.97 | 0 | 0.83 | 0.85 |
| 3.65 | 0.13 | 0.54 | 0.31 | 3.57 | 1.28 | 0.05 | 0.46 | 4.00 | 1.40 | 0.07 | 4.23 | 1.33 | 0 | 0.49 | 0.88 |
| 3.75 | 0.37 | 1.08 | 0.71 | 2.69 | 1.40 | 0.02 | 1.18 | 2.75 | 1.43 | 0.24 | 3.28 | 1.43 | 0 | 0.58 | 0.89 |
| 3.85 | 0.88 | 2.29 | 1.61 | 1.86 | 1.30 | 0.14 | 1.91 | 2.00 | 1.28 | 0.31 | 2.27 | 1.35 | 0.05 | 0.61 | 0.86 |
| 3.95 | 1.76 | 3.11 | 2.18 | 1.77 | 1.12 | 0.50 | 2.82 | 1.56 | 1.01 | 1.15 | 1.57 | 1.17 | 0.28 | 1.09 | 0.86 |
| 4.05 | 2.17 | 3.78 | 2.71 | 2.08 | 0.84 | 1.10 | 3.94 | 1.65 | 0.75 | 1.67 | 1.90 | 0.93 | 0.94 | 1.95 | 0.94 |
| 4.15 | 2.80 | 4.36 | 2.87 | 2.08 | 0.60 | 1.59 | 3.84 | 1.77 | 0.56 | 3.02 | 2.52 | 0.70 | 1.97 | 0.74 | 1.01 |
| 4.25 | 3.16 | 4.08 | 3.11 | 1.70 | 0.39 | 2.25 | 3.69 | 1.83 | 0.41 | 2.99 | 2.28 | 0.48 | 2.00 | 0.50 | 0.93 |
| 4.35 | 2.15 | 3.18 | 2.99 | 1.31 | 0.35 | 1.90 | 3.82 | 1.71 | 0.43 | 2.58 | 1.73 | 0.38 | 1.34 | 0.66 | 0.77 |
| 4.45 | 1.59 | 2.50 | 2.42 | 0.98 | 0.44 | 1.50 | 2.61 | 1.40 | 0.44 | 2.25 | 1.01 | 0.38 | 0.47 | 0.80 | 0.78 |
| 4.55 | 1.20 | 1.66 | 1.62 | 0.78 | 0.59 | 1.37 | 1.72 | 1.03 | 0.61 | 1.46 | 0.74 | 0.48 | 0.10 | 0.76 | 1.09 |
| 4.65 | 0.82 | 1.17 | 1.03 | 0.76 | 0.82 | 0.96 | 1.11 | 0.97 | 0.74 | 1.19 | 0.50 | 0.70 | 0.02 | 0.65 | 1.11 |
| 4.75 | 0.86 | 1.20 | 0.88 | 0.86 | 0.96 | 0.87 | 0.77 | 1.02 | 0.89 | 1.31 | 0.74 | 0.85 | 0.07 | 0.53 | 0.76 |
| 4.85 | 0.80 | 1.42 | 0.85 | 1.26 | 1.19 | 0.71 | 0.78 | 1.42 | 1.04 | 1.55 | 1.19 | 1.01 | 0.20 | 0.57 | 0.59 |
| 4.95 | 0.67 | 1.49 | 0.68 | 1.52 | 1.43 | 0.74 | 0.84 | 1.57 | 1.30 | 1.41 | 1.63 | 1.19 | 0.47 | 0.76 | 0.50 |
| 5.05 | 0.38 | 1.27 | 0.55 | 1.53 | 1.58 | 0.45 | 0.71 | 1.37 | 1.52 | 1.18 | 1.64 | 1.56 | 0.67 | 0.92 | 0.54 |
| 5.15 | 0.25 | 0.95 | 0.46 | 1.23 | 1.55 | 0.16 | 0.39 | 0.99 | 1.55 | 0.76 | 1.15 | 1.71 | 0.62 | 0.94 | 0.72 |
| 5.25 | 0.17 | 0.51 | 0.23 | 0.79 | 1.39 | 0.10 | 0.22 | 0.66 | 1.47 | 0.38 | 0.66 | 1.68 | 0.37 | 1.03 | 0.98 |
| 5.35 | 0.07 | 0.30 | 0.12 | 0.33 | 1.20 | 0.04 | 0.15 | 0.28 | 1.33 | 0.14 | 0.29 | 1.39 | 0.31 | 1.16 | 1.18 |
| 5.45 | 0.02 | 0.09 | 0.05 | 0.14 | 1.03 | 0.02 | 0.04 | 0.11 | 1.16 | 0.07 | 0.11 | 1.11 | 0.41 | 1.13 | 1.36 |
| 5.55 | 0.02 | 0.05 | 0.01 | 0.08 | 0.88 | 0 | 0.01 | 0.04 | 1.04 | 0.02 | 0.05 | 0.87 | 0.52 | 0.94 | 1.45 |
| 5.65 | 0 | 0.01 | 0.01 | 0.09 | 0.86 | 0 | 0.01 | 0.07 | 0.92 | 0.01 | 0.08 | 0.77 | 0.65 | 0.74 | 1.43 |
| 5.75 | 0.01 | 0.01 | 0.01 | 0.18 | 0.93 | 0 | 0 | 0.17 | 0.96 | 0.02 | 0.17 | 0.81 | 0.71 | 0.63 | 1.29 |
| 5.85 | 0.02 | 0.05 | 0.02 | 0.46 | 1.03 | 0.04 | 0.02 | 0.45 | 1.06 | 0.03 | 0.40 | 0.94 | 0.80 | 0.60 | 1.17 |
| 5.95 | 0.07 | 0.10 | 0.08 | 0.87 | 1.12 | 0.09 | 0.08 | 0.80 | 1.19 | 0.06 | 0.75 | 1.11 | 0.96 | 0.65 | 1.03 |

At 450 K:

| r (Å) | K–K | K–Tl | K–Rb | K–P | K–O | Tl–Tl | Tl–Rb | Tl–P | Tl–O | Rb–Rb | Rb–P | Rb–O | P–P | P–O | O–O |
| --- | --- | --- | --- | --- | --- | --- | --- | --- | --- | --- | --- | --- | --- | --- | --- |
| 1.35 | 0 | 0 | 0 | 0 | 0 | 0 | 0 | 0 | 0 | 0 | 0 | 0 | 0 | 0.01 | 0 |
| 1.45 | 0 | 0 | 0 | 0 | 0 | 0 | 0 | 0 | 0 | 0 | 0 | 0 | 0 | 13.80 | 0 |
| 1.55 | 0 | 0 | 0 | 0 | 0 | 0 | 0 | 0 | 0 | 0 | 0 | 0 | 0 | 12.00 | 0 |
| 1.65 | 0 | 0 | 0 | 0 | 0 | 0 | 0 | 0 | 0 | 0 | 0 | 0 | 0 | 9.90 | 0 |
| 1.75 | 0 | 0 | 0 | 0 | 0 | 0 | 0 | 0 | 0 | 0 | 0 | 0 | 0 | 0.33 | 0 |
| 1.85 | 0 | 0 | 0 | 0 | 0 | 0 | 0 | 0 | 0 | 0 | 0 | 0 | 0 | 0 | 0 |
| 1.95 | 0 | 0 | 0 | 0 | 0 | 0 | 0 | 0 | 0 | 0 | 0 | 0 | 0 | 0 | 0 |
| 2.05 | 0 | 0 | 0 | 0 | 0 | 0 | 0 | 0 | 0 | 0 | 0 | 0 | 0 | 0 | 0 |
| 2.15 | 0 | 0 | 0 | 0 | 0 | 0 | 0 | 0 | 0 | 0 | 0 | 0 | 0 | 0 | 0 |
| 2.25 | 0 | 0 | 0 | 0 | 0 | 0 | 0 | 0 | 0 | 0 | 0 | 0 | 0 | 0 | 0.01 |
| 2.35 | 0 | 0 | 0 | 0 | 0.03 | 0 | 0 | 0 | 0.02 | 0 | 0 | 0 | 0 | 0 | 0.74 |
| 2.45 | 0 | 0 | 0 | 0 | 0.24 | 0 | 0 | 0 | 0.18 | 0 | 0 | 0.02 | 0 | 0 | 4.69 |
| 2.55 | 0 | 0 | 0 | 0 | 1.04 | 0 | 0 | 0 | 0.63 | 0 | 0 | 0.22 | 0 | 0 | 6.16 |
| 2.65 | 0 | 0 | 0 | 0 | 2.27 | 0 | 0 | 0 | 1.49 | 0 | 0 | 0.90 | 0.01 | 0 | 1.89 |
| 2.75 | 0 | 0 | 0 | 0 | 3.03 | 0 | 0 | 0 | 2.23 | 0 | 0 | 2.24 | 0.39 | 0 | 0.20 |
| 2.85 | 0 | 0 | 0 | 0 | 2.95 | 0 | 0 | 0 | 2.71 | 0 | 0 | 3.17 | 5.20 | 0 | 0.27 |
| 2.95 | 0 | 0 | 0 | 0 | 2.56 | 0 | 0 | 0.01 | 2.66 | 0 | 0 | 3.27 | 7.75 | 0.03 | 0.49 |
| 3.05 | 0 | 0 | 0 | 0.05 | 1.97 | 0 | 0 | 0.01 | 2.31 | 0 | 0.01 | 2.79 | 1.72 | 0.16 | 0.66 |
| 3.15 | 0 | 0 | 0 | 0.26 | 1.50 | 0 | 0 | 0.18 | 1.88 | 0 | 0.09 | 1.94 | 0.05 | 0.67 | 0.71 |
| 3.25 | 0 | 0 | 0 | 0.82 | 1.15 | 0 | 0 | 0.64 | 1.54 | 0 | 0.36 | 1.42 | 0 | 1.66 | 0.67 |
| 3.35 | 0.02 | 0.01 | 0.03 | 1.85 | 1.02 | 0 | 0.02 | 1.52 | 1.22 | 0 | 1.11 | 1.04 | 0 | 2.27 | 0.70 |
| 3.45 | 0.04 | 0.07 | 0.09 | 2.84 | 1.03 | 0.02 | 0.09 | 2.80 | 1.13 | 0 | 2.37 | 0.92 | 0 | 1.91 | 0.73 |
| 3.55 | 0.13 | 0.35 | 0.13 | 3.52 | 1.04 | 0 | 0.20 | 3.47 | 1.18 | 0.06 | 3.28 | 0.97 | 0 | 1.07 | 0.79 |
| 3.65 | 0.27 | 0.65 | 0.41 | 3.35 | 1.14 | 0.07 | 0.64 | 3.56 | 1.26 | 0.14 | 3.72 | 1.09 | 0 | 0.61 | 0.84 |
| 3.75 | 0.64 | 1.31 | 0.93 | 3.06 | 1.21 | 0.17 | 1.23 | 2.88 | 1.30 | 0.21 | 3.19 | 1.24 | 0.01 | 0.53 | 0.83 |
| 3.85 | 0.88 | 2.26 | 1.57 | 2.30 | 1.28 | 0.37 | 2.06 | 2.32 | 1.21 | 0.62 | 2.65 | 1.26 | 0.09 | 0.55 | 0.84 |
| 3.95 | 1.57 | 3.01 | 2.02 | 2.07 | 1.11 | 0.65 | 2.67 | 1.90 | 1.08 | 1.13 | 2.18 | 1.18 | 0.38 | 1.16 | 0.88 |
| 4.05 | 2.07 | 3.46 | 2.32 | 2.24 | 0.92 | 0.96 | 3.31 | 1.77 | 0.91 | 1.95 | 2.12 | 1.05 | 1.00 | 1.80 | 0.93 |
| 4.15 | 2.36 | 3.93 | 2.96 | 1.88 | 0.72 | 1.46 | 3.45 | 1.91 | 0.71 | 2.32 | 2.29 | 0.82 | 1.53 | 0.94 | 0.95 |
| 4.25 | 2.56 | 3.74 | 2.61 | 1.65 | 0.57 | 1.61 | 3.49 | 1.86 | 0.53 | 2.78 | 2.11 | 0.63 | 1.81 | 0.51 | 0.93 |
| 4.35 | 2.09 | 3.15 | 2.45 | 1.36 | 0.44 | 1.60 | 3.56 | 1.65 | 0.46 | 2.41 | 1.67 | 0.49 | 1.38 | 0.59 | 0.85 |
| 4.45 | 1.81 | 2.30 | 2.25 | 1.00 | 0.49 | 1.47 | 2.81 | 1.28 | 0.52 | 2.03 | 1.19 | 0.45 | 0.68 | 0.67 | 0.90 |
| 4.55 | 1.46 | 2.08 | 1.87 | 0.88 | 0.65 | 1.43 | 1.98 | 1.12 | 0.59 | 1.71 | 0.89 | 0.56 | 0.27 | 0.71 | 1.05 |
| 4.65 | 1.09 | 1.61 | 1.45 | 0.91 | 0.80 | 1.12 | 1.38 | 1.06 | 0.73 | 1.41 | 0.72 | 0.65 | 0.06 | 0.66 | 1.08 |
| 4.75 | 0.94 | 1.25 | 1.14 | 1.02 | 0.93 | 1.06 | 1.03 | 1.11 | 0.88 | 1.55 | 0.83 | 0.83 | 0.09 | 0.65 | 0.86 |
| 4.85 | 0.62 | 1.33 | 0.81 | 1.24 | 1.16 | 0.62 | 0.93 | 1.29 | 1.05 | 1.28 | 1.04 | 1.00 | 0.21 | 0.68 | 0.65 |
| 4.95 | 0.55 | 1.22 | 0.78 | 1.26 | 1.34 | 0.60 | 0.74 | 1.30 | 1.30 | 1.33 | 1.37 | 1.23 | 0.39 | 0.75 | 0.54 |
| 5.05 | 0.43 | 1.10 | 0.55 | 1.37 | 1.44 | 0.52 | 0.53 | 1.34 | 1.39 | 1.14 | 1.39 | 1.46 | 0.55 | 0.83 | 0.56 |
| 5.15 | 0.42 | 0.97 | 0.47 | 1.19 | 1.49 | 0.40 | 0.39 | 1.12 | 1.42 | 0.81 | 1.13 | 1.52 | 0.53 | 0.89 | 0.70 |
| 5.25 | 0.23 | 0.78 | 0.30 | 0.84 | 1.36 | 0.22 | 0.39 | 0.68 | 1.48 | 0.42 | 0.80 | 1.61 | 0.45 | 0.98 | 0.90 |
| 5.35 | 0.14 | 0.39 | 0.22 | 0.48 | 1.21 | 0.11 | 0.19 | 0.41 | 1.33 | 0.31 | 0.49 | 1.40 | 0.41 | 1.07 | 1.08 |
| 5.45 | 0.05 | 0.27 | 0.11 | 0.26 | 1.07 | 0.04 | 0.11 | 0.23 | 1.15 | 0.15 | 0.27 | 1.16 | 0.37 | 1.09 | 1.23 |
| 5.55 | 0.04 | 0.11 | 0.08 | 0.16 | 0.93 | 0.02 | 0.06 | 0.14 | 1.04 | 0.14 | 0.15 | 0.95 | 0.51 | 0.97 | 1.33 |
| 5.65 | 0.02 | 0.08 | 0.03 | 0.16 | 0.92 | 0.01 | 0.02 | 0.12 | 0.95 | 0.05 | 0.14 | 0.82 | 0.59 | 0.79 | 1.36 |
| 5.75 | 0.05 | 0.07 | 0.04 | 0.24 | 0.95 | 0.07 | 0.05 | 0.23 | 1.02 | 0.01 | 0.22 | 0.84 | 0.73 | 0.69 | 1.32 |
| 5.85 | 0.05 | 0.07 | 0.06 | 0.42 | 0.99 | 0.06 | 0.06 | 0.43 | 1.05 | 0.12 | 0.36 | 0.92 | 0.81 | 0.65 | 1.24 |
| 5.95 | 0.10 | 0.14 | 0.16 | 0.73 | 1.06 | 0.13 | 0.18 | 0.75 | 1.13 | 0.18 | 0.62 | 1.03 | 0.84 | 0.69 | 1.14 |

At 600 K:

| r (Å) | K–K | K–Tl | K–Rb | K–P | K–O | Tl–Tl | Tl–Rb | Tl–P | Tl–O | Rb–Rb | Rb–P | Rb–O | P–P | P–O | O–O |
| --- | --- | --- | --- | --- | --- | --- | --- | --- | --- | --- | --- | --- | --- | --- | --- |
| 1.35 | 0 | 0 | 0 | 0 | 0 | 0 | 0 | 0 | 0 | 0 | 0 | 0 | 0 | 0.02 | 0 |
| 1.45 | 0 | 0 | 0 | 0 | 0 | 0 | 0 | 0 | 0 | 0 | 0 | 0 | 0 | 13.48 | 0 |
| 1.55 | 0 | 0 | 0 | 0 | 0 | 0 | 0 | 0 | 0 | 0 | 0 | 0 | 0 | 12.69 | 0 |
| 1.65 | 0 | 0 | 0 | 0 | 0 | 0 | 0 | 0 | 0 | 0 | 0 | 0 | 0 | 9.68 | 0 |
| 1.75 | 0 | 0 | 0 | 0 | 0 | 0 | 0 | 0 | 0 | 0 | 0 | 0 | 0 | 0.71 | 0 |
| 1.85 | 0 | 0 | 0 | 0 | 0 | 0 | 0 | 0 | 0 | 0 | 0 | 0 | 0 | 0.01 | 0 |
| 1.95 | 0 | 0 | 0 | 0 | 0 | 0 | 0 | 0 | 0 | 0 | 0 | 0 | 0 | 0 | 0 |
| 2.05 | 0 | 0 | 0 | 0 | 0 | 0 | 0 | 0 | 0 | 0 | 0 | 0 | 0 | 0 | 0 |
| 2.15 | 0 | 0 | 0 | 0 | 0 | 0 | 0 | 0 | 0 | 0 | 0 | 0 | 0 | 0 | 0 |
| 2.25 | 0 | 0 | 0 | 0 | 0.01 | 0 | 0 | 0 | 0 | 0 | 0 | 0 | 0 | 0 | 0.05 |
| 2.35 | 0 | 0 | 0 | 0 | 0.10 | 0 | 0 | 0 | 0.10 | 0 | 0 | 0 | 0 | 0 | 1.00 |
| 2.45 | 0 | 0 | 0 | 0 | 0.57 | 0 | 0 | 0 | 0.38 | 0 | 0 | 0.04 | 0 | 0 | 4.49 |
| 2.55 | 0 | 0 | 0 | 0 | 1.34 | 0 | 0 | 0 | 0.91 | 0 | 0 | 0.37 | 0 | 0 | 5.88 |
| 2.65 | 0 | 0 | 0 | 0 | 2.12 | 0 | 0 | 0 | 1.61 | 0 | 0 | 1.14 | 0.01 | 0 | 2.22 |
| 2.75 | 0 | 0 | 0 | 0 | 2.55 | 0 | 0 | 0 | 2.01 | 0 | 0 | 2.07 | 0.63 | 0 | 0.33 |
| 2.85 | 0 | 0 | 0 | 0 | 2.55 | 0 | 0 | 0.01 | 2.31 | 0 | 0 | 2.68 | 4.68 | 0.01 | 0.29 |
| 2.95 | 0 | 0 | 0 | 0.02 | 2.26 | 0 | 0 | 0 | 2.28 | 0 | 0 | 2.82 | 7.08 | 0.06 | 0.45 |
| 3.05 | 0 | 0 | 0 | 0.11 | 1.86 | 0 | 0 | 0.06 | 2.10 | 0 | 0.03 | 2.60 | 2.67 | 0.24 | 0.60 |
| 3.15 | 0 | 0 | 0 | 0.52 | 1.51 | 0 | 0.01 | 0.32 | 1.81 | 0 | 0.14 | 2.02 | 0.22 | 0.73 | 0.69 |
| 3.25 | 0 | 0.05 | 0.05 | 1.02 | 1.36 | 0 | 0.03 | 0.89 | 1.60 | 0 | 0.45 | 1.55 | 0 | 1.48 | 0.70 |
| 3.35 | 0 | 0.07 | 0.03 | 1.65 | 1.20 | 0 | 0.09 | 1.44 | 1.39 | 0.02 | 1.07 | 1.32 | 0 | 2.01 | 0.71 |
| 3.45 | 0.08 | 0.28 | 0.20 | 2.52 | 1.10 | 0.02 | 0.13 | 2.50 | 1.30 | 0.02 | 2.08 | 1.06 | 0 | 1.86 | 0.72 |
| 3.55 | 0.14 | 0.51 | 0.24 | 2.97 | 1.11 | 0.10 | 0.46 | 3.04 | 1.21 | 0.16 | 2.86 | 1.01 | 0 | 1.24 | 0.75 |
| 3.65 | 0.43 | 0.83 | 0.55 | 3.11 | 1.07 | 0.13 | 0.92 | 3.13 | 1.28 | 0.19 | 3.15 | 1.15 | 0.01 | 0.73 | 0.78 |
| 3.75 | 0.59 | 1.65 | 0.74 | 2.86 | 1.19 | 0.35 | 1.30 | 2.83 | 1.22 | 0.33 | 3.09 | 1.07 | 0.03 | 0.54 | 0.80 |
| 3.85 | 1.07 | 2.15 | 1.31 | 2.59 | 1.23 | 0.43 | 2.08 | 2.67 | 1.12 | 0.53 | 2.97 | 1.20 | 0.16 | 0.56 | 0.80 |
| 3.95 | 1.50 | 2.88 | 1.97 | 2.42 | 1.09 | 0.54 | 2.50 | 2.20 | 1.06 | 1.36 | 2.45 | 1.11 | 0.39 | 1.16 | 0.82 |
| 4.05 | 2.07 | 3.19 | 2.49 | 2.21 | 0.99 | 1.04 | 2.87 | 1.91 | 0.96 | 1.61 | 2.48 | 1.01 | 0.90 | 1.71 | 0.87 |
| 4.15 | 1.99 | 3.37 | 2.27 | 1.94 | 0.83 | 1.19 | 3.33 | 1.79 | 0.79 | 2.12 | 2.24 | 0.94 | 1.33 | 1.03 | 0.92 |
| 4.25 | 2.10 | 3.13 | 2.56 | 1.62 | 0.71 | 1.39 | 3.11 | 1.69 | 0.71 | 2.33 | 1.96 | 0.77 | 1.50 | 0.57 | 0.94 |
| 4.35 | 2.11 | 3.00 | 2.37 | 1.29 | 0.63 | 1.40 | 2.88 | 1.55 | 0.66 | 2.17 | 1.66 | 0.64 | 1.35 | 0.56 | 0.96 |
| 4.45 | 1.58 | 2.39 | 2.07 | 1.19 | 0.59 | 1.28 | 2.61 | 1.42 | 0.61 | 2.35 | 1.35 | 0.61 | 0.90 | 0.60 | 0.98 |
| 4.55 | 1.51 | 2.25 | 1.84 | 0.99 | 0.68 | 1.37 | 2.15 | 1.33 | 0.63 | 1.86 | 1.06 | 0.60 | 0.45 | 0.64 | 1.07 |
| 4.65 | 1.25 | 1.81 | 1.52 | 0.96 | 0.73 | 1.09 | 1.82 | 1.23 | 0.69 | 1.40 | 0.91 | 0.68 | 0.20 | 0.67 | 1.06 |
| 4.75 | 0.93 | 1.40 | 1.41 | 1.11 | 0.91 | 1.01 | 1.20 | 1.17 | 0.87 | 1.42 | 0.88 | 0.80 | 0.16 | 0.69 | 0.94 |
| 4.85 | 0.83 | 1.26 | 1.05 | 1.21 | 1.13 | 0.71 | 0.99 | 1.16 | 1.00 | 1.27 | 1.03 | 0.97 | 0.18 | 0.70 | 0.74 |
| 4.95 | 0.62 | 1.27 | 0.88 | 1.22 | 1.28 | 0.77 | 0.85 | 1.20 | 1.21 | 1.24 | 1.15 | 1.17 | 0.33 | 0.78 | 0.60 |
| 5.05 | 0.49 | 1.01 | 0.60 | 1.23 | 1.36 | 0.64 | 0.71 | 1.17 | 1.35 | 1.00 | 1.22 | 1.34 | 0.40 | 0.81 | 0.59 |
| 5.15 | 0.51 | 1.00 | 0.47 | 1.07 | 1.41 | 0.38 | 0.55 | 0.98 | 1.37 | 0.96 | 1.10 | 1.46 | 0.48 | 0.85 | 0.67 |
| 5.25 | 0.30 | 0.71 | 0.36 | 0.86 | 1.29 | 0.34 | 0.39 | 0.77 | 1.35 | 0.55 | 0.77 | 1.50 | 0.50 | 0.93 | 0.83 |
| 5.35 | 0.13 | 0.65 | 0.25 | 0.55 | 1.19 | 0.21 | 0.25 | 0.52 | 1.28 | 0.54 | 0.62 | 1.32 | 0.43 | 1.01 | 1.00 |
| 5.45 | 0.17 | 0.39 | 0.17 | 0.42 | 1.07 | 0.12 | 0.16 | 0.43 | 1.16 | 0.33 | 0.39 | 1.21 | 0.43 | 1.04 | 1.12 |
| 5.55 | 0.06 | 0.26 | 0.15 | 0.31 | 1.00 | 0.06 | 0.09 | 0.26 | 1.07 | 0.18 | 0.29 | 0.99 | 0.47 | 0.96 | 1.22 |
| 5.65 | 0.05 | 0.19 | 0.12 | 0.27 | 0.95 | 0.05 | 0.06 | 0.24 | 1.01 | 0.10 | 0.25 | 0.92 | 0.60 | 0.85 | 1.27 |
| 5.75 | 0.14 | 0.09 | 0.10 | 0.27 | 1.00 | 0.04 | 0.08 | 0.31 | 1.03 | 0.13 | 0.26 | 0.88 | 0.70 | 0.75 | 1.27 |
| 5.85 | 0.16 | 0.16 | 0.17 | 0.43 | 1.01 | 0.09 | 0.17 | 0.46 | 1.05 | 0.17 | 0.36 | 0.92 | 0.79 | 0.70 | 1.25 |
| 5.95 | 0.22 | 0.18 | 0.24 | 0.70 | 1.06 | 0.22 | 0.27 | 0.64 | 1.11 | 0.24 | 0.58 | 0.98 | 0.84 | 0.73 | 1.19 |

At 775 K:

| r (Å) | K–K | K–Tl | K–Rb | K–P | K–O | Tl–Tl | Tl–Rb | Tl–P | Tl–O | Rb–Rb | Rb–P | Rb–O | P–P | P–O | O–O |
| --- | --- | --- | --- | --- | --- | --- | --- | --- | --- | --- | --- | --- | --- | --- | --- |
| 1.35 | 0 | 0 | 0 | 0 | 0 | 0 | 0 | 0 | 0 | 0 | 0 | 0 | 0 | 0.09 | 0 |
| 1.45 | 0 | 0 | 0 | 0 | 0 | 0 | 0 | 0 | 0 | 0 | 0 | 0 | 0 | 13.04 | 0 |
| 1.55 | 0 | 0 | 0 | 0 | 0 | 0 | 0 | 0 | 0 | 0 | 0 | 0 | 0 | 13.74 | 0 |
| 1.65 | 0 | 0 | 0 | 0 | 0 | 0 | 0 | 0 | 0 | 0 | 0 | 0 | 0 | 9.23 | 0 |
| 1.75 | 0 | 0 | 0 | 0 | 0 | 0 | 0 | 0 | 0 | 0 | 0 | 0 | 0 | 1.10 | 0 |
| 1.85 | 0 | 0 | 0 | 0 | 0 | 0 | 0 | 0 | 0 | 0 | 0 | 0 | 0 | 0.02 | 0 |
| 1.95 | 0 | 0 | 0 | 0 | 0 | 0 | 0 | 0 | 0 | 0 | 0 | 0 | 0 | 0 | 0 |
| 2.05 | 0 | 0 | 0 | 0 | 0 | 0 | 0 | 0 | 0 | 0 | 0 | 0 | 0 | 0 | 0 |
| 2.15 | 0 | 0 | 0 | 0 | 0 | 0 | 0 | 0 | 0 | 0 | 0 | 0 | 0 | 0 | 0 |
| 2.25 | 0 | 0 | 0 | 0 | 0.03 | 0 | 0 | 0 | 0.04 | 0 | 0 | 0 | 0 | 0 | 0.13 |
| 2.35 | 0 | 0 | 0 | 0 | 0.22 | 0 | 0 | 0 | 0.15 | 0 | 0 | 0.01 | 0 | 0 | 1.26 |
| 2.45 | 0 | 0 | 0 | 0 | 0.68 | 0 | 0 | 0 | 0.54 | 0 | 0 | 0.14 | 0 | 0 | 4.38 |
| 2.55 | 0 | 0 | 0 | 0 | 1.42 | 0 | 0 | 0 | 1.13 | 0 | 0 | 0.48 | 0 | 0 | 5.49 |
| 2.65 | 0 | 0 | 0 | 0.01 | 2.06 | 0 | 0 | 0 | 1.53 | 0 | 0 | 1.26 | 0.04 | 0 | 2.47 |
| 2.75 | 0 | 0 | 0 | 0 | 2.46 | 0 | 0 | 0 | 1.89 | 0 | 0 | 1.98 | 0.81 | 0 | 0.53 |
| 2.85 | 0 | 0 | 0 | 0.01 | 2.37 | 0 | 0 | 0.01 | 2.12 | 0 | 0 | 2.50 | 4.28 | 0.02 | 0.31 |
| 2.95 | 0 | 0 | 0 | 0.04 | 2.07 | 0 | 0 | 0.03 | 1.94 | 0 | 0 | 2.47 | 6.47 | 0.09 | 0.42 |
| 3.05 | 0 | 0 | 0 | 0.18 | 1.73 | 0.03 | 0 | 0.16 | 1.94 | 0 | 0.04 | 2.28 | 3.22 | 0.33 | 0.55 |
| 3.15 | 0 | 0.01 | 0.01 | 0.51 | 1.55 | 0 | 0 | 0.40 | 1.78 | 0 | 0.17 | 2.01 | 0.63 | 0.77 | 0.64 |
| 3.25 | 0.02 | 0.08 | 0.04 | 0.99 | 1.31 | 0 | 0.06 | 0.82 | 1.52 | 0 | 0.52 | 1.69 | 0.02 | 1.36 | 0.66 |
| 3.35 | 0.16 | 0.11 | 0.15 | 1.55 | 1.15 | 0 | 0.10 | 1.67 | 1.47 | 0.02 | 1.05 | 1.40 | 0 | 1.75 | 0.70 |
| 3.45 | 0.13 | 0.36 | 0.23 | 2.31 | 1.18 | 0 | 0.26 | 2.18 | 1.39 | 0.09 | 1.87 | 1.15 | 0 | 1.72 | 0.72 |
| 3.55 | 0.22 | 0.66 | 0.37 | 2.67 | 1.08 | 0.08 | 0.57 | 2.78 | 1.26 | 0.04 | 2.53 | 1.07 | 0 | 1.30 | 0.73 |
| 3.65 | 0.59 | 0.94 | 0.57 | 2.78 | 1.15 | 0.15 | 0.93 | 2.76 | 1.23 | 0.30 | 2.87 | 1.05 | 0.03 | 0.86 | 0.76 |
| 3.75 | 0.73 | 1.45 | 1.04 | 2.92 | 1.09 | 0.39 | 1.52 | 2.67 | 1.20 | 0.34 | 2.85 | 1.15 | 0.07 | 0.58 | 0.74 |
| 3.85 | 1.13 | 2.36 | 1.43 | 2.73 | 1.12 | 0.42 | 1.91 | 2.62 | 1.13 | 0.76 | 3.02 | 1.11 | 0.16 | 0.71 | 0.77 |
| 3.95 | 1.43 | 2.52 | 1.80 | 2.55 | 1.03 | 0.79 | 2.32 | 2.34 | 1.10 | 1.12 | 2.65 | 1.09 | 0.42 | 1.17 | 0.81 |
| 4.05 | 1.79 | 2.80 | 2.17 | 2.28 | 1.05 | 0.84 | 2.90 | 2.17 | 1.02 | 1.73 | 2.74 | 1.10 | 0.81 | 1.54 | 0.83 |
| 4.15 | 1.76 | 2.93 | 2.20 | 2.05 | 0.95 | 1.27 | 2.81 | 1.98 | 0.90 | 1.78 | 2.42 | 0.98 | 1.12 | 1.08 | 0.88 |
| 4.25 | 1.96 | 3.24 | 2.10 | 1.78 | 0.84 | 1.22 | 3.07 | 1.73 | 0.83 | 2.09 | 2.07 | 0.86 | 1.36 | 0.62 | 0.95 |
| 4.35 | 1.96 | 2.93 | 2.60 | 1.35 | 0.75 | 1.21 | 2.73 | 1.47 | 0.75 | 1.94 | 1.76 | 0.78 | 1.23 | 0.55 | 0.97 |
| 4.45 | 1.89 | 2.47 | 1.98 | 1.26 | 0.74 | 1.26 | 2.45 | 1.40 | 0.69 | 2.15 | 1.34 | 0.67 | 1.01 | 0.61 | 1.03 |
| 4.55 | 1.37 | 2.03 | 1.93 | 1.12 | 0.78 | 1.12 | 2.29 | 1.41 | 0.70 | 1.80 | 1.16 | 0.71 | 0.57 | 0.63 | 1.10 |
| 4.65 | 1.27 | 1.66 | 1.52 | 1.00 | 0.79 | 1.27 | 1.62 | 1.34 | 0.76 | 1.53 | 0.98 | 0.76 | 0.38 | 0.64 | 1.11 |
| 4.75 | 1.01 | 1.50 | 1.19 | 1.03 | 0.95 | 0.94 | 1.49 | 1.27 | 0.85 | 1.28 | 0.95 | 0.83 | 0.21 | 0.69 | 1.01 |
| 4.85 | 0.74 | 1.35 | 1.04 | 1.17 | 1.10 | 0.84 | 1.12 | 1.19 | 1.04 | 1.48 | 1.02 | 0.96 | 0.23 | 0.73 | 0.81 |
| 4.95 | 0.62 | 1.10 | 0.98 | 1.11 | 1.26 | 0.71 | 0.91 | 1.19 | 1.15 | 1.09 | 1.02 | 1.12 | 0.30 | 0.77 | 0.67 |
| 5.05 | 0.51 | 1.04 | 0.67 | 1.06 | 1.33 | 0.60 | 0.75 | 1.05 | 1.23 | 0.87 | 1.08 | 1.27 | 0.38 | 0.81 | 0.62 |
| 5.15 | 0.40 | 0.95 | 0.57 | 1.01 | 1.27 | 0.50 | 0.52 | 0.89 | 1.34 | 1.02 | 0.95 | 1.39 | 0.45 | 0.83 | 0.68 |
| 5.25 | 0.33 | 0.81 | 0.41 | 0.83 | 1.26 | 0.32 | 0.45 | 0.83 | 1.29 | 0.84 | 0.81 | 1.39 | 0.48 | 0.89 | 0.78 |
| 5.35 | 0.26 | 0.64 | 0.32 | 0.68 | 1.14 | 0.33 | 0.35 | 0.64 | 1.20 | 0.59 | 0.69 | 1.33 | 0.46 | 0.93 | 0.91 |
| 5.45 | 0.19 | 0.61 | 0.23 | 0.54 | 1.07 | 0.16 | 0.27 | 0.46 | 1.15 | 0.46 | 0.49 | 1.16 | 0.40 | 0.96 | 1.03 |
| 5.55 | 0.20 | 0.47 | 0.21 | 0.43 | 0.97 | 0.13 | 0.20 | 0.35 | 1.05 | 0.34 | 0.38 | 1.02 | 0.46 | 0.95 | 1.12 |
| 5.65 | 0.20 | 0.44 | 0.17 | 0.34 | 0.94 | 0.11 | 0.17 | 0.32 | 1.04 | 0.20 | 0.37 | 0.93 | 0.56 | 0.87 | 1.20 |
| 5.75 | 0.10 | 0.29 | 0.16 | 0.38 | 0.95 | 0.11 | 0.18 | 0.39 | 1.03 | 0.20 | 0.32 | 0.91 | 0.65 | 0.81 | 1.21 |
| 5.85 | 0.20 | 0.25 | 0.17 | 0.50 | 1.02 | 0.08 | 0.17 | 0.46 | 1.08 | 0.24 | 0.39 | 0.92 | 0.70 | 0.77 | 1.23 |
| 5.95 | 0.36 | 0.28 | 0.31 | 0.65 | 1.03 | 0.18 | 0.31 | 0.63 | 1.08 | 0.27 | 0.58 | 0.99 | 0.80 | 0.77 | 1.18 |

At 925 K:

| r (Å) | K–K | K–Tl | K–Rb | K–P | K–O | Tl–Tl | Tl–Rb | Tl–P | Tl–O | Rb–Rb | Rb–P | Rb–O | P–P | P–O | O–O |
| --- | --- | --- | --- | --- | --- | --- | --- | --- | --- | --- | --- | --- | --- | --- | --- |
| 1.35 | 0 | 0 | 0 | 0 | 0 | 0 | 0 | 0 | 0 | 0 | 0 | 0 | 0 | 0.23 | 0 |
| 1.45 | 0 | 0 | 0 | 0 | 0 | 0 | 0 | 0 | 0 | 0 | 0 | 0 | 0 | 13.41 | 0 |
| 1.55 | 0 | 0 | 0 | 0 | 0 | 0 | 0 | 0 | 0 | 0 | 0 | 0 | 0 | 14.70 | 0 |
| 1.65 | 0 | 0 | 0 | 0 | 0 | 0 | 0 | 0 | 0 | 0 | 0 | 0 | 0 | 9.07 | 0 |
| 1.75 | 0 | 0 | 0 | 0 | 0 | 0 | 0 | 0 | 0 | 0 | 0 | 0 | 0 | 1.48 | 0 |
| 1.85 | 0 | 0 | 0 | 0 | 0 | 0 | 0 | 0 | 0 | 0 | 0 | 0 | 0 | 0.07 | 0 |
| 1.95 | 0 | 0 | 0 | 0 | 0 | 0 | 0 | 0 | 0 | 0 | 0 | 0 | 0 | 0 | 0 |
| 2.05 | 0 | 0 | 0 | 0 | 0 | 0 | 0 | 0 | 0 | 0 | 0 | 0 | 0 | 0 | 0 |
| 2.15 | 0 | 0 | 0 | 0 | 0 | 0 | 0 | 0 | 0.02 | 0 | 0 | 0 | 0 | 0 | 0.01 |
| 2.25 | 0 | 0 | 0 | 0 | 0.09 | 0 | 0 | 0 | 0.13 | 0 | 0 | 0.01 | 0 | 0 | 0.25 |
| 2.35 | 0 | 0 | 0 | 0 | 0.40 | 0 | 0 | 0 | 0.38 | 0 | 0 | 0.06 | 0 | 0 | 1.61 |
| 2.45 | 0 | 0 | 0 | 0 | 1.06 | 0 | 0 | 0 | 0.93 | 0 | 0 | 0.23 | 0 | 0 | 4.44 |
| 2.55 | 0 | 0 | 0 | 0 | 1.82 | 0 | 0 | 0 | 1.34 | 0 | 0 | 0.76 | 0 | 0 | 5.27 |
| 2.65 | 0 | 0 | 0 | 0 | 2.03 | 0 | 0 | 0 | 1.61 | 0 | 0 | 1.35 | 0.07 | 0.01 | 2.70 |
| 2.75 | 0 | 0 | 0 | 0.01 | 2.16 | 0 | 0 | 0 | 1.70 | 0 | 0 | 1.98 | 0.92 | 0.03 | 0.70 |
| 2.85 | 0 | 0 | 0 | 0.02 | 2.12 | 0 | 0.02 | 0 | 1.66 | 0 | 0 | 2.18 | 3.82 | 0.08 | 0.36 |
| 2.95 | 0 | 0 | 0 | 0.06 | 1.88 | 0 | 0 | 0.07 | 1.56 | 0 | 0.01 | 2.15 | 6.07 | 0.21 | 0.42 |
| 3.05 | 0.06 | 0.04 | 0.03 | 0.23 | 1.54 | 0.03 | 0 | 0.21 | 1.55 | 0 | 0.07 | 1.87 | 3.97 | 0.42 | 0.54 |
| 3.15 | 0.11 | 0.11 | 0.11 | 0.60 | 1.34 | 0.05 | 0.09 | 0.41 | 1.48 | 0.05 | 0.25 | 1.74 | 1.04 | 0.79 | 0.60 |
| 3.25 | 0.12 | 0.24 | 0.14 | 0.88 | 1.20 | 0.10 | 0.11 | 0.89 | 1.42 | 0.15 | 0.60 | 1.56 | 0.16 | 1.17 | 0.66 |
| 3.35 | 0.23 | 0.47 | 0.26 | 1.36 | 1.04 | 0.09 | 0.23 | 1.27 | 1.34 | 0.16 | 1.05 | 1.41 | 0 | 1.38 | 0.68 |
| 3.45 | 0.22 | 0.64 | 0.44 | 1.92 | 1.03 | 0.11 | 0.52 | 1.80 | 1.23 | 0.18 | 1.49 | 1.23 | 0 | 1.35 | 0.67 |
| 3.55 | 0.42 | 0.86 | 0.61 | 2.43 | 1.00 | 0.23 | 0.88 | 2.19 | 1.22 | 0.39 | 2.03 | 1.15 | 0.02 | 1.19 | 0.66 |
| 3.65 | 0.59 | 1.40 | 0.81 | 2.75 | 1.03 | 0.37 | 1.06 | 2.77 | 1.21 | 0.43 | 2.50 | 1.11 | 0.04 | 1.00 | 0.66 |
| 3.75 | 0.82 | 1.78 | 1.21 | 2.91 | 1.08 | 0.37 | 1.40 | 2.74 | 1.17 | 0.73 | 2.63 | 1.10 | 0.10 | 0.88 | 0.63 |
| 3.85 | 1.01 | 1.98 | 1.47 | 2.95 | 1.05 | 0.44 | 1.83 | 2.60 | 1.13 | 1.04 | 2.91 | 1.08 | 0.23 | 0.99 | 0.64 |
| 3.95 | 1.04 | 2.42 | 1.71 | 2.83 | 1.07 | 0.72 | 2.31 | 2.52 | 1.11 | 1.30 | 2.80 | 0.97 | 0.44 | 1.33 | 0.67 |
| 4.05 | 1.70 | 2.46 | 1.76 | 2.31 | 0.97 | 0.72 | 2.28 | 2.29 | 1.06 | 1.36 | 2.75 | 1.02 | 0.62 | 1.40 | 0.71 |
| 4.15 | 1.22 | 2.48 | 1.92 | 2.05 | 1.04 | 0.98 | 2.43 | 1.98 | 1.08 | 1.26 | 2.48 | 1.00 | 0.70 | 1.00 | 0.74 |
| 4.25 | 1.73 | 2.23 | 1.79 | 1.75 | 1.08 | 0.80 | 2.51 | 1.82 | 1.05 | 1.51 | 2.08 | 1.03 | 0.88 | 0.62 | 0.81 |
| 4.35 | 1.55 | 2.26 | 1.90 | 1.49 | 1.01 | 0.86 | 2.36 | 1.65 | 1.05 | 1.51 | 1.80 | 0.96 | 0.90 | 0.56 | 0.91 |
| 4.45 | 1.51 | 2.01 | 1.68 | 1.30 | 1.00 | 1.13 | 2.12 | 1.52 | 1.00 | 1.66 | 1.59 | 0.93 | 0.84 | 0.57 | 1.03 |
| 4.55 | 1.37 | 2.11 | 1.60 | 1.16 | 1.04 | 1.04 | 2.01 | 1.44 | 1.00 | 1.43 | 1.34 | 0.96 | 0.77 | 0.60 | 1.18 |
| 4.65 | 1.24 | 1.68 | 1.53 | 1.01 | 1.07 | 0.96 | 1.63 | 1.28 | 0.98 | 1.44 | 1.24 | 0.95 | 0.65 | 0.64 | 1.23 |
| 4.75 | 1.02 | 1.84 | 1.11 | 1.02 | 1.14 | 0.86 | 1.54 | 1.23 | 1.05 | 1.28 | 1.06 | 1.00 | 0.53 | 0.65 | 1.19 |
| 4.85 | 0.79 | 1.43 | 1.07 | 1.00 | 1.21 | 0.67 | 1.35 | 1.10 | 1.14 | 1.33 | 1.09 | 1.11 | 0.54 | 0.66 | 1.06 |
| 4.95 | 0.56 | 1.15 | 0.97 | 1.02 | 1.28 | 0.61 | 1.10 | 1.01 | 1.17 | 1.05 | 0.98 | 1.17 | 0.45 | 0.70 | 0.91 |
| 5.05 | 0.66 | 1.09 | 0.80 | 0.96 | 1.26 | 0.66 | 0.88 | 1.06 | 1.20 | 1.01 | 0.92 | 1.23 | 0.40 | 0.72 | 0.80 |
| 5.15 | 0.62 | 0.90 | 0.63 | 0.92 | 1.23 | 0.55 | 0.69 | 0.91 | 1.20 | 0.91 | 0.82 | 1.29 | 0.43 | 0.76 | 0.80 |
| 5.25 | 0.49 | 0.91 | 0.61 | 0.85 | 1.11 | 0.44 | 0.65 | 0.77 | 1.10 | 0.88 | 0.75 | 1.25 | 0.42 | 0.81 | 0.80 |
| 5.35 | 0.47 | 0.74 | 0.50 | 0.68 | 1.07 | 0.42 | 0.61 | 0.75 | 1.03 | 0.73 | 0.67 | 1.12 | 0.42 | 0.85 | 0.87 |
| 5.45 | 0.35 | 0.66 | 0.35 | 0.63 | 0.95 | 0.36 | 0.45 | 0.63 | 1.03 | 0.71 | 0.59 | 1.14 | 0.49 | 0.89 | 0.94 |
| 5.55 | 0.41 | 0.54 | 0.50 | 0.59 | 0.87 | 0.38 | 0.47 | 0.56 | 0.99 | 0.55 | 0.60 | 0.97 | 0.50 | 0.90 | 0.97 |
| 5.65 | 0.43 | 0.59 | 0.42 | 0.56 | 0.93 | 0.27 | 0.48 | 0.57 | 0.97 | 0.40 | 0.57 | 0.91 | 0.52 | 0.92 | 0.99 |
| 5.75 | 0.35 | 0.54 | 0.38 | 0.54 | 0.91 | 0.32 | 0.47 | 0.56 | 0.96 | 0.46 | 0.48 | 0.93 | 0.56 | 0.90 | 1.02 |
| 5.85 | 0.41 | 0.59 | 0.44 | 0.65 | 0.91 | 0.31 | 0.43 | 0.66 | 0.95 | 0.39 | 0.59 | 0.92 | 0.63 | 0.92 | 1.04 |
| 5.95 | 0.50 | 0.56 | 0.51 | 0.68 | 0.90 | 0.33 | 0.49 | 0.73 | 1.02 | 0.36 | 0.60 | 0.94 | 0.68 | 0.93 | 1.02 |

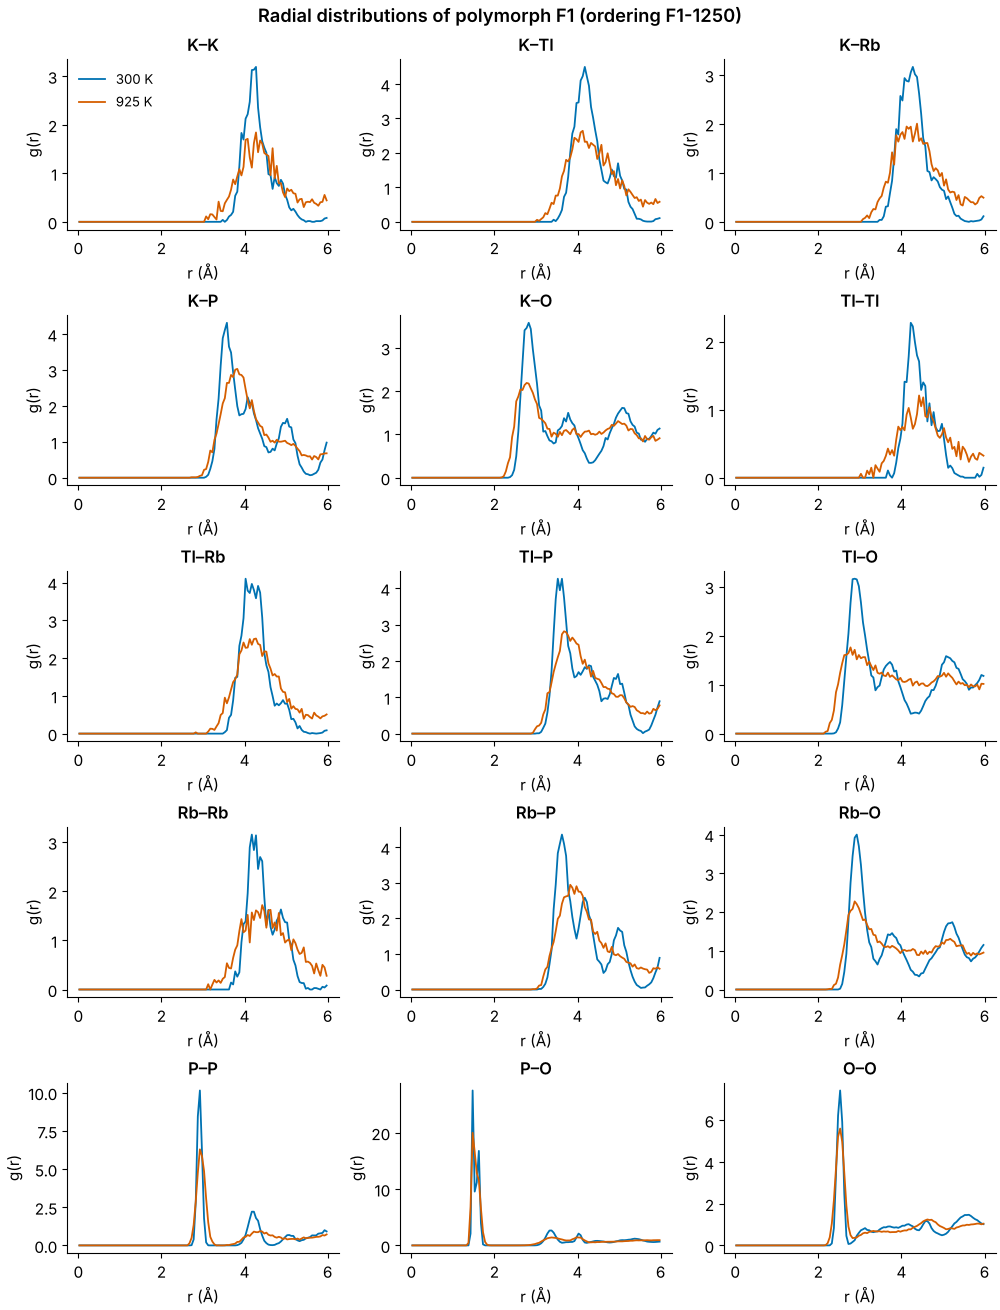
The radial distribution of each pair of elements in polymorph F1 (ordering F1-1250), at 300 and 925 K.

The number of neighbours is the integral of 4πr²ρ g(r) out to the minimum after the first peak, on the finer steps. A peak under 0.8 doesn't count, and a pair is left out unless g(r), smoothed, then falls to under 1 and under 0.6 of the peak within the range gathered.

| T (K) | Pair | Peak (Å) | Height | Minimum (Å) | Of the second round the first | Of the first round the second |
| --- | --- | --- | --- | --- | --- | --- |
| 300 | K–K | 4.28 | 3.2 | 5.70 | 2.00 | 2.00 |
| 450 | K–K | 4.28 | 2.7 | 5.60 | 2.00 | 2.00 |
| 600 | K–K | 4.33 | 2.3 | 5.65 | 1.99 | 1.99 |
| 775 | K–K | 4.28 | 2.3 | 5.75 | 2.01 | 2.01 |
| 925 | K–K | 4.28 | 1.8 | 5.80 | 2.01 | 2.01 |
| 300 | K–Tl | 4.17 | 4.5 | 5.75 | 3.50 | 3.50 |
| 450 | K–Tl | 4.12 | 4.0 | 5.80 | 3.51 | 3.51 |
| 600 | K–Tl | 4.12 | 3.5 | 5.80 | 3.50 | 3.50 |
| 925 | K–Tl | 4.12 | 2.6 | 5.75 | 3.28 | 3.28 |
| 300 | K–Rb | 4.28 | 3.2 | 5.65 | 2.50 | 2.50 |
| 450 | K–Rb | 4.12 | 3.1 | 5.70 | 2.50 | 2.50 |
| 600 | K–Rb | 4.23 | 2.8 | 5.75 | 2.51 | 2.51 |
| 775 | K–Rb | 4.33 | 2.7 | 5.75 | 2.50 | 2.50 |
| 925 | K–Rb | 4.12 | 1.9 | 5.80 | 2.46 | 2.46 |
| 300 | K–P | 3.58 | 4.3 | 4.65 | 6.81 | 2.27 |
| 450 | K–P | 3.53 | 3.6 | 4.60 | 6.61 | 2.20 |
| 600 | K–P | 3.62 | 3.2 | 5.70 | 10.07 | 3.36 |
| 775 | K–P | 3.73 | 3.0 | 5.70 | 10.00 | 3.33 |
| 925 | K–P | 3.83 | 3.0 | 5.70 | 9.63 | 3.21 |
| 300 | K–O | 2.83 | 3.6 | 3.40 | 7.12 | 0.79 |
| 450 | K–O | 2.78 | 3.1 | 4.40 | 13.49 | 1.50 |
| 600 | K–O | 2.83 | 2.8 | 4.45 | 13.75 | 1.53 |
| 775 | K–O | 2.73 | 2.5 | 4.45 | 13.65 | 1.52 |
| 925 | K–O | 2.78 | 2.2 | 4.10 | 10.23 | 1.14 |
| 300 | Tl–Tl | 4.23 | 2.3 | 5.65 | 1.50 | 1.50 |
| 450 | Tl–Tl | 4.23 | 1.8 | 5.60 | 1.50 | 1.50 |
| 600 | Tl–Tl | 4.33 | 1.6 | 5.75 | 1.50 | 1.50 |
| 775 | Tl–Tl | 4.12 | 1.4 | 5.85 | 1.52 | 1.52 |
| 925 | Tl–Tl | 4.42 | 1.2 | 5.70 | 1.41 | 1.41 |
| 300 | Tl–Rb | 4.03 | 4.1 | 5.75 | 3.00 | 3.00 |
| 450 | Tl–Rb | 4.33 | 3.7 | 5.70 | 3.00 | 3.00 |
| 600 | Tl–Rb | 4.17 | 3.4 | 5.65 | 2.99 | 2.99 |
| 775 | Tl–Rb | 4.23 | 3.2 | 5.75 | 3.01 | 3.01 |
| 925 | Tl–Rb | 4.28 | 2.5 | 5.85 | 3.05 | 3.05 |
| 300 | Tl–P | 3.53 | 4.3 | 4.70 | 7.07 | 2.36 |
| 450 | Tl–P | 3.62 | 3.7 | 5.65 | 10.02 | 3.34 |
| 600 | Tl–P | 3.68 | 3.2 | 5.65 | 9.99 | 3.33 |
| 775 | Tl–P | 3.58 | 3.0 | 5.65 | 9.94 | 3.31 |
| 925 | Tl–P | 3.68 | 2.8 | 5.65 | 9.60 | 3.20 |
| 300 | Tl–O | 2.88 | 3.2 | 3.45 | 7.29 | 0.81 |
| 450 | Tl–O | 2.88 | 2.9 | 4.35 | 13.32 | 1.48 |
| 600 | Tl–O | 2.98 | 2.4 | 4.50 | 14.10 | 1.57 |
| 775 | Tl–O | 2.83 | 2.1 | 4.50 | 14.06 | 1.56 |
| 925 | Tl–O | 2.78 | 1.8 | 4.65 | 14.98 | 1.66 |
| 300 | Rb–Rb | 4.17 | 3.2 | 5.60 | 2.50 | 2.50 |
| 450 | Rb–Rb | 4.23 | 2.8 | 5.75 | 2.50 | 2.50 |
| 600 | Rb–Rb | 4.28 | 2.5 | 5.70 | 2.50 | 2.50 |
| 775 | Rb–Rb | 4.48 | 2.3 | 5.75 | 2.49 | 2.49 |
| 925 | Rb–Rb | 4.42 | 1.7 | 5.85 | 2.42 | 2.42 |
| 450 | Rb–P | 3.68 | 3.8 | 4.70 | 7.06 | 2.35 |
| 600 | Rb–P | 3.83 | 3.3 | 5.70 | 10.07 | 3.36 |
| 775 | Rb–P | 3.83 | 3.1 | 5.75 | 10.08 | 3.36 |
| 925 | Rb–P | 3.83 | 2.9 | 5.75 | 9.81 | 3.27 |
| 300 | Rb–O | 2.93 | 4.0 | 3.45 | 7.29 | 0.81 |
| 450 | Rb–O | 2.93 | 3.5 | 4.45 | 13.90 | 1.54 |
| 600 | Rb–O | 2.93 | 2.8 | 4.50 | 14.14 | 1.57 |
| 775 | Rb–O | 2.88 | 2.6 | 4.50 | 14.03 | 1.56 |
| 925 | Rb–O | 2.88 | 2.3 | 4.45 | 13.02 | 1.45 |
| 300 | P–P | 2.93 | 10.1 | 3.30 | 2.00 | 2.00 |
| 450 | P–P | 2.93 | 9.0 | 3.40 | 2.00 | 2.00 |
| 600 | P–P | 2.93 | 7.9 | 3.35 | 2.00 | 2.00 |
| 775 | P–P | 2.93 | 6.8 | 3.45 | 2.00 | 2.00 |
| 925 | P–P | 2.93 | 6.3 | 3.45 | 2.00 | 2.00 |
| 300 | P–O | 1.48 | 27.5 | 1.95 | 4.00 | 1.33 |
| 450 | P–O | 1.48 | 23.9 | 2.00 | 4.00 | 1.33 |
| 600 | P–O | 1.48 | 22.2 | 2.05 | 4.00 | 1.33 |
| 775 | P–O | 1.48 | 20.1 | 2.05 | 4.00 | 1.33 |
| 925 | P–O | 1.48 | 20.0 | 2.05 | 4.00 | 1.33 |
| 300 | O–O | 2.53 | 7.4 | 2.80 | 4.03 | 4.03 |
| 450 | O–O | 2.53 | 6.8 | 2.85 | 4.09 | 4.09 |
| 600 | O–O | 2.53 | 6.4 | 2.85 | 4.11 | 4.11 |
| 775 | O–O | 2.53 | 5.8 | 2.90 | 4.19 | 4.19 |
| 925 | O–O | 2.53 | 5.6 | 2.90 | 4.20 | 4.20 |

#### Vibrational spectra

Each element's spectrum is the power of the Fourier transform of its velocities, in overlapping windows of 4 ps, with the frequencies corrected for the time step. For comparison the 1440 harmonic modes of the same box were found at 0 K by finite displacements, up to 39.9 THz, and none is imaginary beyond 0.3i THz. The difference between the two is from expansion and anharmonic motion.

The spectrum of K in 1/THz, smoothed by a Gaussian of σ = 0.45 THz, up to 45.4 THz and without the empty rows:

| THz | Harmonic | 300 K | 450 K | 600 K | 775 K | 925 K |
| --- | --- | --- | --- | --- | --- | --- |
| 0.38 | 0.008 | 0.010 | 0.012 | 0.015 | 0.018 | 0.040 |
| 1.12 | 0.043 | 0.058 | 0.062 | 0.074 | 0.083 | 0.121 |
| 1.88 | 0.115 | 0.141 | 0.151 | 0.177 | 0.195 | 0.214 |
| 2.62 | 0.220 | 0.280 | 0.293 | 0.313 | 0.315 | 0.269 |
| 3.38 | 0.441 | 0.426 | 0.409 | 0.371 | 0.336 | 0.259 |
| 4.12 | 0.374 | 0.266 | 0.245 | 0.212 | 0.198 | 0.187 |
| 4.88 | 0.108 | 0.086 | 0.085 | 0.084 | 0.086 | 0.105 |
| 5.62 | 0.014 | 0.030 | 0.032 | 0.034 | 0.040 | 0.053 |
| 6.38 | 0.002 | 0.013 | 0.016 | 0.018 | 0.022 | 0.027 |
| 7.12 | 0.002 | 0.008 | 0.009 | 0.011 | 0.013 | 0.016 |
| 7.88 | 0.001 | 0.004 | 0.006 | 0.007 | 0.008 | 0.010 |
| 8.62 | 0.001 | 0.003 | 0.003 | 0.004 | 0.005 | 0.007 |
| 9.38 | 0.001 | 0.002 | 0.002 | 0.003 | 0.003 | 0.005 |
| 10.12 | 0.001 | 0.001 | 0.002 | 0.002 | 0.003 | 0.003 |
| 10.88 | 0.000 | 0.001 | 0.001 | 0.001 | 0.002 | 0.002 |
| 11.62 | 0.000 | 0.001 | 0.001 | 0.001 | 0.001 | 0.002 |
| 12.38 | 0.000 | 0.001 | 0.001 | 0.001 | 0.001 | 0.001 |
| 13.12 | 0.000 | 0.000 | 0.000 | 0.001 | 0.001 | 0.001 |
| 13.88 | 0.000 | 0.000 | 0.000 | 0.000 | 0.001 | 0.001 |
| 14.62 | 0.000 | 0.000 | 0.001 | 0.001 | 0.001 | 0.001 |
| 15.38 | 0.001 | 0.001 | 0.001 | 0.001 | 0.001 | 0.001 |
| 16.12 | 0.000 | 0.000 | 0.000 | 0.000 | 0.000 | 0.001 |

The spectrum of Tl in 1/THz, smoothed by a Gaussian of σ = 0.45 THz, up to 45.4 THz and without the empty rows:

| THz | Harmonic | 300 K | 450 K | 600 K | 775 K | 925 K |
| --- | --- | --- | --- | --- | --- | --- |
| 0.38 | 0.156 | 0.193 | 0.212 | 0.233 | 0.272 | 0.345 |
| 1.12 | 0.661 | 0.661 | 0.664 | 0.655 | 0.642 | 0.562 |
| 1.88 | 0.385 | 0.352 | 0.332 | 0.311 | 0.278 | 0.245 |
| 2.62 | 0.084 | 0.079 | 0.074 | 0.074 | 0.072 | 0.078 |
| 3.38 | 0.026 | 0.025 | 0.024 | 0.027 | 0.028 | 0.031 |
| 4.12 | 0.008 | 0.009 | 0.010 | 0.011 | 0.011 | 0.014 |
| 4.88 | 0.002 | 0.003 | 0.004 | 0.005 | 0.005 | 0.007 |
| 5.62 | 0.001 | 0.001 | 0.002 | 0.002 | 0.002 | 0.003 |
| 6.38 | 0.000 | 0.001 | 0.001 | 0.001 | 0.001 | 0.002 |
| 7.12 | 0.000 | 0.001 | 0.001 | 0.001 | 0.001 | 0.001 |
| 7.88 | 0.000 | 0.000 | 0.000 | 0.000 | 0.001 | 0.001 |
| 8.62 | 0.000 | 0.000 | 0.000 | 0.000 | 0.000 | 0.001 |

The spectrum of Rb in 1/THz, smoothed by a Gaussian of σ = 0.45 THz, up to 45.4 THz and without the empty rows:

| THz | Harmonic | 300 K | 450 K | 600 K | 775 K | 925 K |
| --- | --- | --- | --- | --- | --- | --- |
| 0.38 | 0.021 | 0.025 | 0.032 | 0.038 | 0.045 | 0.090 |
| 1.12 | 0.135 | 0.159 | 0.188 | 0.208 | 0.221 | 0.287 |
| 1.88 | 0.342 | 0.385 | 0.407 | 0.420 | 0.424 | 0.406 |
| 2.62 | 0.431 | 0.425 | 0.398 | 0.376 | 0.361 | 0.287 |
| 3.38 | 0.277 | 0.225 | 0.199 | 0.177 | 0.167 | 0.137 |
| 4.12 | 0.091 | 0.069 | 0.061 | 0.060 | 0.057 | 0.058 |
| 4.88 | 0.020 | 0.023 | 0.022 | 0.024 | 0.023 | 0.025 |
| 5.62 | 0.005 | 0.009 | 0.010 | 0.011 | 0.012 | 0.013 |
| 6.38 | 0.001 | 0.004 | 0.005 | 0.006 | 0.007 | 0.007 |
| 7.12 | 0.001 | 0.003 | 0.003 | 0.003 | 0.004 | 0.004 |
| 7.88 | 0.001 | 0.001 | 0.002 | 0.002 | 0.002 | 0.003 |
| 8.62 | 0.001 | 0.001 | 0.001 | 0.001 | 0.002 | 0.002 |
| 9.38 | 0.000 | 0.001 | 0.001 | 0.001 | 0.001 | 0.001 |
| 10.12 | 0.001 | 0.001 | 0.001 | 0.001 | 0.001 | 0.001 |
| 10.88 | 0.000 | 0.000 | 0.000 | 0.001 | 0.001 | 0.001 |
| 11.62 | 0.000 | 0.000 | 0.000 | 0.000 | 0.000 | 0.001 |

The spectrum of P in 1/THz, smoothed by a Gaussian of σ = 0.45 THz, up to 45.4 THz and without the empty rows:

| THz | Harmonic | 300 K | 450 K | 600 K | 775 K | 925 K |
| --- | --- | --- | --- | --- | --- | --- |
| 0.38 | 0.007 | 0.008 | 0.008 | 0.011 | 0.012 | 0.023 |
| 1.12 | 0.030 | 0.038 | 0.038 | 0.044 | 0.044 | 0.053 |
| 1.88 | 0.061 | 0.068 | 0.066 | 0.071 | 0.068 | 0.064 |
| 2.62 | 0.070 | 0.071 | 0.069 | 0.069 | 0.065 | 0.055 |
| 3.38 | 0.064 | 0.059 | 0.052 | 0.051 | 0.046 | 0.039 |
| 4.12 | 0.036 | 0.032 | 0.029 | 0.029 | 0.027 | 0.025 |
| 4.88 | 0.019 | 0.019 | 0.017 | 0.017 | 0.015 | 0.016 |
| 5.62 | 0.009 | 0.009 | 0.008 | 0.009 | 0.009 | 0.011 |
| 6.38 | 0.003 | 0.005 | 0.006 | 0.007 | 0.008 | 0.010 |
| 7.12 | 0.005 | 0.007 | 0.007 | 0.008 | 0.008 | 0.011 |
| 7.88 | 0.010 | 0.011 | 0.011 | 0.012 | 0.013 | 0.014 |
| 8.62 | 0.014 | 0.015 | 0.015 | 0.015 | 0.017 | 0.018 |
| 9.38 | 0.017 | 0.020 | 0.021 | 0.022 | 0.024 | 0.022 |
| 10.12 | 0.030 | 0.031 | 0.030 | 0.031 | 0.031 | 0.025 |
| 10.88 | 0.024 | 0.025 | 0.023 | 0.023 | 0.024 | 0.022 |
| 11.62 | 0.023 | 0.024 | 0.024 | 0.022 | 0.024 | 0.022 |
| 12.38 | 0.031 | 0.029 | 0.028 | 0.025 | 0.025 | 0.021 |
| 13.12 | 0.014 | 0.015 | 0.015 | 0.015 | 0.015 | 0.016 |
| 13.88 | 0.014 | 0.020 | 0.022 | 0.022 | 0.023 | 0.028 |
| 14.62 | 0.061 | 0.063 | 0.067 | 0.064 | 0.056 | 0.059 |
| 15.38 | 0.063 | 0.058 | 0.059 | 0.063 | 0.053 | 0.053 |
| 16.12 | 0.025 | 0.025 | 0.026 | 0.030 | 0.029 | 0.034 |
| 16.88 | 0.027 | 0.026 | 0.027 | 0.027 | 0.028 | 0.031 |
| 17.62 | 0.037 | 0.036 | 0.035 | 0.031 | 0.032 | 0.029 |
| 18.38 | 0.024 | 0.022 | 0.022 | 0.022 | 0.025 | 0.025 |
| 19.12 | 0.010 | 0.020 | 0.023 | 0.029 | 0.030 | 0.029 |
| 19.88 | 0.030 | 0.030 | 0.029 | 0.032 | 0.030 | 0.031 |
| 20.62 | 0.028 | 0.026 | 0.026 | 0.027 | 0.027 | 0.030 |
| 21.38 | 0.021 | 0.022 | 0.025 | 0.026 | 0.028 | 0.033 |
| 22.12 | 0.028 | 0.026 | 0.029 | 0.029 | 0.031 | 0.039 |
| 22.88 | 0.028 | 0.035 | 0.036 | 0.033 | 0.036 | 0.035 |
| 23.62 | 0.039 | 0.040 | 0.036 | 0.030 | 0.029 | 0.019 |
| 24.38 | 0.037 | 0.025 | 0.018 | 0.012 | 0.011 | 0.007 |
| 25.12 | 0.005 | 0.004 | 0.004 | 0.004 | 0.004 | 0.005 |
| 25.88 | 0.000 | 0.003 | 0.004 | 0.004 | 0.005 | 0.005 |
| 26.62 | 0.004 | 0.005 | 0.006 | 0.006 | 0.006 | 0.006 |
| 27.38 | 0.007 | 0.007 | 0.007 | 0.007 | 0.008 | 0.007 |
| 28.12 | 0.008 | 0.009 | 0.010 | 0.009 | 0.010 | 0.009 |
| 28.88 | 0.011 | 0.011 | 0.012 | 0.011 | 0.011 | 0.010 |
| 29.62 | 0.013 | 0.011 | 0.013 | 0.011 | 0.010 | 0.009 |
| 30.38 | 0.013 | 0.009 | 0.009 | 0.008 | 0.007 | 0.009 |
| 31.12 | 0.005 | 0.004 | 0.004 | 0.005 | 0.007 | 0.010 |
| 31.88 | 0.003 | 0.007 | 0.012 | 0.014 | 0.018 | 0.020 |
| 32.62 | 0.021 | 0.026 | 0.032 | 0.030 | 0.033 | 0.028 |
| 33.38 | 0.040 | 0.034 | 0.035 | 0.035 | 0.034 | 0.030 |
| 34.12 | 0.038 | 0.030 | 0.025 | 0.028 | 0.023 | 0.022 |
| 34.88 | 0.019 | 0.011 | 0.008 | 0.009 | 0.008 | 0.010 |
| 35.62 | 0.001 | 0.003 | 0.004 | 0.005 | 0.008 | 0.010 |
| 36.38 | 0.000 | 0.005 | 0.008 | 0.012 | 0.020 | 0.026 |
| 37.12 | 0.014 | 0.034 | 0.043 | 0.050 | 0.059 | 0.057 |
| 37.88 | 0.082 | 0.087 | 0.080 | 0.073 | 0.068 | 0.055 |
| 38.62 | 0.078 | 0.053 | 0.045 | 0.035 | 0.033 | 0.029 |
| 39.38 | 0.028 | 0.016 | 0.014 | 0.011 | 0.010 | 0.010 |
| 40.12 | 0.005 | 0.003 | 0.003 | 0.002 | 0.003 | 0.003 |
| 40.88 | 0.000 | 0.001 | 0.001 | 0.001 | 0.001 | 0.001 |
| 41.62 | 0.000 | 0.000 | 0.000 | 0.001 | 0.001 | 0.001 |
| 42.38 | 0.000 | 0.000 | 0.000 | 0.000 | 0.000 | 0.001 |

The spectrum of O in 1/THz, smoothed by a Gaussian of σ = 0.45 THz, up to 45.4 THz and without the empty rows:

| THz | Harmonic | 300 K | 450 K | 600 K | 775 K | 925 K |
| --- | --- | --- | --- | --- | --- | --- |
| 0.38 | 0.004 | 0.005 | 0.006 | 0.007 | 0.009 | 0.022 |
| 1.12 | 0.021 | 0.027 | 0.027 | 0.032 | 0.034 | 0.050 |
| 1.88 | 0.047 | 0.053 | 0.053 | 0.057 | 0.056 | 0.062 |
| 2.62 | 0.057 | 0.059 | 0.059 | 0.060 | 0.059 | 0.059 |
| 3.38 | 0.056 | 0.055 | 0.053 | 0.055 | 0.054 | 0.053 |
| 4.12 | 0.047 | 0.053 | 0.052 | 0.057 | 0.056 | 0.047 |
| 4.88 | 0.062 | 0.063 | 0.056 | 0.053 | 0.046 | 0.036 |
| 5.62 | 0.046 | 0.038 | 0.033 | 0.030 | 0.028 | 0.026 |
| 6.38 | 0.017 | 0.022 | 0.022 | 0.024 | 0.025 | 0.022 |
| 7.12 | 0.024 | 0.025 | 0.024 | 0.025 | 0.025 | 0.025 |
| 7.88 | 0.041 | 0.042 | 0.042 | 0.043 | 0.042 | 0.040 |
| 8.62 | 0.050 | 0.050 | 0.049 | 0.049 | 0.049 | 0.047 |
| 9.38 | 0.040 | 0.045 | 0.047 | 0.050 | 0.053 | 0.049 |
| 10.12 | 0.064 | 0.062 | 0.060 | 0.061 | 0.061 | 0.049 |
| 10.88 | 0.046 | 0.045 | 0.041 | 0.041 | 0.040 | 0.038 |
| 11.62 | 0.032 | 0.034 | 0.034 | 0.032 | 0.034 | 0.034 |
| 12.38 | 0.039 | 0.040 | 0.039 | 0.035 | 0.037 | 0.034 |
| 13.12 | 0.031 | 0.033 | 0.030 | 0.027 | 0.028 | 0.030 |
| 13.88 | 0.015 | 0.017 | 0.018 | 0.018 | 0.019 | 0.028 |
| 14.62 | 0.033 | 0.034 | 0.038 | 0.037 | 0.034 | 0.042 |
| 15.38 | 0.036 | 0.035 | 0.037 | 0.041 | 0.039 | 0.042 |
| 16.12 | 0.024 | 0.028 | 0.029 | 0.034 | 0.035 | 0.036 |
| 16.88 | 0.038 | 0.038 | 0.038 | 0.036 | 0.037 | 0.035 |
| 17.62 | 0.046 | 0.044 | 0.042 | 0.036 | 0.035 | 0.027 |
| 18.38 | 0.029 | 0.023 | 0.022 | 0.018 | 0.018 | 0.015 |
| 19.12 | 0.006 | 0.010 | 0.011 | 0.013 | 0.013 | 0.012 |
| 19.88 | 0.015 | 0.013 | 0.012 | 0.013 | 0.012 | 0.012 |
| 20.62 | 0.011 | 0.010 | 0.010 | 0.009 | 0.009 | 0.011 |
| 21.38 | 0.007 | 0.007 | 0.008 | 0.008 | 0.009 | 0.011 |
| 22.12 | 0.008 | 0.008 | 0.009 | 0.008 | 0.009 | 0.011 |
| 22.88 | 0.008 | 0.009 | 0.010 | 0.009 | 0.009 | 0.009 |
| 23.62 | 0.010 | 0.010 | 0.009 | 0.008 | 0.008 | 0.006 |
| 24.38 | 0.009 | 0.006 | 0.005 | 0.004 | 0.004 | 0.005 |
| 25.12 | 0.001 | 0.002 | 0.003 | 0.004 | 0.005 | 0.006 |
| 25.88 | 0.001 | 0.005 | 0.006 | 0.007 | 0.009 | 0.009 |
| 26.62 | 0.009 | 0.011 | 0.012 | 0.011 | 0.011 | 0.010 |
| 27.38 | 0.014 | 0.013 | 0.013 | 0.012 | 0.013 | 0.012 |
| 28.12 | 0.013 | 0.014 | 0.015 | 0.015 | 0.015 | 0.014 |
| 28.88 | 0.017 | 0.016 | 0.019 | 0.017 | 0.017 | 0.015 |
| 29.62 | 0.020 | 0.019 | 0.023 | 0.020 | 0.019 | 0.017 |
| 30.38 | 0.029 | 0.024 | 0.023 | 0.019 | 0.016 | 0.017 |
| 31.12 | 0.021 | 0.013 | 0.011 | 0.011 | 0.012 | 0.017 |
| 31.88 | 0.005 | 0.009 | 0.014 | 0.016 | 0.020 | 0.024 |
| 32.62 | 0.020 | 0.025 | 0.032 | 0.030 | 0.032 | 0.028 |
| 33.38 | 0.037 | 0.030 | 0.032 | 0.031 | 0.030 | 0.027 |
| 34.12 | 0.032 | 0.025 | 0.021 | 0.023 | 0.018 | 0.018 |
| 34.88 | 0.015 | 0.009 | 0.006 | 0.006 | 0.006 | 0.007 |
| 35.62 | 0.001 | 0.002 | 0.002 | 0.003 | 0.004 | 0.005 |
| 36.38 | 0.000 | 0.002 | 0.004 | 0.005 | 0.008 | 0.011 |
| 37.12 | 0.005 | 0.013 | 0.017 | 0.020 | 0.023 | 0.023 |
| 37.88 | 0.032 | 0.033 | 0.031 | 0.028 | 0.026 | 0.022 |
| 38.62 | 0.030 | 0.020 | 0.018 | 0.014 | 0.013 | 0.012 |
| 39.38 | 0.010 | 0.006 | 0.006 | 0.004 | 0.004 | 0.004 |
| 40.12 | 0.002 | 0.001 | 0.001 | 0.001 | 0.001 | 0.002 |
| 40.88 | 0.000 | 0.000 | 0.000 | 0.000 | 0.001 | 0.001 |

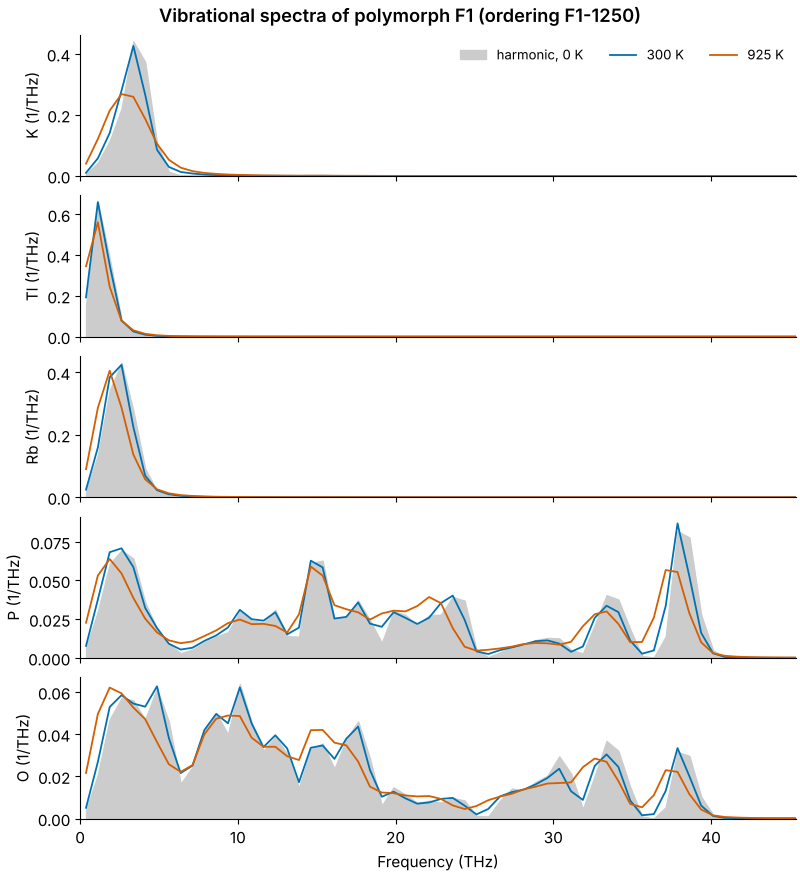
Each element's vibrational spectrum in polymorph F1 (ordering F1-1250), from its velocities at 300 and 925 K, over the harmonic spectrum of the same box at 0 K (grey). Each curve has an area of 1.

Each element's mean frequency is the first moment of its spectrum before smoothing, from 0.2 THz to a quarter above the highest harmonic mode. Broad tails count in it, so it can rise while the peaks fall. The table has it in THz, with the error from the scatter between parts of the run, and its change from the harmonic one.

| Element | Harmonic | 300 K | 450 K | 600 K | 775 K | 925 K |
| --- | --- | --- | --- | --- | --- | --- |
| K | 3.43 | 3.37 ± 0.01 (−1.9%) | 3.36 ± 0.02 (−2.2%) | 3.30 ± 0.01 (−3.9%) | 3.30 ± 0.02 (−3.8%) | 3.29 ± 0.03 (−4.2%) |
| Tl | 1.42 | 1.39 ± 0.01 (−1.8%) | 1.37 ± 0.01 (−3.5%) | 1.36 ± 0.02 (−4.4%) | 1.32 ± 0.01 (−7.1%) | 1.28 ± 0.01 (−10.2%) |
| Rb | 2.57 | 2.51 ± 0.03 (−2.6%) | 2.44 ± 0.03 (−5.4%) | 2.39 ± 0.01 (−7.0%) | 2.37 ± 0.01 (−8.0%) | 2.21 ± 0.02 (−14.0%) |
| P | 19.13 | 18.54 ± 0.22 (−3.1%) | 18.73 ± 0.18 (−2.1%) | 18.34 ± 0.10 (−4.1%) | 18.69 ± 0.27 (−2.3%) | 18.46 ± 0.25 (−3.5%) |
| O | 15.49 | 14.90 ± 0.12 (−3.8%) | 15.22 ± 0.07 (−1.7%) | 14.88 ± 0.09 (−3.9%) | 15.01 ± 0.22 (−3.1%) | 14.86 ± 0.14 (−4.0%) |

### Ordering F1-287

#### The box

Relaxed again in the learned potential, the cell has 60 atoms, with a = 7.579, b = 10.454 and c = 11.930 Å, α = 85.9°, β = 84.6° and γ = 86.8°. Its volume is 15.623 Å³ per atom, 0.9% more than in r²SCAN+rVV10. This is the smallest cell with its shortest edges, and all directions below refer to it.

| Atom | Element | x | y | z |
| --- | --- | --- | --- | --- |
| 1 | Tl | 0.9315 | 0.2887 | 0.0967 |
| 2 | K | 0.5332 | 0.1936 | 0.5911 |
| 3 | Rb | 0.7382 | 0.0460 | 0.9072 |
| 4 | K | 0.1382 | 0.1383 | 0.4096 |
| 5 | P | 0.2832 | 0.8994 | 0.6725 |
| 6 | P | 0.4546 | 0.2138 | 0.1841 |
| 7 | P | 0.3862 | 0.4318 | 0.3220 |
| 8 | P | 0.2212 | 0.1077 | 0.8186 |
| 9 | O | 0.4788 | 0.8654 | 0.7118 |
| 10 | O | 0.4814 | 0.3575 | 0.2175 |
| 11 | O | 0.1881 | 0.4626 | 0.2858 |
| 12 | O | 0.1849 | 0.9685 | 0.7792 |
| 13 | O | 0.8686 | 0.1026 | 0.6704 |
| 14 | O | 0.2631 | 0.1903 | 0.1864 |
| 15 | O | 0.8141 | 0.2236 | 0.3230 |
| 16 | O | 0.4142 | 0.1268 | 0.8134 |
| 17 | O | 0.3069 | 0.9916 | 0.5726 |
| 18 | O | 0.5742 | 0.1962 | 0.0802 |
| 19 | O | 0.3700 | 0.3440 | 0.4252 |
| 20 | O | 0.1072 | 0.1234 | 0.9251 |
| 21 | Tl | 0.5978 | 0.6233 | 0.0910 |
| 22 | Tl | 0.1964 | 0.5222 | 0.5909 |
| 23 | Rb | 0.3930 | 0.3743 | 0.9137 |
| 24 | Tl | 0.8027 | 0.4760 | 0.4118 |
| 25 | P | 0.9569 | 0.2248 | 0.6743 |
| 26 | P | 0.1230 | 0.5575 | 0.1836 |
| 27 | P | 0.0433 | 0.7750 | 0.3231 |
| 28 | P | 0.8761 | 0.4366 | 0.8193 |
| 29 | O | 0.1512 | 0.2014 | 0.7172 |
| 30 | O | 0.1512 | 0.6976 | 0.2237 |
| 31 | O | 0.8483 | 0.7968 | 0.2798 |
| 32 | O | 0.8492 | 0.2971 | 0.7767 |
| 33 | O | 0.5237 | 0.4383 | 0.6772 |
| 34 | O | 0.9305 | 0.5366 | 0.1832 |
| 35 | O | 0.4785 | 0.5539 | 0.3202 |
| 36 | O | 0.0679 | 0.4586 | 0.8197 |
| 37 | O | 0.9793 | 0.3130 | 0.5714 |
| 38 | O | 0.2438 | 0.5431 | 0.0796 |
| 39 | O | 0.0210 | 0.6914 | 0.4286 |
| 40 | O | 0.7546 | 0.4486 | 0.9233 |
| 41 | K | 0.2645 | 0.9523 | 0.0921 |
| 42 | K | 0.8567 | 0.8572 | 0.5939 |
| 43 | Rb | 0.0627 | 0.7115 | 0.9051 |
| 44 | Rb | 0.4681 | 0.8054 | 0.4079 |
| 45 | P | 0.6128 | 0.5609 | 0.6794 |
| 46 | P | 0.7897 | 0.8911 | 0.1757 |
| 47 | P | 0.7233 | 0.1010 | 0.3246 |
| 48 | P | 0.5411 | 0.7767 | 0.8183 |
| 49 | O | 0.8095 | 0.5324 | 0.7184 |
| 50 | O | 0.8185 | 0.0299 | 0.2182 |
| 51 | O | 0.5238 | 0.1270 | 0.2898 |
| 52 | O | 0.5106 | 0.6336 | 0.7835 |
| 53 | O | 0.1874 | 0.7805 | 0.6667 |
| 54 | O | 0.5977 | 0.8728 | 0.1703 |
| 55 | O | 0.1320 | 0.8980 | 0.3206 |
| 56 | O | 0.7336 | 0.7954 | 0.8182 |
| 57 | O | 0.6324 | 0.6506 | 0.5776 |
| 58 | O | 0.9170 | 0.8758 | 0.0749 |
| 59 | O | 0.7110 | 0.0137 | 0.4281 |
| 60 | O | 0.4192 | 0.7976 | 0.9208 |

It was repeated 2×2×2 times, which gives 480 atoms and a box 15.1 Å wide at its narrowest. The time step was 2 fs, set by the lightest atom.

#### Heating until it flows

Three independent runs began at 100 K and were heated at 20 K/ps at zero pressure, with the cell free to change size and shape. The first run's table has every element. Each row is a mean over 2 ps. An element's order is the projection of its 20 strongest Bragg amplitudes on those of the crystal at rest, Re Σ F(hkl) F₀(hkl)* / Σ |F₀(hkl)|². Vibration lowers it gently, and melting takes it to 0. Its move is the mean squared shift, in Å², of its atoms' mean positions since two rows before. The order counts as lost from where its mean over the atoms stays under 0.25, which sliding layers or turning groups can bring about too. The box flows from where every element's move stays over 1.5 Å².

| T (K) | Enthalpy (meV/atom) | V (Å³/atom) | Tl order | K order | Rb order | P order | O order | Mean order | Tl move | K move | Rb move | P move | O move |
| --- | --- | --- | --- | --- | --- | --- | --- | --- | --- | --- | --- | --- | --- |
| 120 | 0.0 | 15.718 | 0.99 | 0.99 | 0.99 | 0.99 | 0.97 | 0.98 | 0.00 | 0.00 | 0.00 | 0.00 | 0.00 |
| 160 | 10.5 | 15.726 | 0.98 | 0.98 | 0.98 | 0.98 | 0.95 | 0.97 | 0.00 | 0.00 | 0.00 | 0.00 | 0.00 |
| 200 | 21.6 | 15.846 | 0.98 | 0.98 | 0.98 | 0.98 | 0.94 | 0.96 | 0.00 | 0.00 | 0.00 | 0.00 | 0.00 |
| 240 | 31.2 | 15.900 | 0.97 | 0.97 | 0.97 | 0.97 | 0.93 | 0.95 | 0.00 | 0.00 | 0.00 | 0.00 | 0.00 |
| 280 | 41.8 | 15.942 | 0.97 | 0.97 | 0.96 | 0.97 | 0.92 | 0.94 | 0.00 | 0.00 | 0.00 | 0.00 | 0.00 |
| 320 | 53.8 | 15.969 | 0.97 | 0.97 | 0.96 | 0.96 | 0.90 | 0.93 | 0.00 | 0.00 | 0.00 | 0.00 | 0.00 |
| 360 | 62.4 | 15.968 | 0.96 | 0.96 | 0.96 | 0.96 | 0.90 | 0.92 | 0.00 | 0.00 | 0.00 | 0.00 | 0.00 |
| 400 | 74.4 | 16.119 | 0.95 | 0.96 | 0.95 | 0.96 | 0.88 | 0.91 | 0.00 | 0.00 | 0.00 | 0.00 | 0.00 |
| 440 | 88.9 | 16.231 | 0.94 | 0.95 | 0.95 | 0.95 | 0.86 | 0.90 | 0.01 | 0.00 | 0.00 | 0.00 | 0.00 |
| 480 | 93.4 | 16.176 | 0.95 | 0.95 | 0.94 | 0.95 | 0.86 | 0.90 | 0.00 | 0.00 | 0.00 | 0.00 | 0.00 |
| 520 | 102.7 | 16.220 | 0.94 | 0.95 | 0.94 | 0.94 | 0.85 | 0.89 | 0.01 | 0.00 | 0.00 | 0.00 | 0.00 |
| 560 | 117.9 | 16.247 | 0.93 | 0.94 | 0.93 | 0.94 | 0.84 | 0.88 | 0.01 | 0.00 | 0.00 | 0.00 | 0.00 |
| 600 | 130.7 | 16.370 | 0.92 | 0.93 | 0.92 | 0.93 | 0.82 | 0.86 | 0.01 | 0.01 | 0.01 | 0.00 | 0.01 |
| 640 | 136.5 | 16.248 | 0.91 | 0.93 | 0.92 | 0.93 | 0.81 | 0.86 | 0.01 | 0.01 | 0.01 | 0.00 | 0.01 |
| 680 | 148.7 | 16.428 | 0.91 | 0.91 | 0.91 | 0.92 | 0.79 | 0.84 | 0.01 | 0.01 | 0.01 | 0.01 | 0.01 |
| 720 | 158.2 | 16.500 | 0.89 | 0.91 | 0.90 | 0.91 | 0.77 | 0.83 | 0.01 | 0.01 | 0.01 | 0.00 | 0.01 |
| 760 | 171.4 | 16.879 | 0.88 | 0.90 | 0.89 | 0.89 | 0.75 | 0.81 | 0.02 | 0.01 | 0.01 | 0.01 | 0.01 |
| 800 | 188.7 | 16.762 | 0.87 | 0.88 | 0.87 | 0.88 | 0.71 | 0.78 | 0.02 | 0.01 | 0.02 | 0.01 | 0.02 |
| 840 | 197.2 | 17.029 | 0.86 | 0.88 | 0.84 | 0.86 | 0.68 | 0.75 | 0.03 | 0.02 | 0.02 | 0.02 | 0.03 |
| 880 | 208.2 | 17.150 | 0.84 | 0.86 | 0.84 | 0.85 | 0.63 | 0.72 | 0.04 | 0.03 | 0.03 | 0.03 | 0.06 |
| 920 | 220.5 | 16.994 | 0.85 | 0.86 | 0.85 | 0.87 | 0.66 | 0.74 | 0.04 | 0.03 | 0.04 | 0.02 | 0.05 |
| 960 | 239.9 | 17.227 | 0.82 | 0.86 | 0.84 | 0.84 | 0.58 | 0.69 | 0.05 | 0.03 | 0.04 | 0.04 | 0.10 |
| 1000 | 250.4 | 17.517 | 0.82 | 0.82 | 0.81 | 0.81 | 0.54 | 0.65 | 0.05 | 0.05 | 0.05 | 0.03 | 0.10 |
| 1040 | 254.5 | 17.354 | 0.83 | 0.85 | 0.82 | 0.82 | 0.58 | 0.68 | 0.06 | 0.04 | 0.03 | 0.03 | 0.08 |
| 1080 | 271.1 | 17.467 | 0.77 | 0.78 | 0.76 | 0.79 | 0.49 | 0.60 | 0.08 | 0.10 | 0.08 | 0.06 | 0.15 |
| 1120 | 295.5 | 17.865 | 0.72 | 0.75 | 0.73 | 0.70 | 0.32 | 0.48 | 0.22 | 0.15 | 0.15 | 0.15 | 0.39 |
| 1160 | 318.6 | 18.299 | 0.55 | 0.65 | 0.60 | 0.66 | 0.17 | 0.36 | 0.39 | 0.34 | 0.24 | 0.19 | 0.62 |
| 1200 | 332.2 | 18.817 | 0.54 | 0.58 | 0.58 | 0.50 | 0.11 | 0.28 | 0.55 | 0.38 | 0.33 | 0.48 | 1.18 |
| 1240 | 342.5 | 19.217 | 0.46 | 0.52 | 0.47 | 0.40 | 0.07 | 0.22 | 1.76 | 1.23 | 1.43 | 0.94 | 1.92 |
| 1280 | 356.7 | 19.396 | 0.37 | 0.52 | 0.42 | 0.32 | 0.05 | 0.18 | 1.89 | 1.95 | 1.94 | 1.09 | 2.23 |
| 1320 | 373.6 | 19.821 | 0.29 | 0.38 | 0.30 | 0.23 | 0.06 | 0.15 | 2.45 | 2.68 | 2.94 | 1.81 | 2.86 |
| 1360 | 385.2 | 19.718 | 0.25 | 0.30 | 0.16 | 0.12 | 0.06 | 0.11 | 4.50 | 3.80 | 6.01 | 2.18 | 3.27 |
| 1400 | 395.3 | 19.844 | 0.27 | 0.26 | 0.19 | 0.14 | 0.05 | 0.11 | 5.75 | 6.50 | 5.25 | 2.91 | 4.38 |
| 1440 | 400.8 | 19.745 | 0.21 | 0.24 | 0.25 | 0.17 | 0.06 | 0.12 | 5.83 | 6.11 | 6.05 | 3.16 | 5.03 |
| 1480 | 418.9 | 19.914 | 0.13 | 0.17 | 0.17 | 0.11 | 0.04 | 0.08 | 8.15 | 8.11 | 6.75 | 2.32 | 3.95 |
| 1520 | 413.3 | 19.719 | 0.17 | 0.21 | 0.13 | 0.13 | 0.05 | 0.09 | 8.00 | 10.26 | 10.56 | 1.98 | 3.78 |
| 1560 | 443.0 | 20.070 | 0.13 | 0.21 | 0.13 | 0.12 | 0.06 | 0.09 | 5.29 | 10.73 | 13.02 | 1.73 | 3.33 |
| 1600 | 459.1 | 20.438 | 0.11 | 0.12 | 0.07 | 0.10 | 0.06 | 0.07 | 6.80 | 9.33 | 8.43 | 2.14 | 3.95 |

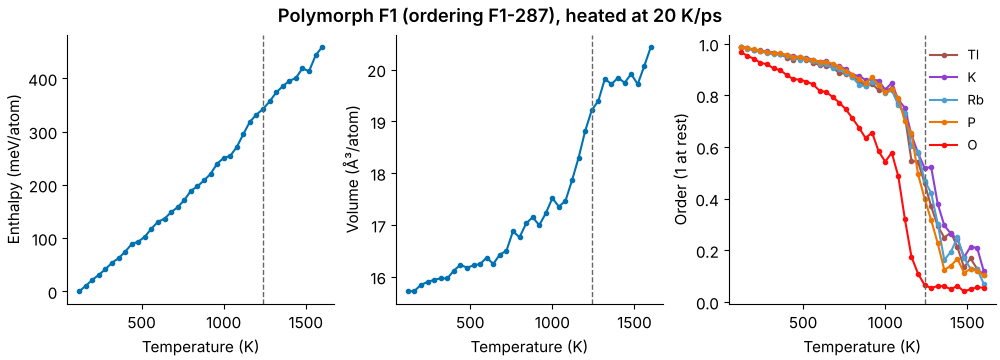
The enthalpy (from the first point), volume and each element's order as polymorph F1 (ordering F1-287) is heated at 20 K/ps in the learned potential. The dashed line, at 1240 K, is where the order's mean over the atoms falls under 0.25 for good.

Heated at 20 K/ps, the crystal lost its order at about 1240 K, and all its atoms flowed from about 1320 K. A perfect crystal with no surface superheats at this rate, so it would melt below where it flowed.

Another run, with the order's mean over the atoms, and the least move among the elements:

| T (K) | Enthalpy (meV/atom) | V (Å³/atom) | Mean order | Move |
| --- | --- | --- | --- | --- |
| 120 | 0.0 | 15.733 | 0.97 | 0.00 |
| 160 | 7.8 | 15.755 | 0.97 | 0.00 |
| 200 | 19.5 | 15.778 | 0.96 | 0.00 |
| 240 | 31.0 | 15.933 | 0.95 | 0.00 |
| 280 | 41.7 | 16.015 | 0.93 | 0.00 |
| 320 | 54.3 | 16.127 | 0.92 | 0.00 |
| 360 | 63.0 | 16.073 | 0.91 | 0.00 |
| 400 | 71.4 | 16.079 | 0.91 | 0.00 |
| 440 | 83.9 | 16.157 | 0.90 | 0.00 |
| 480 | 91.9 | 16.218 | 0.89 | 0.00 |
| 520 | 102.5 | 16.318 | 0.87 | 0.00 |
| 560 | 114.5 | 16.376 | 0.86 | 0.00 |
| 600 | 129.4 | 16.496 | 0.84 | 0.01 |
| 640 | 142.3 | 16.498 | 0.84 | 0.00 |
| 680 | 150.3 | 16.676 | 0.82 | 0.01 |
| 720 | 161.7 | 16.623 | 0.82 | 0.01 |
| 760 | 173.3 | 16.649 | 0.80 | 0.01 |
| 800 | 183.4 | 16.857 | 0.77 | 0.02 |
| 840 | 195.7 | 16.916 | 0.76 | 0.01 |
| 880 | 207.0 | 16.972 | 0.75 | 0.02 |
| 920 | 218.1 | 17.046 | 0.69 | 0.03 |
| 960 | 227.5 | 17.197 | 0.70 | 0.02 |
| 1000 | 248.4 | 17.339 | 0.67 | 0.04 |
| 1040 | 261.4 | 17.674 | 0.61 | 0.06 |
| 1080 | 279.7 | 17.774 | 0.48 | 0.11 |
| 1120 | 295.0 | 18.196 | 0.37 | 0.25 |
| 1160 | 312.6 | 18.919 | 0.29 | 0.52 |
| 1200 | 332.4 | 18.882 | 0.22 | 0.79 |
| 1240 | 351.4 | 19.099 | 0.22 | 0.68 |
| 1280 | 360.8 | 19.522 | 0.16 | 0.96 |
| 1320 | 366.5 | 19.345 | 0.14 | 0.79 |
| 1360 | 389.7 | 19.605 | 0.11 | 0.73 |
| 1400 | 397.0 | 19.994 | 0.10 | 1.37 |
| 1440 | 410.9 | 20.463 | 0.11 | 2.46 |
| 1480 | 422.4 | 20.265 | 0.10 | 2.01 |
| 1520 | 425.3 | 20.248 | 0.08 | 2.71 |
| 1560 | 437.1 | 20.260 | 0.06 | 3.62 |
| 1600 | 453.1 | 20.563 | 0.08 | 2.21 |

Another run, with the order's mean over the atoms, and the least move among the elements:

| T (K) | Enthalpy (meV/atom) | V (Å³/atom) | Mean order | Move |
| --- | --- | --- | --- | --- |
| 120 | 0.0 | 15.771 | 0.97 | 0.00 |
| 160 | 9.7 | 15.782 | 0.97 | 0.00 |
| 200 | 20.2 | 15.854 | 0.96 | 0.00 |
| 240 | 30.3 | 15.905 | 0.95 | 0.00 |
| 280 | 40.1 | 15.901 | 0.94 | 0.00 |
| 320 | 51.2 | 15.962 | 0.93 | 0.00 |
| 360 | 62.4 | 15.952 | 0.91 | 0.00 |
| 400 | 75.7 | 16.133 | 0.90 | 0.00 |
| 440 | 81.9 | 16.125 | 0.90 | 0.00 |
| 480 | 94.1 | 16.233 | 0.88 | 0.00 |
| 520 | 106.1 | 16.334 | 0.87 | 0.01 |
| 560 | 116.8 | 16.337 | 0.87 | 0.00 |
| 600 | 131.3 | 16.445 | 0.85 | 0.00 |
| 640 | 138.1 | 16.461 | 0.84 | 0.01 |
| 680 | 149.4 | 16.605 | 0.82 | 0.01 |
| 720 | 164.3 | 16.586 | 0.81 | 0.01 |
| 760 | 173.4 | 16.622 | 0.79 | 0.01 |
| 800 | 181.3 | 16.775 | 0.79 | 0.01 |
| 840 | 195.5 | 16.776 | 0.76 | 0.02 |
| 880 | 217.6 | 17.032 | 0.73 | 0.02 |
| 920 | 225.5 | 17.260 | 0.68 | 0.04 |
| 960 | 236.8 | 17.438 | 0.65 | 0.03 |
| 1000 | 251.7 | 17.390 | 0.64 | 0.04 |
| 1040 | 257.8 | 17.234 | 0.61 | 0.06 |
| 1080 | 275.5 | 17.531 | 0.58 | 0.07 |
| 1120 | 295.3 | 17.921 | 0.48 | 0.11 |
| 1160 | 308.5 | 18.195 | 0.39 | 0.14 |
| 1200 | 329.4 | 18.597 | 0.28 | 0.36 |
| 1240 | 336.6 | 18.740 | 0.20 | 0.94 |
| 1280 | 353.9 | 18.996 | 0.20 | 0.89 |
| 1320 | 373.6 | 19.610 | 0.16 | 1.11 |
| 1360 | 382.4 | 19.727 | 0.14 | 1.39 |
| 1400 | 397.3 | 20.233 | 0.13 | 2.07 |
| 1440 | 404.8 | 19.910 | 0.13 | 1.51 |
| 1480 | 425.6 | 20.408 | 0.15 | 2.63 |
| 1520 | 431.8 | 20.483 | 0.13 | 2.45 |
| 1560 | 445.7 | 20.139 | 0.12 | 1.48 |
| 1600 | 453.0 | 20.474 | 0.09 | 1.96 |
| 1640 | 465.0 | 20.351 | 0.07 | 2.57 |
| 1680 | 478.9 | 20.777 | 0.08 | 2.71 |
| 1720 | 496.0 | 20.475 | 0.10 | 2.03 |
| 1760 | 494.3 | 20.333 | 0.09 | 2.91 |

Read in the same way, the runs give:

| Run | Order lost (K) | Flows (K) |
| --- | --- | --- |
| 1 | 1240 | 1320 |
| 2 | 1200 | 1440 |
| 3 | 1240 | 1600 |

Over 3 independent heating runs the order was lost at 1227 ± 20 K. That error is the runs' scatter, and leaves out the potential's own. It is the standard error of the mean, or half the step between rows if that is larger.

#### The crystal beside its own melt

A second copy of the box was melted, and cooled to 1000 K. That melt and the crystal were each followed there for 8 ps at zero pressure. The enthalpy is from the crystal at rest. Errors are from five blocks, and are doubled, since blocks so short are correlated.

|  | Enthalpy (meV/atom) | V (Å³/atom) |
| --- | --- | --- |
| Crystal | 281.9 ± 3.1 | 17.546 ± 0.094 |
| Melt | 350.7 ± 3.1 | 20.000 ± 0.207 |

So the heat of melting at that temperature is 350.7 − 281.9 = 69 ± 4 meV per atom, and the volume changes by 20.000/17.546 − 1 = 14%. A melt that is thick at that temperature may not have had time to settle, which those errors leave out.

A surface takes away the barrier to melting, so such a melt was stacked on a slab of the crystal 43.8 Å thick, cut across the b axis where that leaves the least dipole. That gave 1440 atoms, 70.3 Å long, with two interfaces of 384 Å². Copies settled for 4 ps at each temperature and then ran for 40 ps at zero pressure. Melting takes up heat and freezing gives it out, so the enthalpy shows which side grows. The table has it in meV per atom, from the mean of each run's first three values.

| Time (ps) | 810 K | 910 K | 1010 K | 1110 K | 1210 K | 1310 K |
| --- | --- | --- | --- | --- | --- | --- |
| 1 | 0.3 | -1.1 | -0.4 | 2.2 | -2.7 | -0.5 |
| 3 | -2.3 | -0.5 | 2.1 | 1.2 | 2.8 | 0.5 |
| 5 | 2.0 | 1.5 | -1.7 | -3.3 | -0.1 | -0.1 |
| 7 | -0.1 | 2.7 | 1.6 | -6.2 | -0.3 | 3.0 |
| 9 | -1.6 | 5.1 | -0.7 | -6.0 | 4.1 | 7.3 |
| 11 | -0.5 | 4.9 | 1.6 | -0.6 | 5.4 | 5.2 |
| 13 | -1.8 | 3.7 | -5.7 | 1.0 | 10.9 | 1.3 |
| 15 | -1.8 | 1.6 | -4.4 | 4.3 | 12.7 | 6.5 |
| 17 | -3.1 | 2.6 | -5.8 | 4.9 | 4.9 | 5.2 |
| 19 | -0.8 | 0.4 | -6.5 | 2.5 | 3.6 | 0.0 |
| 21 | -2.0 | 2.6 | -3.0 | 0.1 | 3.4 | 7.8 |
| 23 | 0.4 | -1.2 | -2.1 | 2.6 | 1.2 | -0.2 |
| 25 | -1.9 | -3.4 | -1.2 | 7.8 | 1.6 | -3.3 |
| 27 | -3.7 | 2.1 | -0.6 | -1.7 | 3.6 | -1.9 |
| 29 | -2.2 | 2.5 | -4.9 | -2.7 | 6.2 | 1.0 |
| 31 | -0.7 | -2.1 | -6.1 | 0.3 | 5.0 | 5.6 |
| 33 | -4.3 | -2.8 | -2.7 | 2.7 | 6.9 | 0.8 |
| 35 | -4.1 | -3.4 | -4.3 | 6.7 | -2.0 | -2.6 |
| 37 | -4.9 | -2.3 | -6.2 | 1.9 | 1.6 | -1.1 |
| 39 | -6.4 | -1.8 | -4.6 | -2.6 | 0.5 | 2.3 |

The mean of the last three values, over the heat of melting of 69 meV per atom, is the run's rise, which is about the share of the box that melted between those times. It misses what melted sooner, so it can be small in a hot run whose slab has gone. Its error is from the scatter between successive values, taken 1.6 times since they are correlated. The table also gives the share of each element's atoms in the slab that ended within 1.5 Å of where they began, and the share of the melt's atoms within 0.7 Å of the crystal's lattice, carried on beyond its faces, at the start and at the end. A run melts if its rise is over 6% and over twice its error. If instead no element kept 30% of its places, its slab counts as gone, by melting while it settled, provided that a colder run melted. Otherwise it has only left its places, as sliding would do too. It grows if half the melt ends on the lattice, or if the enthalpy fell by 6% and the share on the lattice rose by 10 points, since a cold melt also gives out heat by relaxing.

| T (K) | Rise (%) | Tl kept (%) | K kept (%) | Rb kept (%) | P kept (%) | O kept (%) | Melt on the lattice (%) | Verdict |
| --- | --- | --- | --- | --- | --- | --- | --- | --- |
| 810 | -7 ± 3 | 83 | 83 | 88 | 92 | 86 | 6 to 5 | steady |
| 910 | -4 ± 3 | 39 | 45 | 50 | 72 | 55 | 6 to 2 | steady |
| 1010 | -7 ± 4 | 23 | 33 | 28 | 29 | 19 | 4 to 4 | steady |
| 1110 | 3 ± 5 | 5 | 3 | 3 | 12 | 13 | 4 to 3 | left its places |
| 1210 | 0 ± 5 | 2 | 3 | 3 | 21 | 15 | 5 to 3 | left its places |
| 1310 | -1 ± 6 | 3 | 5 | 2 | 19 | 15 | 5 to 2 | left its places |

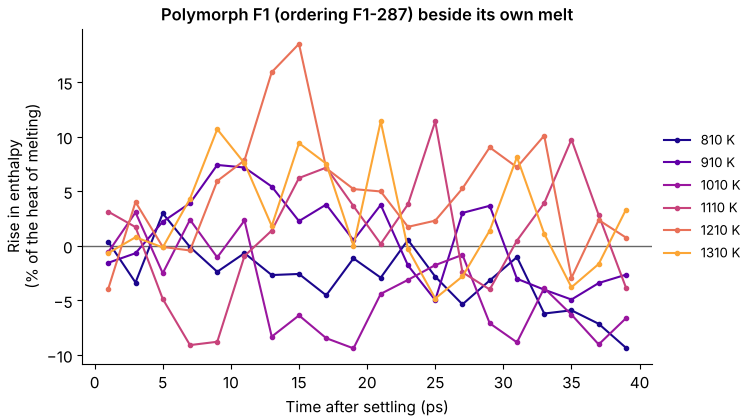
The enthalpy of a box of polymorph F1 (ordering F1-287) and its melt against time, at 6 temperatures, from each run's start and as a share of the heat of melting. A rising line is melting, and a falling one is growth or a relaxing melt. A level line is a slab that neither melts nor grows, or one that has already gone.

Beside its own melt the slab's atoms left their places from 1110 K, but with no clear rise in the enthalpy. That may be melting, sliding or a change of structure, so the test gave no firm bound. A complex crystal grows far more slowly than it melts, and a slab this thin can melt a little below the bulk. This is melting to a liquid of the same composition, and a real sample may first split into other compounds, which takes longer than any of these runs.

#### Runs at fixed temperatures

Independent runs began from the crystal at rest. Each settled for 10 ps and was measured for 20 ps at zero pressure, and then ran for 20 ps in its mean cell with a weak thermostat, so that the vibrations are undisturbed. The temperatures were chosen from the runs above. The enthalpy is measured from the crystal at rest, and errors are from five blocks.

| T set (K) | T found (K) | Enthalpy (meV/atom) | V (Å³/atom) | a (Å) | b (Å) | c (Å) | α (°) | β (°) | γ (°) |
| --- | --- | --- | --- | --- | --- | --- | --- | --- | --- |
| 300 | 299 | 78.9 ± 0.5 | 16.001 ± 0.011 | 7.665 ± 0.007 | 10.525 ± 0.005 | 11.991 ± 0.009 | 85.88 ± 0.07 | 85.14 ± 0.13 | 86.77 ± 0.11 |
| 475 | 478 | 127.0 ± 0.6 | 16.263 ± 0.016 | 7.690 ± 0.028 | 10.594 ± 0.037 | 12.067 ± 0.005 | 86.09 ± 0.22 | 85.23 ± 0.23 | 86.67 ± 0.15 |
| 650 | 643 | 173.0 ± 1.1 | 16.565 ± 0.039 | 7.800 ± 0.019 | 10.609 ± 0.015 | 12.096 ± 0.019 | 85.81 ± 0.07 | 85.70 ± 0.32 | 86.72 ± 0.18 |
| 850 | 848 | 237.6 ± 1.4 | 17.171 ± 0.035 | 7.753 ± 0.035 | 10.786 ± 0.030 | 12.369 ± 0.027 | 87.35 ± 0.36 | 86.99 ± 0.11 | 87.17 ± 0.22 |
| 1025 | 1028 | 303.7 ± 3.1 | 18.639 ± 0.061 | 7.795 ± 0.035 | 10.985 ± 0.035 | 13.080 ± 0.079 | 89.86 ± 0.74 | 88.33 ± 0.13 | 91.15 ± 0.69 |

A run that is still changing shows a drift. These are successive tenths of each measured stretch, as the enthalpy in meV per atom and V in Å³ per atom.

| Tenth | 300 K | 475 K | 650 K | 850 K | 1025 K |
| --- | --- | --- | --- | --- | --- |
| 1 | 78.1, 16.039 | 128.2, 16.234 | 170.9, 16.511 | 236.3, 16.999 | 309.8, 18.505 |
| 2 | 79.7, 16.000 | 124.9, 16.320 | 170.7, 16.548 | 240.3, 17.153 | 312.4, 18.648 |
| 3 | 78.8, 16.015 | 128.0, 16.227 | 178.8, 16.526 | 242.8, 17.212 | 313.9, 18.842 |
| 4 | 78.2, 16.015 | 130.0, 16.237 | 173.7, 16.363 | 241.4, 17.207 | 304.8, 18.921 |
| 5 | 78.6, 15.997 | 127.2, 16.301 | 173.7, 16.628 | 238.3, 17.244 | 298.9, 18.656 |
| 6 | 78.1, 15.948 | 124.1, 16.130 | 173.1, 16.642 | 237.2, 17.308 | 298.3, 18.517 |
| 7 | 77.4, 16.024 | 123.8, 16.320 | 174.5, 16.662 | 232.6, 17.226 | 292.1, 18.646 |
| 8 | 78.4, 16.023 | 128.7, 16.264 | 173.5, 16.665 | 235.1, 17.008 | 297.9, 18.465 |
| 9 | 82.2, 15.994 | 128.8, 16.316 | 169.2, 16.546 | 239.4, 17.227 | 297.9, 18.486 |
| 10 | 79.4, 15.959 | 125.9, 16.277 | 171.6, 16.563 | 232.6, 17.125 | 310.7, 18.703 |

Straight lines were put through the runs at 300, 475, 650 and 850 K. They take the two coldest runs, and further ones for as long as the framework stands, no element diffuses and the relaxed frame stays within 3 meV per atom of the coldest's (below). A line's slope is Σ (T − T̄) y / Σ (T − T̄)², where T is the temperature found and Σ (T − T̄)² = 164482 K². With y = ln V, the volume's expansion is 21.017/164482 = 128 ± 15 × 10⁻⁶/K. The same for a, b and c gives 26 ± 15, 42 ± 10 and 54 ± 15 × 10⁻⁶/K. With y the enthalpy in meV, the heat capacity is 47469/164482 = 0.2886 meV/K per atom, or 3.35 ± 0.09 k. The errors are from the blocks' errors, or from the points' scatter about the line where that is larger. These are means over that range with classical nuclei, and a classical harmonic crystal has exactly 3 k.

#### Whether it survives

The last frame of each run was relaxed at 0 K, cell and all. A crystal that only vibrated returns to its starting energy, one that gathered defects ends above it, and an end below it is a lower structure or distortion that this box can hold. The framework counts as standing if the order's mean over the atoms is over 0.2 and some element's is over 0.3.

| T (K) | Tl order | K order | Rb order | P order | O order | Mean order | Relaxed energy (meV/atom) | Relaxed V (Å³/atom) | Atoms off their sites |
| --- | --- | --- | --- | --- | --- | --- | --- | --- | --- |
| 300 | 0.97 | 0.97 | 0.96 | 0.97 | 0.91 | 0.93 | 0.0 | 15.624 | 0 |
| 475 | 0.93 | 0.94 | 0.93 | 0.94 | 0.84 | 0.88 | 0.0 | 15.623 | 0 |
| 650 | 0.90 | 0.92 | 0.90 | 0.92 | 0.78 | 0.83 | 0.0 | 15.623 | 0 |
| 850 | 0.87 | 0.87 | 0.86 | 0.87 | 0.67 | 0.75 | 0.0 | 15.622 | 0 |
| 1025 | 0.59 | 0.51 | 0.40 | 0.26 | 0.06 | 0.19 | 8.7 | 16.794 | 9 Tl, 18 K, 26 Rb, 67 P, 272 O |

The framework stood for 50 ps at 300, 475, 650 and 850 K. It lost most or all of its order at 1025 K, whether by melting, by groups that turn or slide, or by a change of structure. Relaxed at 0 K, the last frame from 300, 475, 650 and 850 K returned to the starting structure. That from 1025 K ended 8.7 meV per atom above the starting structure, with 392 atoms more than 0.7 Å from any starting site of their element. No element's own diffusion was resolved while the framework stood.

Lost order needn't be melting: an element whose atoms stay, or that keeps a reflection well above chance (2/√atoms), is still ordered, as when groups turn or layers or chains slide. Its size is the Bragg amplitude per atom, at most 1, over three frames from the last fifth of the run, and only reflections over chance or 0.5 at rest are searched.

| T (K) | element | atoms | beyond 2 Å | beyond 6 Å | its strongest reflection | at rest | at the end | chance can give |
| --- | --- | --- | --- | --- | --- | --- | --- | --- |
| 1025 | Tl | 32 | 7 | 1 | 1 1 -3 | 0.96 | 0.78 | 0.35 |
| 1025 | K | 32 | 7 | 0 | 1 1 3 | 1.00 | 0.78 | 0.35 |
| 1025 | Rb | 32 | 8 | 0 | 1 1 1 | 1.00 | 0.90 | 0.35 |
| 1025 | P | 96 | 17 | 0 | 1 1 -1 | 1.00 | 0.88 | 0.20 |
| 1025 | O | 288 | 73 | 0 | 1 1 -1 | 0.39 | 0.41 | 0.12 |

#### Thermal motion

The atoms' paths were followed over the last 40 ps of each run.

The mean squared displacement of Tl, in Å²:

| Time (ps) | 300 K | 475 K | 650 K | 850 K | 1025 K |
| --- | --- | --- | --- | --- | --- |
| 0.05 | 0.009 | 0.015 | 0.019 | 0.027 | 0.034 |
| 0.10 | 0.034 | 0.056 | 0.072 | 0.100 | 0.123 |
| 0.15 | 0.070 | 0.115 | 0.149 | 0.208 | 0.255 |
| 0.25 | 0.150 | 0.249 | 0.329 | 0.468 | 0.580 |
| 0.45 | 0.221 | 0.386 | 0.531 | 0.848 | 1.133 |
| 0.75 | 0.100 | 0.219 | 0.322 | 0.747 | 1.289 |
| 1.35 | 0.155 | 0.245 | 0.350 | 0.577 | 1.211 |
| 2.30 | 0.140 | 0.240 | 0.337 | 0.643 | 1.288 |
| 4.00 | 0.132 | 0.223 | 0.326 | 0.634 | 1.426 |
| 6.00 | 0.124 | 0.243 | 0.313 | 0.639 | 1.534 |
| 8.00 | 0.131 | 0.219 | 0.337 | 0.619 | 1.675 |
| 10.00 | 0.136 | 0.236 | 0.347 | 0.606 | 1.794 |
| 12.00 | 0.133 | 0.211 | 0.307 | 0.633 | 1.918 |
| 14.00 | 0.126 | 0.235 | 0.332 | 0.605 | 2.179 |
| 16.00 | 0.122 | 0.231 | 0.341 | 0.631 | 2.425 |

The mean squared displacement of K, in Å²:

| Time (ps) | 300 K | 475 K | 650 K | 850 K | 1025 K |
| --- | --- | --- | --- | --- | --- |
| 0.05 | 0.041 | 0.070 | 0.093 | 0.126 | 0.150 |
| 0.10 | 0.123 | 0.210 | 0.282 | 0.385 | 0.457 |
| 0.15 | 0.172 | 0.303 | 0.416 | 0.593 | 0.716 |
| 0.25 | 0.132 | 0.265 | 0.388 | 0.662 | 0.904 |
| 0.45 | 0.141 | 0.262 | 0.371 | 0.645 | 1.045 |
| 0.75 | 0.124 | 0.241 | 0.352 | 0.643 | 1.175 |
| 1.35 | 0.121 | 0.230 | 0.333 | 0.604 | 1.309 |
| 2.30 | 0.124 | 0.237 | 0.343 | 0.635 | 1.433 |
| 4.00 | 0.125 | 0.235 | 0.341 | 0.625 | 1.629 |
| 6.00 | 0.124 | 0.227 | 0.337 | 0.626 | 1.979 |
| 8.00 | 0.131 | 0.232 | 0.349 | 0.639 | 2.175 |
| 10.00 | 0.125 | 0.241 | 0.337 | 0.623 | 2.467 |
| 12.00 | 0.130 | 0.228 | 0.344 | 0.603 | 2.644 |
| 14.00 | 0.120 | 0.217 | 0.320 | 0.668 | 2.640 |
| 16.00 | 0.122 | 0.225 | 0.344 | 0.641 | 2.972 |

The mean squared displacement of Rb, in Å²:

| Time (ps) | 300 K | 475 K | 650 K | 850 K | 1025 K |
| --- | --- | --- | --- | --- | --- |
| 0.05 | 0.020 | 0.034 | 0.044 | 0.061 | 0.074 |
| 0.10 | 0.067 | 0.116 | 0.151 | 0.214 | 0.254 |
| 0.15 | 0.117 | 0.205 | 0.271 | 0.392 | 0.472 |
| 0.25 | 0.156 | 0.287 | 0.399 | 0.627 | 0.814 |
| 0.45 | 0.113 | 0.217 | 0.310 | 0.589 | 1.007 |
| 0.75 | 0.105 | 0.206 | 0.285 | 0.544 | 1.081 |
| 1.35 | 0.106 | 0.195 | 0.279 | 0.521 | 1.180 |
| 2.30 | 0.106 | 0.208 | 0.296 | 0.552 | 1.261 |
| 4.00 | 0.106 | 0.197 | 0.286 | 0.531 | 1.373 |
| 6.00 | 0.107 | 0.200 | 0.280 | 0.539 | 1.586 |
| 8.00 | 0.107 | 0.200 | 0.301 | 0.545 | 1.731 |
| 10.00 | 0.105 | 0.205 | 0.285 | 0.516 | 1.798 |
| 12.00 | 0.107 | 0.196 | 0.286 | 0.534 | 1.818 |
| 14.00 | 0.114 | 0.195 | 0.282 | 0.533 | 1.853 |
| 16.00 | 0.109 | 0.210 | 0.306 | 0.532 | 1.774 |

The mean squared displacement of P, in Å²:

| Time (ps) | 300 K | 475 K | 650 K | 850 K | 1025 K |
| --- | --- | --- | --- | --- | --- |
| 0.05 | 0.016 | 0.026 | 0.035 | 0.048 | 0.059 |
| 0.10 | 0.041 | 0.069 | 0.092 | 0.126 | 0.154 |
| 0.15 | 0.067 | 0.114 | 0.153 | 0.213 | 0.265 |
| 0.25 | 0.085 | 0.153 | 0.212 | 0.322 | 0.442 |
| 0.45 | 0.079 | 0.146 | 0.206 | 0.366 | 0.631 |
| 0.75 | 0.067 | 0.133 | 0.183 | 0.353 | 0.752 |
| 1.35 | 0.066 | 0.115 | 0.166 | 0.322 | 0.837 |
| 2.30 | 0.067 | 0.129 | 0.183 | 0.347 | 0.863 |
| 4.00 | 0.065 | 0.120 | 0.174 | 0.346 | 0.894 |
| 6.00 | 0.064 | 0.126 | 0.174 | 0.342 | 0.943 |
| 8.00 | 0.067 | 0.120 | 0.177 | 0.337 | 0.937 |
| 10.00 | 0.065 | 0.128 | 0.182 | 0.341 | 0.981 |
| 12.00 | 0.066 | 0.116 | 0.176 | 0.342 | 0.993 |
| 14.00 | 0.068 | 0.123 | 0.177 | 0.356 | 0.987 |
| 16.00 | 0.062 | 0.117 | 0.188 | 0.343 | 1.073 |

The mean squared displacement of O, in Å²:

| Time (ps) | 300 K | 475 K | 650 K | 850 K | 1025 K |
| --- | --- | --- | --- | --- | --- |
| 0.05 | 0.042 | 0.069 | 0.093 | 0.126 | 0.156 |
| 0.10 | 0.083 | 0.139 | 0.189 | 0.270 | 0.360 |
| 0.15 | 0.118 | 0.201 | 0.277 | 0.414 | 0.593 |
| 0.25 | 0.136 | 0.242 | 0.340 | 0.559 | 0.930 |
| 0.45 | 0.122 | 0.223 | 0.321 | 0.629 | 1.309 |
| 0.75 | 0.111 | 0.209 | 0.298 | 0.624 | 1.559 |
| 1.35 | 0.109 | 0.191 | 0.281 | 0.605 | 1.753 |
| 2.30 | 0.111 | 0.208 | 0.301 | 0.645 | 1.837 |
| 4.00 | 0.108 | 0.196 | 0.287 | 0.650 | 1.901 |
| 6.00 | 0.108 | 0.201 | 0.289 | 0.653 | 1.978 |
| 8.00 | 0.110 | 0.197 | 0.292 | 0.631 | 1.991 |
| 10.00 | 0.108 | 0.206 | 0.301 | 0.647 | 2.036 |
| 12.00 | 0.111 | 0.189 | 0.291 | 0.652 | 2.063 |
| 14.00 | 0.110 | 0.197 | 0.290 | 0.673 | 2.042 |
| 16.00 | 0.103 | 0.195 | 0.302 | 0.661 | 2.168 |

U is the variance of an atom's position along one direction, for the atoms that kept to one site, with their mean position over each picosecond within 1 Å of it, and B = 8π²U is the thermal factor that diffraction would measure. Their errors are from the scatter among copies of one site, and from how far the run was off its temperature, and are doubled, since the copies don't move independently. The counts and the furthest move compare an atom's mean position in the last picosecond with that in the first, so they leave out vibration and fast turning. D is a sixth of the slope of the mean squared displacement, between a tenth and four tenths of the run. It is resolved if it's over three times its error, from resampling the atoms, and ten atoms went beyond 2 Å, or if it's over twice its error and five went beyond 6 Å. The element then diffuses if two went beyond 6 Å, and otherwise D is an upper limit. Short of that, it changes place if any atom went beyond 2 Å, and strays if over a quarter of its atoms didn't keep to one site. Otherwise it vibrates, off its site if half its atoms ended over 0.5 Å from any. A run that lost its order gets no D, which would not be this crystal's.

| T (K) | Element | Atoms | Kept one site | Median from a site (Å) | U (Å²) | B (Å²) | Over 2 Å | Over 6 Å | Furthest (Å) | D (cm²/s) | Verdict |
| --- | --- | --- | --- | --- | --- | --- | --- | --- | --- | --- | --- |
| 300 | Tl | 32 | 32 | 0.06 | 0.0214 ± 0.0009 | 1.69 ± 0.07 | 0 | 0 | 0.1 | not resolved | vibrates |
| 300 | K | 32 | 32 | 0.04 | 0.0205 ± 0.0003 | 1.62 ± 0.03 | 0 | 0 | 0.1 | not resolved | vibrates |
| 300 | Rb | 32 | 32 | 0.05 | 0.0178 ± 0.0003 | 1.41 ± 0.03 | 0 | 0 | 0.1 | not resolved | vibrates |
| 300 | P | 96 | 96 | 0.03 | 0.0110 ± 0.0002 | 0.87 ± 0.01 | 0 | 0 | 0.2 | not resolved | vibrates |
| 300 | O | 288 | 288 | 0.05 | 0.0183 ± 0.0002 | 1.44 ± 0.01 | 0 | 0 | 0.2 | not resolved | vibrates |
| 475 | Tl | 32 | 32 | 0.07 | 0.0389 ± 0.0015 | 3.07 ± 0.12 | 0 | 0 | 0.2 | not resolved | vibrates |
| 475 | K | 32 | 32 | 0.08 | 0.0394 ± 0.0010 | 3.11 ± 0.08 | 0 | 0 | 0.3 | not resolved | vibrates |
| 475 | Rb | 32 | 32 | 0.09 | 0.0341 ± 0.0008 | 2.69 ± 0.06 | 0 | 0 | 0.2 | not resolved | vibrates |
| 475 | P | 96 | 96 | 0.06 | 0.0207 ± 0.0004 | 1.64 ± 0.03 | 0 | 0 | 0.2 | not resolved | vibrates |
| 475 | O | 288 | 288 | 0.07 | 0.0336 ± 0.0004 | 2.66 ± 0.03 | 0 | 0 | 0.2 | not resolved | vibrates |
| 650 | Tl | 32 | 32 | 0.11 | 0.0541 ± 0.0021 | 4.27 ± 0.16 | 0 | 0 | 0.3 | not resolved | vibrates |
| 650 | K | 32 | 32 | 0.09 | 0.0566 ± 0.0016 | 4.47 ± 0.13 | 0 | 0 | 0.3 | not resolved | vibrates |
| 650 | Rb | 32 | 32 | 0.11 | 0.0478 ± 0.0015 | 3.78 ± 0.12 | 0 | 0 | 0.2 | not resolved | vibrates |
| 650 | P | 96 | 96 | 0.07 | 0.0293 ± 0.0007 | 2.31 ± 0.06 | 0 | 0 | 0.3 | not resolved | vibrates |
| 650 | O | 288 | 287 | 0.10 | 0.0485 ± 0.0011 | 3.83 ± 0.08 | 0 | 0 | 0.4 | not resolved | vibrates |
| 850 | Tl | 32 | 32 | 0.18 | 0.1021 ± 0.0031 | 8.06 ± 0.25 | 0 | 0 | 0.5 | not resolved | vibrates |
| 850 | K | 32 | 32 | 0.20 | 0.1039 ± 0.0030 | 8.20 ± 0.23 | 0 | 0 | 0.4 | not resolved | vibrates |
| 850 | Rb | 32 | 32 | 0.17 | 0.0896 ± 0.0023 | 7.08 ± 0.18 | 0 | 0 | 0.4 | not resolved | vibrates |
| 850 | P | 96 | 96 | 0.13 | 0.0563 ± 0.0011 | 4.45 ± 0.09 | 0 | 0 | 0.4 | not resolved | vibrates |
| 850 | O | 288 | 197 | 0.19 | 0.0938 ± 0.0016 | 7.40 ± 0.13 | 0 | 0 | 1.2 | not resolved | strays |
| 1025 | Tl | 32 | 0 | 0.72 | none | none | 7 | 1 | 8.3 | not given | order lost |
| 1025 | K | 32 | 0 | 1.28 | none | none | 7 | 0 | 4.9 | not given | order lost |
| 1025 | Rb | 32 | 0 | 1.28 | none | none | 8 | 0 | 4.9 | not given | order lost |
| 1025 | P | 96 | 4 | 1.41 | 0.1280 ± 0.0176 | 10.11 ± 1.39 | 17 | 0 | 2.3 | not given | order lost |
| 1025 | O | 288 | 0 | 1.19 | none | none | 73 | 0 | 3.5 | not given | order lost |

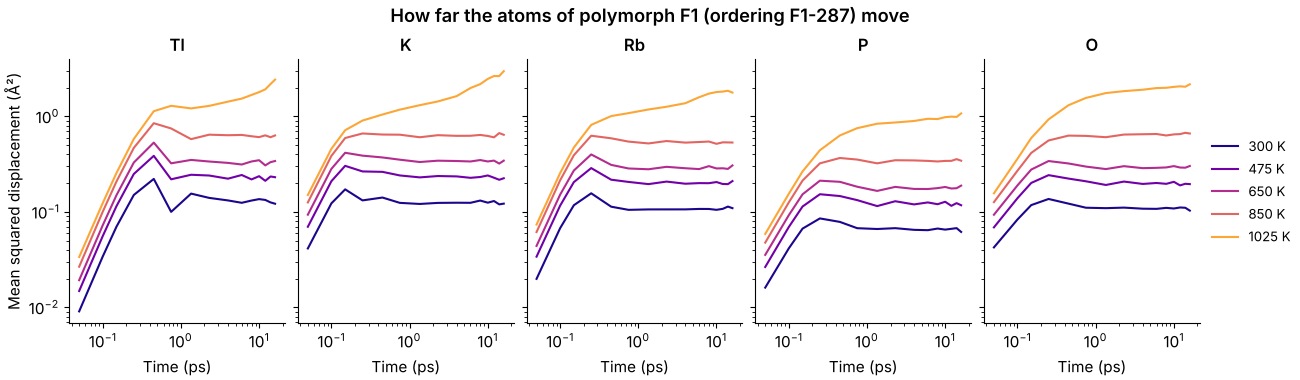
Each element's mean squared displacement against time in polymorph F1 (ordering F1-287), with no defects put in. A level line is bounded motion, such as vibration or a group's turning, and one that keeps rising is hopping, diffusion or the sliding of layers or chains, or, in a run that lost its order, flow.

#### Radial distributions

g(r) is the density of one element's atoms at a distance r from another's, over their mean density. It was gathered in the mean cell in steps of 0.05 Å, and is printed in steps of 0.1 Å from the first that isn't empty.

At 300 K:

| r (Å) | Tl–Tl | Tl–K | Tl–Rb | Tl–P | Tl–O | K–K | K–Rb | K–P | K–O | Rb–Rb | Rb–P | Rb–O | P–P | P–O | O–O |
| --- | --- | --- | --- | --- | --- | --- | --- | --- | --- | --- | --- | --- | --- | --- | --- |
| 1.45 | 0 | 0 | 0 | 0 | 0 | 0 | 0 | 0 | 0 | 0 | 0 | 0 | 0 | 14.56 | 0 |
| 1.55 | 0 | 0 | 0 | 0 | 0 | 0 | 0 | 0 | 0 | 0 | 0 | 0 | 0 | 10.46 | 0 |
| 1.65 | 0 | 0 | 0 | 0 | 0 | 0 | 0 | 0 | 0 | 0 | 0 | 0 | 0 | 10.46 | 0 |
| 1.75 | 0 | 0 | 0 | 0 | 0 | 0 | 0 | 0 | 0 | 0 | 0 | 0 | 0 | 0.08 | 0 |
| 1.85 | 0 | 0 | 0 | 0 | 0 | 0 | 0 | 0 | 0 | 0 | 0 | 0 | 0 | 0 | 0 |
| 1.95 | 0 | 0 | 0 | 0 | 0 | 0 | 0 | 0 | 0 | 0 | 0 | 0 | 0 | 0 | 0 |
| 2.05 | 0 | 0 | 0 | 0 | 0 | 0 | 0 | 0 | 0 | 0 | 0 | 0 | 0 | 0 | 0 |
| 2.15 | 0 | 0 | 0 | 0 | 0 | 0 | 0 | 0 | 0 | 0 | 0 | 0 | 0 | 0 | 0 |
| 2.25 | 0 | 0 | 0 | 0 | 0 | 0 | 0 | 0 | 0 | 0 | 0 | 0 | 0 | 0 | 0 |
| 2.35 | 0 | 0 | 0 | 0 | 0 | 0 | 0 | 0 | 0 | 0 | 0 | 0 | 0 | 0 | 0.48 |
| 2.45 | 0 | 0 | 0 | 0 | 0.06 | 0 | 0 | 0 | 0.10 | 0 | 0 | 0 | 0 | 0 | 4.77 |
| 2.55 | 0 | 0 | 0 | 0 | 0.37 | 0 | 0 | 0 | 0.72 | 0 | 0 | 0.06 | 0 | 0 | 6.66 |
| 2.65 | 0 | 0 | 0 | 0 | 1.27 | 0 | 0 | 0 | 2.33 | 0 | 0 | 0.61 | 0 | 0 | 1.46 |
| 2.75 | 0 | 0 | 0 | 0 | 2.49 | 0 | 0 | 0 | 3.63 | 0 | 0 | 2.00 | 0.22 | 0 | 0.07 |
| 2.85 | 0 | 0 | 0 | 0 | 3.40 | 0 | 0 | 0 | 3.60 | 0 | 0 | 3.52 | 5.56 | 0 | 0.23 |
| 2.95 | 0 | 0 | 0 | 0 | 3.13 | 0 | 0 | 0 | 2.75 | 0 | 0 | 3.94 | 8.30 | 0.01 | 0.53 |
| 3.05 | 0 | 0 | 0 | 0 | 2.38 | 0 | 0 | 0.02 | 1.87 | 0 | 0 | 3.00 | 0.89 | 0.09 | 0.73 |
| 3.15 | 0 | 0 | 0 | 0.06 | 1.87 | 0 | 0 | 0.13 | 1.28 | 0 | 0.03 | 1.89 | 0.01 | 0.57 | 0.77 |
| 3.25 | 0 | 0 | 0 | 0.31 | 1.23 | 0 | 0 | 0.63 | 1.01 | 0 | 0.29 | 1.19 | 0 | 1.78 | 0.67 |
| 3.35 | 0 | 0 | 0 | 1.45 | 0.89 | 0 | 0 | 1.87 | 0.75 | 0 | 1.10 | 0.84 | 0 | 2.59 | 0.65 |
| 3.45 | 0 | 0 | 0.03 | 2.98 | 0.81 | 0 | 0 | 3.67 | 0.84 | 0 | 2.78 | 0.79 | 0 | 1.92 | 0.76 |
| 3.55 | 0.19 | 0.02 | 0.08 | 4.44 | 1.10 | 0.06 | 0.15 | 4.13 | 1.04 | 0 | 3.85 | 1.04 | 0 | 0.83 | 0.86 |
| 3.65 | 0.46 | 0.11 | 0.41 | 3.92 | 1.35 | 0.34 | 0.25 | 3.88 | 1.33 | 0 | 3.98 | 1.38 | 0 | 0.51 | 0.88 |
| 3.75 | 0.98 | 0.39 | 1.17 | 3.13 | 1.52 | 0.83 | 0.79 | 2.78 | 1.43 | 0.05 | 3.34 | 1.44 | 0 | 0.58 | 0.89 |
| 3.85 | 1.52 | 0.89 | 2.48 | 1.84 | 1.36 | 1.88 | 1.34 | 1.78 | 1.38 | 0.19 | 2.13 | 1.32 | 0.04 | 0.58 | 0.88 |
| 3.95 | 1.62 | 1.57 | 2.90 | 1.36 | 1.10 | 2.89 | 2.22 | 1.76 | 1.13 | 1.22 | 1.62 | 1.06 | 0.32 | 1.08 | 0.89 |
| 4.05 | 2.32 | 2.53 | 3.67 | 1.45 | 0.81 | 3.35 | 2.85 | 2.00 | 0.81 | 2.46 | 1.84 | 0.89 | 1.03 | 1.98 | 0.90 |
| 4.15 | 2.45 | 3.43 | 3.66 | 1.72 | 0.57 | 2.94 | 2.97 | 2.11 | 0.59 | 3.56 | 2.37 | 0.65 | 1.83 | 0.76 | 0.99 |
| 4.25 | 2.88 | 3.31 | 3.10 | 1.93 | 0.43 | 3.16 | 3.61 | 1.78 | 0.40 | 3.55 | 2.42 | 0.48 | 1.96 | 0.47 | 0.90 |
| 4.35 | 3.06 | 3.14 | 2.77 | 1.76 | 0.37 | 2.55 | 3.44 | 1.33 | 0.36 | 2.73 | 1.73 | 0.34 | 1.28 | 0.69 | 0.75 |
| 4.45 | 2.74 | 2.22 | 2.16 | 1.36 | 0.45 | 1.96 | 2.97 | 1.04 | 0.43 | 1.49 | 1.00 | 0.37 | 0.56 | 0.81 | 0.82 |
| 4.55 | 1.92 | 1.34 | 1.65 | 1.06 | 0.56 | 1.07 | 2.29 | 0.77 | 0.57 | 0.60 | 0.71 | 0.50 | 0.11 | 0.79 | 1.10 |
| 4.65 | 1.01 | 1.00 | 1.35 | 0.86 | 0.69 | 0.90 | 1.88 | 0.67 | 0.79 | 0.19 | 0.59 | 0.74 | 0.03 | 0.65 | 1.09 |
| 4.75 | 0.86 | 0.89 | 1.28 | 0.92 | 0.79 | 0.70 | 1.43 | 0.82 | 0.98 | 0.03 | 0.81 | 0.92 | 0.06 | 0.54 | 0.79 |
| 4.85 | 0.81 | 0.80 | 1.62 | 1.32 | 1.06 | 0.84 | 1.73 | 1.28 | 1.19 | 0 | 1.16 | 1.03 | 0.20 | 0.58 | 0.58 |
| 4.95 | 0.76 | 0.64 | 1.43 | 1.59 | 1.30 | 0.72 | 1.45 | 1.60 | 1.45 | 0 | 1.60 | 1.21 | 0.46 | 0.76 | 0.49 |
| 5.05 | 0.76 | 0.39 | 1.41 | 1.55 | 1.49 | 0.72 | 1.10 | 1.64 | 1.61 | 0 | 1.60 | 1.46 | 0.69 | 0.88 | 0.51 |
| 5.15 | 0.38 | 0.20 | 0.77 | 1.13 | 1.57 | 0.41 | 0.68 | 1.20 | 1.63 | 0 | 1.13 | 1.64 | 0.58 | 0.93 | 0.74 |
| 5.25 | 0.33 | 0.05 | 0.39 | 0.69 | 1.50 | 0.31 | 0.39 | 0.66 | 1.51 | 0 | 0.64 | 1.64 | 0.40 | 1.02 | 0.99 |
| 5.35 | 0.17 | 0.02 | 0.19 | 0.30 | 1.32 | 0.08 | 0.20 | 0.24 | 1.17 | 0 | 0.34 | 1.45 | 0.30 | 1.13 | 1.22 |
| 5.45 | 0.03 | 0 | 0.08 | 0.10 | 1.17 | 0.05 | 0.08 | 0.08 | 0.95 | 0 | 0.12 | 1.14 | 0.40 | 1.14 | 1.39 |
| 5.55 | 0 | 0 | 0.01 | 0.04 | 1.04 | 0.04 | 0.02 | 0.05 | 0.86 | 0 | 0.06 | 0.89 | 0.54 | 0.93 | 1.45 |
| 5.65 | 0 | 0 | 0 | 0.06 | 0.96 | 0 | 0.01 | 0.07 | 0.85 | 0 | 0.08 | 0.79 | 0.65 | 0.72 | 1.45 |
| 5.75 | 0.01 | 0.01 | 0 | 0.17 | 0.98 | 0 | 0.01 | 0.19 | 0.85 | 0.03 | 0.17 | 0.82 | 0.79 | 0.63 | 1.29 |
| 5.85 | 0.01 | 0.05 | 0.03 | 0.40 | 1.03 | 0.01 | 0.01 | 0.44 | 1.00 | 0.06 | 0.38 | 0.99 | 0.92 | 0.64 | 1.13 |
| 5.95 | 0.07 | 0.18 | 0.06 | 0.82 | 1.11 | 0.03 | 0.04 | 0.80 | 1.13 | 0.24 | 0.80 | 1.17 | 0.97 | 0.70 | 1.03 |

At 475 K:

| r (Å) | Tl–Tl | Tl–K | Tl–Rb | Tl–P | Tl–O | K–K | K–Rb | K–P | K–O | Rb–Rb | Rb–P | Rb–O | P–P | P–O | O–O |
| --- | --- | --- | --- | --- | --- | --- | --- | --- | --- | --- | --- | --- | --- | --- | --- |
| 1.35 | 0 | 0 | 0 | 0 | 0 | 0 | 0 | 0 | 0 | 0 | 0 | 0 | 0 | 0.01 | 0 |
| 1.45 | 0 | 0 | 0 | 0 | 0 | 0 | 0 | 0 | 0 | 0 | 0 | 0 | 0 | 13.74 | 0 |
| 1.55 | 0 | 0 | 0 | 0 | 0 | 0 | 0 | 0 | 0 | 0 | 0 | 0 | 0 | 12.08 | 0 |
| 1.65 | 0 | 0 | 0 | 0 | 0 | 0 | 0 | 0 | 0 | 0 | 0 | 0 | 0 | 9.79 | 0 |
| 1.75 | 0 | 0 | 0 | 0 | 0 | 0 | 0 | 0 | 0 | 0 | 0 | 0 | 0 | 0.46 | 0 |
| 1.85 | 0 | 0 | 0 | 0 | 0 | 0 | 0 | 0 | 0 | 0 | 0 | 0 | 0 | 0 | 0 |
| 1.95 | 0 | 0 | 0 | 0 | 0 | 0 | 0 | 0 | 0 | 0 | 0 | 0 | 0 | 0 | 0 |
| 2.05 | 0 | 0 | 0 | 0 | 0 | 0 | 0 | 0 | 0 | 0 | 0 | 0 | 0 | 0 | 0 |
| 2.15 | 0 | 0 | 0 | 0 | 0 | 0 | 0 | 0 | 0 | 0 | 0 | 0 | 0 | 0 | 0 |
| 2.25 | 0 | 0 | 0 | 0 | 0.01 | 0 | 0 | 0 | 0 | 0 | 0 | 0 | 0 | 0 | 0.02 |
| 2.35 | 0 | 0 | 0 | 0 | 0.02 | 0 | 0 | 0 | 0.03 | 0 | 0 | 0 | 0 | 0 | 0.81 |
| 2.45 | 0 | 0 | 0 | 0 | 0.22 | 0 | 0 | 0 | 0.32 | 0 | 0 | 0.03 | 0 | 0 | 4.62 |
| 2.55 | 0 | 0 | 0 | 0 | 0.74 | 0 | 0 | 0 | 1.08 | 0 | 0 | 0.24 | 0 | 0 | 6.09 |
| 2.65 | 0 | 0 | 0 | 0 | 1.58 | 0 | 0 | 0 | 2.33 | 0 | 0 | 0.95 | 0 | 0 | 1.96 |
| 2.75 | 0 | 0 | 0 | 0 | 2.30 | 0 | 0 | 0 | 2.97 | 0 | 0 | 2.14 | 0.46 | 0 | 0.23 |
| 2.85 | 0 | 0 | 0 | 0 | 2.66 | 0 | 0 | 0 | 2.91 | 0 | 0 | 3.03 | 5.12 | 0 | 0.28 |
| 2.95 | 0 | 0 | 0 | 0 | 2.50 | 0 | 0 | 0 | 2.49 | 0 | 0 | 3.14 | 7.58 | 0.02 | 0.48 |
| 3.05 | 0 | 0 | 0 | 0.03 | 2.23 | 0 | 0 | 0.06 | 2.02 | 0 | 0.02 | 2.57 | 1.91 | 0.18 | 0.64 |
| 3.15 | 0 | 0 | 0 | 0.14 | 1.81 | 0 | 0 | 0.28 | 1.50 | 0 | 0.11 | 2.12 | 0.07 | 0.73 | 0.69 |
| 3.25 | 0 | 0.02 | 0 | 0.70 | 1.45 | 0 | 0 | 0.92 | 1.22 | 0 | 0.46 | 1.53 | 0 | 1.59 | 0.71 |
| 3.35 | 0.06 | 0 | 0.02 | 1.51 | 1.23 | 0.02 | 0 | 1.94 | 1.03 | 0 | 1.33 | 1.15 | 0 | 2.23 | 0.69 |
| 3.45 | 0.20 | 0.02 | 0.07 | 2.65 | 1.13 | 0.08 | 0.06 | 2.91 | 0.95 | 0.02 | 2.27 | 1.03 | 0 | 1.87 | 0.73 |
| 3.55 | 0.38 | 0.15 | 0.33 | 3.35 | 1.13 | 0.38 | 0.24 | 3.62 | 1.09 | 0.04 | 3.08 | 1.02 | 0 | 1.10 | 0.81 |
| 3.65 | 0.73 | 0.25 | 0.63 | 3.45 | 1.27 | 0.49 | 0.40 | 3.35 | 1.14 | 0.09 | 3.58 | 1.14 | 0 | 0.63 | 0.83 |
| 3.75 | 0.76 | 0.49 | 1.27 | 3.04 | 1.26 | 1.03 | 0.95 | 2.75 | 1.22 | 0.38 | 3.16 | 1.27 | 0.02 | 0.51 | 0.82 |
| 3.85 | 1.37 | 0.95 | 2.00 | 2.39 | 1.19 | 2.02 | 1.56 | 2.33 | 1.26 | 0.88 | 2.54 | 1.22 | 0.12 | 0.58 | 0.85 |
| 3.95 | 1.82 | 1.63 | 2.98 | 1.92 | 1.14 | 2.24 | 2.03 | 2.18 | 1.07 | 1.17 | 2.33 | 1.07 | 0.38 | 1.15 | 0.86 |
| 4.05 | 2.02 | 2.43 | 3.34 | 1.85 | 0.93 | 2.90 | 2.59 | 2.17 | 1.00 | 1.98 | 2.27 | 0.98 | 1.01 | 1.80 | 0.89 |
| 4.15 | 2.63 | 3.06 | 3.15 | 1.77 | 0.78 | 3.18 | 2.92 | 2.01 | 0.73 | 2.67 | 2.29 | 0.82 | 1.39 | 0.96 | 0.95 |
| 4.25 | 2.54 | 2.82 | 2.96 | 1.65 | 0.59 | 2.59 | 3.03 | 1.72 | 0.57 | 2.61 | 1.92 | 0.61 | 1.75 | 0.53 | 0.95 |
| 4.35 | 2.61 | 2.49 | 2.62 | 1.59 | 0.52 | 2.55 | 2.95 | 1.30 | 0.53 | 2.54 | 1.59 | 0.51 | 1.31 | 0.60 | 0.86 |
| 4.45 | 2.21 | 2.27 | 2.35 | 1.29 | 0.52 | 1.91 | 2.75 | 1.09 | 0.55 | 1.82 | 1.20 | 0.51 | 0.80 | 0.68 | 0.90 |
| 4.55 | 1.66 | 1.63 | 1.95 | 1.18 | 0.56 | 1.30 | 2.34 | 0.95 | 0.62 | 1.15 | 0.90 | 0.55 | 0.31 | 0.68 | 1.05 |
| 4.65 | 1.49 | 1.15 | 1.79 | 1.11 | 0.66 | 1.15 | 2.22 | 0.83 | 0.77 | 0.54 | 0.83 | 0.70 | 0.11 | 0.67 | 1.07 |
| 4.75 | 1.27 | 0.93 | 1.27 | 1.10 | 0.83 | 0.93 | 1.70 | 1.02 | 0.91 | 0.24 | 0.94 | 0.85 | 0.12 | 0.66 | 0.89 |
| 4.85 | 0.91 | 0.87 | 1.27 | 1.32 | 1.01 | 0.85 | 1.50 | 1.25 | 1.17 | 0.07 | 1.15 | 0.94 | 0.19 | 0.68 | 0.66 |
| 4.95 | 0.72 | 0.66 | 1.21 | 1.34 | 1.25 | 0.65 | 1.43 | 1.28 | 1.33 | 0 | 1.34 | 1.21 | 0.33 | 0.74 | 0.54 |
| 5.05 | 0.66 | 0.46 | 1.18 | 1.23 | 1.39 | 0.47 | 1.05 | 1.25 | 1.50 | 0.02 | 1.22 | 1.39 | 0.54 | 0.83 | 0.56 |
| 5.15 | 0.54 | 0.36 | 0.96 | 1.05 | 1.46 | 0.41 | 0.82 | 1.12 | 1.51 | 0 | 1.10 | 1.52 | 0.55 | 0.88 | 0.70 |
| 5.25 | 0.26 | 0.24 | 0.62 | 0.78 | 1.42 | 0.40 | 0.65 | 0.84 | 1.37 | 0 | 0.84 | 1.59 | 0.46 | 0.97 | 0.90 |
| 5.35 | 0.32 | 0.09 | 0.44 | 0.49 | 1.27 | 0.20 | 0.44 | 0.51 | 1.22 | 0 | 0.46 | 1.38 | 0.41 | 1.07 | 1.11 |
| 5.45 | 0.13 | 0.05 | 0.18 | 0.30 | 1.19 | 0.18 | 0.19 | 0.27 | 1.03 | 0 | 0.29 | 1.19 | 0.40 | 1.07 | 1.23 |
| 5.55 | 0.10 | 0.02 | 0.12 | 0.19 | 1.09 | 0.05 | 0.11 | 0.18 | 0.93 | 0.01 | 0.17 | 0.96 | 0.52 | 0.95 | 1.32 |
| 5.65 | 0.05 | 0.03 | 0.08 | 0.14 | 1.03 | 0.05 | 0.06 | 0.16 | 0.89 | 0.03 | 0.15 | 0.90 | 0.67 | 0.81 | 1.35 |
| 5.75 | 0.01 | 0.05 | 0.04 | 0.24 | 0.98 | 0.05 | 0.04 | 0.23 | 0.89 | 0.10 | 0.22 | 0.86 | 0.68 | 0.70 | 1.29 |
| 5.85 | 0.05 | 0.17 | 0.05 | 0.45 | 1.04 | 0.05 | 0.06 | 0.43 | 1.00 | 0.09 | 0.39 | 0.95 | 0.83 | 0.67 | 1.20 |
| 5.95 | 0.07 | 0.34 | 0.10 | 0.74 | 1.09 | 0.08 | 0.08 | 0.69 | 1.07 | 0.40 | 0.67 | 1.09 | 0.89 | 0.72 | 1.14 |

At 650 K:

| r (Å) | Tl–Tl | Tl–K | Tl–Rb | Tl–P | Tl–O | K–K | K–Rb | K–P | K–O | Rb–Rb | Rb–P | Rb–O | P–P | P–O | O–O |
| --- | --- | --- | --- | --- | --- | --- | --- | --- | --- | --- | --- | --- | --- | --- | --- |
| 1.35 | 0 | 0 | 0 | 0 | 0 | 0 | 0 | 0 | 0 | 0 | 0 | 0 | 0 | 0.06 | 0 |
| 1.45 | 0 | 0 | 0 | 0 | 0 | 0 | 0 | 0 | 0 | 0 | 0 | 0 | 0 | 13.36 | 0 |
| 1.55 | 0 | 0 | 0 | 0 | 0 | 0 | 0 | 0 | 0 | 0 | 0 | 0 | 0 | 12.88 | 0 |
| 1.65 | 0 | 0 | 0 | 0 | 0 | 0 | 0 | 0 | 0 | 0 | 0 | 0 | 0 | 9.54 | 0 |
| 1.75 | 0 | 0 | 0 | 0 | 0 | 0 | 0 | 0 | 0 | 0 | 0 | 0 | 0 | 0.83 | 0 |
| 1.85 | 0 | 0 | 0 | 0 | 0 | 0 | 0 | 0 | 0 | 0 | 0 | 0 | 0 | 0 | 0 |
| 1.95 | 0 | 0 | 0 | 0 | 0 | 0 | 0 | 0 | 0 | 0 | 0 | 0 | 0 | 0 | 0 |
| 2.05 | 0 | 0 | 0 | 0 | 0 | 0 | 0 | 0 | 0 | 0 | 0 | 0 | 0 | 0 | 0 |
| 2.15 | 0 | 0 | 0 | 0 | 0 | 0 | 0 | 0 | 0 | 0 | 0 | 0 | 0 | 0 | 0 |
| 2.25 | 0 | 0 | 0 | 0 | 0.01 | 0 | 0 | 0 | 0.01 | 0 | 0 | 0 | 0 | 0 | 0.07 |
| 2.35 | 0 | 0 | 0 | 0 | 0.10 | 0 | 0 | 0 | 0.12 | 0 | 0 | 0 | 0 | 0 | 1.15 |
| 2.45 | 0 | 0 | 0 | 0 | 0.37 | 0 | 0 | 0 | 0.52 | 0 | 0 | 0.06 | 0 | 0 | 4.40 |
| 2.55 | 0 | 0 | 0 | 0 | 0.94 | 0 | 0 | 0 | 1.26 | 0 | 0 | 0.34 | 0 | 0 | 5.65 |
| 2.65 | 0 | 0 | 0 | 0 | 1.57 | 0 | 0 | 0 | 2.18 | 0 | 0 | 1.15 | 0.06 | 0 | 2.34 |
| 2.75 | 0 | 0 | 0 | 0 | 2.17 | 0 | 0 | 0 | 2.63 | 0 | 0 | 2.03 | 0.63 | 0 | 0.41 |
| 2.85 | 0 | 0 | 0 | 0 | 2.33 | 0 | 0 | 0 | 2.66 | 0 | 0 | 2.65 | 4.40 | 0.01 | 0.30 |
| 2.95 | 0 | 0 | 0 | 0.01 | 2.22 | 0 | 0 | 0.04 | 2.24 | 0 | 0 | 2.76 | 7.03 | 0.06 | 0.42 |
| 3.05 | 0 | 0 | 0 | 0.09 | 2.08 | 0 | 0 | 0.14 | 1.96 | 0 | 0.02 | 2.46 | 2.91 | 0.26 | 0.57 |
| 3.15 | 0 | 0 | 0 | 0.28 | 1.75 | 0 | 0 | 0.34 | 1.54 | 0 | 0.18 | 2.06 | 0.28 | 0.73 | 0.65 |
| 3.25 | 0.02 | 0.01 | 0.01 | 0.65 | 1.48 | 0.07 | 0.01 | 1.02 | 1.28 | 0 | 0.47 | 1.69 | 0 | 1.45 | 0.69 |
| 3.35 | 0.02 | 0.02 | 0.04 | 1.57 | 1.33 | 0 | 0.08 | 1.80 | 1.05 | 0 | 1.14 | 1.22 | 0 | 1.91 | 0.71 |
| 3.45 | 0.13 | 0.09 | 0.16 | 2.38 | 1.25 | 0.14 | 0.15 | 2.58 | 1.07 | 0.02 | 2.14 | 1.16 | 0 | 1.84 | 0.77 |
| 3.55 | 0.29 | 0.21 | 0.53 | 3.01 | 1.25 | 0.35 | 0.33 | 2.95 | 1.17 | 0.02 | 2.70 | 1.10 | 0 | 1.26 | 0.76 |
| 3.65 | 0.56 | 0.26 | 0.81 | 3.08 | 1.25 | 0.89 | 0.58 | 3.26 | 1.20 | 0.20 | 3.18 | 1.14 | 0 | 0.77 | 0.77 |
| 3.75 | 0.98 | 0.82 | 1.75 | 3.04 | 1.18 | 1.21 | 1.03 | 2.92 | 1.16 | 0.44 | 3.09 | 1.16 | 0.04 | 0.55 | 0.78 |
| 3.85 | 1.28 | 1.16 | 1.91 | 2.54 | 1.17 | 1.42 | 1.60 | 2.60 | 1.18 | 0.68 | 2.83 | 1.09 | 0.15 | 0.59 | 0.80 |
| 3.95 | 1.74 | 1.64 | 2.50 | 2.16 | 1.13 | 2.32 | 2.00 | 2.35 | 1.11 | 1.35 | 2.47 | 1.14 | 0.40 | 1.16 | 0.84 |
| 4.05 | 2.15 | 2.11 | 2.56 | 1.95 | 1.06 | 2.46 | 2.24 | 2.13 | 0.97 | 1.99 | 2.44 | 1.01 | 0.92 | 1.65 | 0.86 |
| 4.15 | 2.32 | 2.34 | 3.01 | 1.72 | 0.82 | 2.78 | 2.55 | 2.01 | 0.86 | 2.10 | 2.33 | 0.92 | 1.18 | 1.07 | 0.89 |
| 4.25 | 2.66 | 2.53 | 2.81 | 1.71 | 0.68 | 2.72 | 2.89 | 1.71 | 0.70 | 2.34 | 2.08 | 0.78 | 1.44 | 0.61 | 0.94 |
| 4.35 | 2.39 | 2.52 | 2.70 | 1.60 | 0.62 | 2.18 | 2.84 | 1.34 | 0.62 | 2.42 | 1.65 | 0.63 | 1.38 | 0.59 | 0.93 |
| 4.45 | 2.35 | 2.07 | 2.27 | 1.39 | 0.64 | 1.93 | 2.82 | 1.13 | 0.60 | 1.78 | 1.25 | 0.58 | 0.95 | 0.60 | 1.00 |
| 4.55 | 1.73 | 1.90 | 1.92 | 1.17 | 0.62 | 1.72 | 2.26 | 1.02 | 0.69 | 1.35 | 1.08 | 0.65 | 0.50 | 0.64 | 1.07 |
| 4.65 | 1.47 | 1.40 | 1.58 | 1.24 | 0.72 | 1.24 | 2.06 | 1.02 | 0.82 | 0.80 | 0.92 | 0.67 | 0.28 | 0.64 | 1.09 |
| 4.75 | 1.27 | 1.10 | 1.56 | 1.16 | 0.80 | 0.95 | 1.68 | 1.10 | 0.90 | 0.35 | 0.96 | 0.79 | 0.18 | 0.67 | 0.95 |
| 4.85 | 1.02 | 0.83 | 1.34 | 1.25 | 1.01 | 0.77 | 1.51 | 1.22 | 1.13 | 0.26 | 1.00 | 0.98 | 0.21 | 0.73 | 0.73 |
| 4.95 | 0.71 | 0.72 | 1.37 | 1.30 | 1.15 | 0.74 | 1.34 | 1.27 | 1.28 | 0.12 | 1.14 | 1.14 | 0.34 | 0.75 | 0.62 |
| 5.05 | 0.67 | 0.56 | 1.08 | 1.23 | 1.32 | 0.62 | 1.19 | 1.26 | 1.41 | 0.04 | 1.10 | 1.35 | 0.42 | 0.80 | 0.58 |
| 5.15 | 0.47 | 0.39 | 0.88 | 1.04 | 1.39 | 0.45 | 0.97 | 0.99 | 1.44 | 0.01 | 1.04 | 1.46 | 0.48 | 0.86 | 0.68 |
| 5.25 | 0.44 | 0.25 | 0.80 | 0.85 | 1.36 | 0.29 | 0.70 | 0.79 | 1.29 | 0.01 | 0.82 | 1.47 | 0.46 | 0.90 | 0.84 |
| 5.35 | 0.36 | 0.17 | 0.51 | 0.54 | 1.27 | 0.34 | 0.49 | 0.59 | 1.22 | 0.01 | 0.65 | 1.34 | 0.44 | 1.00 | 1.00 |
| 5.45 | 0.24 | 0.08 | 0.45 | 0.36 | 1.16 | 0.24 | 0.45 | 0.41 | 1.08 | 0 | 0.42 | 1.18 | 0.43 | 1.03 | 1.12 |
| 5.55 | 0.15 | 0.10 | 0.25 | 0.26 | 1.14 | 0.15 | 0.22 | 0.25 | 0.99 | 0.02 | 0.30 | 1.05 | 0.50 | 0.95 | 1.22 |
| 5.65 | 0.05 | 0.07 | 0.14 | 0.26 | 1.00 | 0.13 | 0.15 | 0.25 | 0.94 | 0.04 | 0.27 | 0.90 | 0.54 | 0.86 | 1.24 |
| 5.75 | 0.05 | 0.11 | 0.10 | 0.31 | 1.07 | 0.08 | 0.10 | 0.25 | 0.92 | 0.10 | 0.33 | 0.90 | 0.64 | 0.77 | 1.26 |
| 5.85 | 0.11 | 0.18 | 0.09 | 0.43 | 1.02 | 0.11 | 0.11 | 0.44 | 0.97 | 0.20 | 0.42 | 0.90 | 0.73 | 0.72 | 1.22 |
| 5.95 | 0.12 | 0.35 | 0.16 | 0.66 | 1.04 | 0.10 | 0.20 | 0.60 | 1.04 | 0.32 | 0.59 | 1.03 | 0.80 | 0.75 | 1.18 |

At 850 K:

| r (Å) | Tl–Tl | Tl–K | Tl–Rb | Tl–P | Tl–O | K–K | K–Rb | K–P | K–O | Rb–Rb | Rb–P | Rb–O | P–P | P–O | O–O |
| --- | --- | --- | --- | --- | --- | --- | --- | --- | --- | --- | --- | --- | --- | --- | --- |
| 1.35 | 0 | 0 | 0 | 0 | 0 | 0 | 0 | 0 | 0 | 0 | 0 | 0 | 0 | 0.12 | 0 |
| 1.45 | 0 | 0 | 0 | 0 | 0 | 0 | 0 | 0 | 0 | 0 | 0 | 0 | 0 | 13.25 | 0 |
| 1.55 | 0 | 0 | 0 | 0 | 0 | 0 | 0 | 0 | 0 | 0 | 0 | 0 | 0 | 14.03 | 0 |
| 1.65 | 0 | 0 | 0 | 0 | 0 | 0 | 0 | 0 | 0 | 0 | 0 | 0 | 0 | 9.13 | 0 |
| 1.75 | 0 | 0 | 0 | 0 | 0 | 0 | 0 | 0 | 0 | 0 | 0 | 0 | 0 | 1.37 | 0 |
| 1.85 | 0 | 0 | 0 | 0 | 0 | 0 | 0 | 0 | 0 | 0 | 0 | 0 | 0 | 0.05 | 0 |
| 1.95 | 0 | 0 | 0 | 0 | 0 | 0 | 0 | 0 | 0 | 0 | 0 | 0 | 0 | 0 | 0 |
| 2.05 | 0 | 0 | 0 | 0 | 0 | 0 | 0 | 0 | 0 | 0 | 0 | 0 | 0 | 0 | 0 |
| 2.15 | 0 | 0 | 0 | 0 | 0 | 0 | 0 | 0 | 0.01 | 0 | 0 | 0 | 0 | 0 | 0 |
| 2.25 | 0 | 0 | 0 | 0 | 0.04 | 0 | 0 | 0 | 0.05 | 0 | 0 | 0 | 0 | 0 | 0.14 |
| 2.35 | 0 | 0 | 0 | 0 | 0.26 | 0 | 0 | 0 | 0.26 | 0 | 0 | 0.03 | 0 | 0 | 1.47 |
| 2.45 | 0 | 0 | 0 | 0 | 0.54 | 0 | 0 | 0 | 0.74 | 0 | 0 | 0.18 | 0 | 0 | 4.34 |
| 2.55 | 0 | 0 | 0 | 0 | 1.19 | 0 | 0 | 0 | 1.41 | 0 | 0 | 0.58 | 0 | 0 | 5.34 |
| 2.65 | 0 | 0 | 0 | 0 | 1.64 | 0 | 0 | 0 | 2.12 | 0 | 0 | 1.21 | 0.06 | 0 | 2.63 |
| 2.75 | 0 | 0 | 0 | 0 | 1.73 | 0 | 0 | 0 | 2.33 | 0 | 0 | 1.79 | 0.77 | 0.01 | 0.64 |
| 2.85 | 0 | 0 | 0 | 0.01 | 1.87 | 0 | 0.02 | 0.01 | 2.19 | 0 | 0 | 2.28 | 3.72 | 0.03 | 0.31 |
| 2.95 | 0 | 0 | 0 | 0.03 | 1.88 | 0.03 | 0 | 0.06 | 1.90 | 0 | 0.01 | 2.35 | 6.41 | 0.11 | 0.40 |
| 3.05 | 0 | 0 | 0.01 | 0.19 | 1.71 | 0 | 0 | 0.19 | 1.74 | 0 | 0.08 | 2.10 | 3.67 | 0.36 | 0.52 |
| 3.15 | 0.05 | 0 | 0.01 | 0.36 | 1.71 | 0.08 | 0.04 | 0.50 | 1.57 | 0 | 0.24 | 1.94 | 0.95 | 0.74 | 0.60 |
| 3.25 | 0.12 | 0.04 | 0.04 | 0.72 | 1.50 | 0.02 | 0.12 | 0.85 | 1.34 | 0.02 | 0.60 | 1.70 | 0.09 | 1.26 | 0.66 |
| 3.35 | 0.20 | 0.11 | 0.23 | 1.32 | 1.44 | 0.27 | 0.14 | 1.52 | 1.18 | 0.02 | 1.14 | 1.54 | 0 | 1.59 | 0.70 |
| 3.45 | 0.41 | 0.20 | 0.41 | 1.94 | 1.30 | 0.37 | 0.36 | 1.76 | 1.18 | 0.06 | 1.49 | 1.28 | 0 | 1.57 | 0.70 |
| 3.55 | 0.91 | 0.29 | 0.71 | 2.45 | 1.28 | 1.08 | 0.71 | 2.65 | 1.12 | 0.16 | 2.32 | 1.21 | 0 | 1.28 | 0.73 |
| 3.65 | 1.27 | 0.47 | 1.22 | 2.63 | 1.19 | 1.04 | 0.91 | 2.86 | 1.11 | 0.25 | 2.48 | 1.11 | 0.04 | 0.98 | 0.73 |
| 3.75 | 1.38 | 0.83 | 1.67 | 2.90 | 1.24 | 1.33 | 1.09 | 2.88 | 1.07 | 0.55 | 2.89 | 1.10 | 0.08 | 0.70 | 0.72 |
| 3.85 | 1.38 | 1.00 | 1.69 | 2.63 | 1.17 | 1.87 | 1.42 | 2.94 | 1.11 | 0.69 | 3.00 | 1.07 | 0.21 | 0.76 | 0.73 |
| 3.95 | 1.74 | 1.43 | 1.98 | 2.54 | 1.10 | 1.86 | 1.67 | 2.65 | 1.07 | 1.12 | 2.78 | 1.08 | 0.39 | 1.21 | 0.74 |
| 4.05 | 1.48 | 1.62 | 2.33 | 2.19 | 1.07 | 1.89 | 1.97 | 2.40 | 1.06 | 1.56 | 2.81 | 1.06 | 0.62 | 1.49 | 0.78 |
| 4.15 | 1.77 | 2.16 | 2.47 | 2.10 | 1.02 | 2.07 | 2.00 | 2.11 | 0.98 | 1.72 | 2.35 | 1.00 | 1.01 | 1.07 | 0.82 |
| 4.25 | 1.67 | 2.15 | 2.49 | 1.77 | 0.94 | 1.99 | 2.65 | 1.78 | 1.00 | 1.84 | 2.27 | 0.92 | 1.20 | 0.67 | 0.90 |
| 4.35 | 1.77 | 1.80 | 2.33 | 1.62 | 0.84 | 2.10 | 2.38 | 1.61 | 0.88 | 2.17 | 1.78 | 0.86 | 1.12 | 0.56 | 0.98 |
| 4.45 | 2.00 | 1.96 | 2.37 | 1.48 | 0.77 | 1.67 | 2.47 | 1.36 | 0.80 | 1.78 | 1.51 | 0.78 | 0.99 | 0.58 | 1.07 |
| 4.55 | 1.54 | 1.74 | 1.99 | 1.38 | 0.78 | 1.40 | 2.20 | 1.20 | 0.83 | 1.40 | 1.20 | 0.79 | 0.76 | 0.62 | 1.14 |
| 4.65 | 1.70 | 1.48 | 1.76 | 1.26 | 0.82 | 1.46 | 1.88 | 1.03 | 0.86 | 1.03 | 1.09 | 0.79 | 0.48 | 0.68 | 1.17 |
| 4.75 | 1.32 | 1.33 | 1.56 | 1.28 | 0.90 | 1.13 | 1.72 | 1.12 | 0.97 | 0.81 | 1.04 | 0.85 | 0.40 | 0.70 | 1.09 |
| 4.85 | 0.99 | 0.85 | 1.25 | 1.19 | 1.00 | 1.02 | 1.54 | 1.01 | 1.09 | 0.51 | 0.99 | 0.98 | 0.28 | 0.72 | 0.90 |
| 4.95 | 0.88 | 0.95 | 1.25 | 1.07 | 1.10 | 0.71 | 1.52 | 1.02 | 1.27 | 0.37 | 1.01 | 1.13 | 0.33 | 0.76 | 0.72 |
| 5.05 | 0.75 | 0.75 | 1.09 | 1.00 | 1.22 | 0.58 | 1.23 | 0.99 | 1.25 | 0.23 | 0.95 | 1.26 | 0.40 | 0.75 | 0.65 |
| 5.15 | 0.58 | 0.62 | 1.07 | 0.89 | 1.26 | 0.52 | 0.95 | 0.95 | 1.31 | 0.11 | 0.90 | 1.35 | 0.42 | 0.79 | 0.68 |
| 5.25 | 0.43 | 0.41 | 0.85 | 0.84 | 1.18 | 0.58 | 0.94 | 0.83 | 1.25 | 0.06 | 0.80 | 1.28 | 0.42 | 0.82 | 0.76 |
| 5.35 | 0.49 | 0.41 | 0.65 | 0.62 | 1.16 | 0.38 | 0.75 | 0.71 | 1.11 | 0.02 | 0.66 | 1.23 | 0.41 | 0.85 | 0.87 |
| 5.45 | 0.46 | 0.31 | 0.59 | 0.58 | 1.16 | 0.47 | 0.60 | 0.60 | 1.01 | 0.04 | 0.52 | 1.13 | 0.43 | 0.90 | 0.99 |
| 5.55 | 0.32 | 0.22 | 0.44 | 0.47 | 1.05 | 0.24 | 0.43 | 0.47 | 1.00 | 0.12 | 0.47 | 1.02 | 0.44 | 0.90 | 1.06 |
| 5.65 | 0.25 | 0.26 | 0.39 | 0.44 | 1.03 | 0.22 | 0.38 | 0.47 | 0.95 | 0.15 | 0.39 | 0.99 | 0.50 | 0.90 | 1.13 |
| 5.75 | 0.20 | 0.33 | 0.41 | 0.48 | 1.02 | 0.30 | 0.32 | 0.44 | 0.93 | 0.21 | 0.44 | 0.96 | 0.62 | 0.85 | 1.15 |
| 5.85 | 0.21 | 0.29 | 0.33 | 0.53 | 0.99 | 0.25 | 0.37 | 0.53 | 0.98 | 0.26 | 0.46 | 0.91 | 0.75 | 0.83 | 1.17 |
| 5.95 | 0.22 | 0.49 | 0.38 | 0.61 | 1.01 | 0.38 | 0.33 | 0.61 | 0.97 | 0.42 | 0.54 | 0.96 | 0.77 | 0.85 | 1.14 |

At 1025 K:

| r (Å) | Tl–Tl | Tl–K | Tl–Rb | Tl–P | Tl–O | K–K | K–Rb | K–P | K–O | Rb–Rb | Rb–P | Rb–O | P–P | P–O | O–O |
| --- | --- | --- | --- | --- | --- | --- | --- | --- | --- | --- | --- | --- | --- | --- | --- |
| 1.35 | 0 | 0 | 0 | 0 | 0 | 0 | 0 | 0 | 0 | 0 | 0 | 0 | 0 | 0.27 | 0 |
| 1.45 | 0 | 0 | 0 | 0 | 0 | 0 | 0 | 0 | 0 | 0 | 0 | 0 | 0 | 13.90 | 0 |
| 1.55 | 0 | 0 | 0 | 0 | 0 | 0 | 0 | 0 | 0 | 0 | 0 | 0 | 0 | 15.58 | 0 |
| 1.65 | 0 | 0 | 0 | 0 | 0 | 0 | 0 | 0 | 0 | 0 | 0 | 0 | 0 | 9.54 | 0 |
| 1.75 | 0 | 0 | 0 | 0 | 0 | 0 | 0 | 0 | 0 | 0 | 0 | 0 | 0 | 1.74 | 0 |
| 1.85 | 0 | 0 | 0 | 0 | 0 | 0 | 0 | 0 | 0 | 0 | 0 | 0 | 0 | 0.12 | 0 |
| 1.95 | 0 | 0 | 0 | 0 | 0 | 0 | 0 | 0 | 0 | 0 | 0 | 0 | 0 | 0 | 0 |
| 2.05 | 0 | 0 | 0 | 0 | 0 | 0 | 0 | 0 | 0 | 0 | 0 | 0 | 0 | 0 | 0 |
| 2.15 | 0 | 0 | 0 | 0 | 0.02 | 0 | 0 | 0 | 0.01 | 0 | 0 | 0 | 0 | 0 | 0.02 |
| 2.25 | 0 | 0 | 0 | 0 | 0.15 | 0 | 0 | 0 | 0.10 | 0 | 0 | 0 | 0 | 0 | 0.31 |
| 2.35 | 0 | 0 | 0 | 0 | 0.52 | 0 | 0 | 0 | 0.54 | 0 | 0 | 0.08 | 0 | 0 | 1.79 |
| 2.45 | 0 | 0 | 0 | 0 | 0.99 | 0 | 0 | 0 | 1.21 | 0 | 0 | 0.31 | 0 | 0 | 4.55 |
| 2.55 | 0 | 0 | 0 | 0 | 1.46 | 0 | 0 | 0 | 1.87 | 0 | 0 | 0.88 | 0 | 0 | 5.37 |
| 2.65 | 0 | 0 | 0 | 0 | 1.73 | 0 | 0 | 0 | 2.16 | 0 | 0 | 1.48 | 0.04 | 0.01 | 2.87 |
| 2.75 | 0 | 0 | 0 | 0 | 1.72 | 0 | 0 | 0 | 2.21 | 0 | 0 | 2.03 | 0.64 | 0.04 | 0.75 |
| 2.85 | 0 | 0 | 0 | 0.01 | 1.86 | 0.03 | 0 | 0.03 | 1.98 | 0 | 0 | 2.19 | 3.16 | 0.11 | 0.25 |
| 2.95 | 0 | 0.02 | 0 | 0.01 | 1.63 | 0.03 | 0 | 0.03 | 1.87 | 0 | 0.01 | 2.22 | 5.80 | 0.24 | 0.29 |
| 3.05 | 0.03 | 0.03 | 0 | 0.20 | 1.53 | 0.03 | 0 | 0.25 | 1.55 | 0 | 0.06 | 1.89 | 4.83 | 0.45 | 0.35 |
| 3.15 | 0.06 | 0.03 | 0.03 | 0.35 | 1.47 | 0 | 0.03 | 0.51 | 1.42 | 0 | 0.15 | 1.73 | 1.80 | 0.65 | 0.46 |
| 3.25 | 0.08 | 0.08 | 0.07 | 0.71 | 1.30 | 0.08 | 0.05 | 0.78 | 1.17 | 0.03 | 0.44 | 1.63 | 0.38 | 0.86 | 0.51 |
| 3.35 | 0.17 | 0.17 | 0.07 | 1.23 | 1.21 | 0.17 | 0.10 | 1.24 | 1.03 | 0.02 | 0.95 | 1.28 | 0.03 | 1.05 | 0.55 |
| 3.45 | 0.26 | 0.23 | 0.14 | 1.59 | 1.10 | 0.19 | 0.18 | 1.68 | 1.01 | 0.14 | 1.50 | 1.21 | 0 | 1.07 | 0.61 |
| 3.55 | 0.29 | 0.32 | 0.24 | 2.23 | 1.07 | 0.24 | 0.34 | 2.56 | 0.89 | 0.22 | 2.11 | 0.98 | 0 | 1.11 | 0.65 |
| 3.65 | 0.54 | 0.45 | 0.40 | 2.68 | 1.01 | 0.54 | 0.58 | 2.84 | 0.86 | 0.17 | 2.59 | 1.00 | 0.01 | 1.08 | 0.64 |
| 3.75 | 0.69 | 0.73 | 0.74 | 2.77 | 0.94 | 0.87 | 0.79 | 3.17 | 0.84 | 0.18 | 3.14 | 0.89 | 0.04 | 1.01 | 0.63 |
| 3.85 | 1.11 | 0.98 | 0.96 | 2.95 | 0.98 | 0.88 | 0.86 | 3.28 | 0.80 | 0.51 | 3.26 | 0.87 | 0.05 | 1.13 | 0.67 |
| 3.95 | 1.05 | 1.06 | 1.14 | 2.93 | 0.98 | 1.05 | 1.33 | 2.88 | 0.88 | 0.87 | 3.29 | 0.87 | 0.14 | 1.35 | 0.65 |
| 4.05 | 1.53 | 1.58 | 1.61 | 2.59 | 0.94 | 1.27 | 1.53 | 2.55 | 0.92 | 0.95 | 3.00 | 0.85 | 0.29 | 1.22 | 0.70 |
| 4.15 | 1.66 | 1.44 | 1.91 | 2.40 | 0.95 | 1.44 | 1.76 | 2.23 | 0.94 | 1.18 | 2.62 | 0.91 | 0.40 | 0.85 | 0.74 |
| 4.25 | 1.65 | 1.69 | 2.37 | 2.03 | 0.94 | 2.11 | 2.08 | 1.86 | 1.00 | 1.26 | 2.07 | 0.94 | 0.55 | 0.53 | 0.79 |
| 4.35 | 1.84 | 1.93 | 2.38 | 1.71 | 1.01 | 1.89 | 2.70 | 1.51 | 1.07 | 1.61 | 1.80 | 0.96 | 0.82 | 0.48 | 0.93 |
| 4.45 | 1.80 | 2.12 | 2.71 | 1.34 | 1.11 | 2.19 | 2.40 | 1.23 | 1.13 | 1.78 | 1.29 | 0.99 | 0.96 | 0.58 | 1.08 |
| 4.55 | 1.97 | 1.97 | 2.74 | 1.11 | 1.13 | 2.05 | 2.63 | 0.96 | 1.24 | 1.49 | 1.03 | 1.10 | 0.95 | 0.66 | 1.22 |
| 4.65 | 1.78 | 1.84 | 2.43 | 0.89 | 1.24 | 1.52 | 2.59 | 0.89 | 1.26 | 1.48 | 0.91 | 1.19 | 0.88 | 0.73 | 1.35 |
| 4.75 | 1.70 | 1.59 | 2.64 | 0.74 | 1.24 | 1.59 | 2.56 | 0.71 | 1.28 | 1.37 | 0.63 | 1.19 | 0.76 | 0.79 | 1.32 |
| 4.85 | 1.39 | 1.49 | 2.16 | 0.69 | 1.32 | 1.46 | 2.01 | 0.56 | 1.43 | 0.88 | 0.51 | 1.30 | 0.53 | 0.83 | 1.20 |
| 4.95 | 1.13 | 1.41 | 1.84 | 0.53 | 1.33 | 1.43 | 1.86 | 0.49 | 1.40 | 0.86 | 0.46 | 1.36 | 0.38 | 0.85 | 1.04 |
| 5.05 | 0.92 | 1.24 | 1.73 | 0.52 | 1.30 | 1.31 | 1.45 | 0.45 | 1.34 | 0.70 | 0.42 | 1.36 | 0.28 | 0.86 | 0.88 |
| 5.15 | 0.86 | 0.88 | 1.51 | 0.48 | 1.22 | 0.95 | 1.12 | 0.49 | 1.21 | 0.54 | 0.43 | 1.33 | 0.23 | 0.85 | 0.82 |
| 5.25 | 0.75 | 0.76 | 1.30 | 0.57 | 1.18 | 0.70 | 0.99 | 0.53 | 1.18 | 0.37 | 0.48 | 1.24 | 0.24 | 0.85 | 0.80 |
| 5.35 | 0.58 | 0.73 | 0.87 | 0.59 | 1.12 | 0.63 | 0.77 | 0.61 | 1.11 | 0.40 | 0.53 | 1.18 | 0.26 | 0.84 | 0.85 |
| 5.45 | 0.49 | 0.43 | 0.70 | 0.69 | 1.06 | 0.54 | 0.69 | 0.70 | 0.99 | 0.32 | 0.57 | 1.09 | 0.39 | 0.91 | 0.87 |
| 5.55 | 0.35 | 0.41 | 0.44 | 0.83 | 1.02 | 0.39 | 0.52 | 0.83 | 0.96 | 0.29 | 0.77 | 1.00 | 0.48 | 0.89 | 0.91 |
| 5.65 | 0.32 | 0.44 | 0.41 | 0.96 | 0.93 | 0.37 | 0.34 | 1.00 | 0.90 | 0.38 | 0.90 | 0.96 | 0.63 | 0.93 | 0.95 |
| 5.75 | 0.31 | 0.53 | 0.32 | 1.13 | 0.92 | 0.36 | 0.20 | 1.15 | 0.89 | 0.49 | 1.10 | 0.91 | 0.82 | 0.95 | 0.96 |
| 5.85 | 0.33 | 0.58 | 0.27 | 1.22 | 0.89 | 0.43 | 0.31 | 1.31 | 0.85 | 0.54 | 1.20 | 0.88 | 0.99 | 0.97 | 0.95 |
| 5.95 | 0.25 | 0.56 | 0.27 | 1.37 | 0.89 | 0.31 | 0.22 | 1.32 | 0.86 | 0.57 | 1.32 | 0.86 | 1.05 | 0.98 | 0.98 |

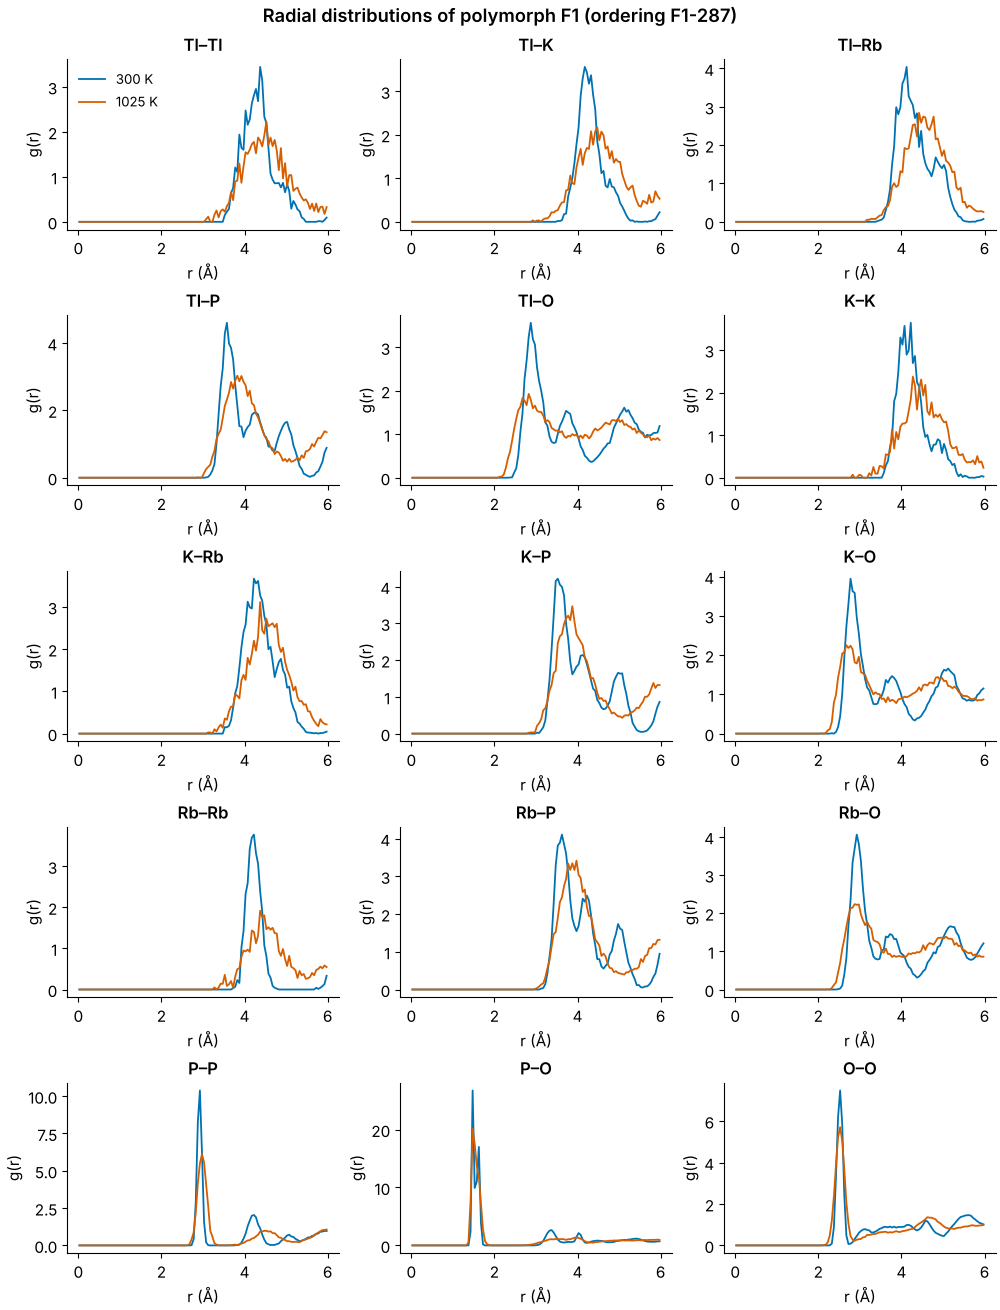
The radial distribution of each pair of elements in polymorph F1 (ordering F1-287), at 300 and 1025 K.

The number of neighbours is the integral of 4πr²ρ g(r) out to the minimum after the first peak, on the finer steps. A peak under 0.8 doesn't count, and a pair is left out unless g(r), smoothed, then falls to under 1 and under 0.6 of the peak within the range gathered.

| T (K) | Pair | Peak (Å) | Height | Minimum (Å) | Of the second round the first | Of the first round the second |
| --- | --- | --- | --- | --- | --- | --- |
| 300 | Tl–Tl | 4.38 | 3.4 | 5.60 | 2.50 | 2.50 |
| 475 | Tl–Tl | 4.17 | 2.8 | 5.80 | 2.50 | 2.50 |
| 650 | Tl–Tl | 4.23 | 2.7 | 5.75 | 2.49 | 2.49 |
| 850 | Tl–Tl | 4.48 | 2.1 | 5.80 | 2.46 | 2.46 |
| 300 | Tl–K | 4.17 | 3.6 | 5.60 | 2.25 | 2.25 |
| 475 | Tl–K | 4.12 | 3.1 | 5.65 | 2.25 | 2.25 |
| 650 | Tl–K | 4.28 | 2.7 | 5.65 | 2.25 | 2.25 |
| 850 | Tl–K | 4.17 | 2.3 | 5.60 | 2.22 | 2.22 |
| 1025 | Tl–K | 4.48 | 2.2 | 5.55 | 2.33 | 2.33 |
| 300 | Tl–Rb | 4.12 | 4.0 | 5.70 | 3.25 | 3.25 |
| 475 | Tl–Rb | 4.08 | 3.4 | 5.80 | 3.26 | 3.26 |
| 650 | Tl–Rb | 4.12 | 3.1 | 5.85 | 3.26 | 3.26 |
| 475 | Tl–P | 3.68 | 3.5 | 5.65 | 10.03 | 3.34 |
| 650 | Tl–P | 3.73 | 3.1 | 5.60 | 9.92 | 3.31 |
| 850 | Tl–P | 3.73 | 3.0 | 5.70 | 9.88 | 3.29 |
| 1025 | Tl–P | 3.83 | 3.0 | 5.15 | 7.08 | 2.36 |
| 300 | Tl–O | 2.88 | 3.6 | 3.45 | 7.25 | 0.81 |
| 475 | Tl–O | 2.83 | 2.7 | 4.40 | 13.57 | 1.51 |
| 650 | Tl–O | 2.93 | 2.3 | 4.40 | 13.47 | 1.50 |
| 850 | Tl–O | 2.93 | 1.9 | 4.55 | 14.23 | 1.58 |
| 1025 | Tl–O | 2.83 | 1.9 | 4.15 | 9.55 | 1.06 |
| 300 | K–K | 4.08 | 3.6 | 5.75 | 2.50 | 2.50 |
| 475 | K–K | 4.17 | 3.3 | 5.75 | 2.49 | 2.49 |
| 650 | K–K | 4.17 | 2.9 | 5.85 | 2.51 | 2.51 |
| 850 | K–K | 4.12 | 2.3 | 5.65 | 2.41 | 2.41 |
| 1025 | K–K | 4.48 | 2.3 | 5.70 | 2.41 | 2.41 |
| 300 | K–Rb | 4.23 | 3.7 | 5.80 | 3.25 | 3.25 |
| 475 | K–Rb | 4.28 | 3.2 | 5.75 | 3.25 | 3.25 |
| 650 | K–Rb | 4.28 | 3.0 | 5.80 | 3.25 | 3.25 |
| 850 | K–Rb | 4.23 | 2.8 | 5.75 | 3.17 | 3.17 |
| 1025 | K–Rb | 4.38 | 3.1 | 5.80 | 3.07 | 3.07 |
| 300 | K–P | 3.53 | 4.2 | 4.65 | 6.91 | 2.30 |
| 475 | K–P | 3.58 | 3.9 | 4.65 | 6.84 | 2.28 |
| 650 | K–P | 3.62 | 3.5 | 5.65 | 10.02 | 3.34 |
| 850 | K–P | 3.68 | 3.0 | 5.75 | 10.04 | 3.35 |
| 1025 | K–P | 3.88 | 3.5 | 5.10 | 6.97 | 2.32 |
| 300 | K–O | 2.78 | 3.9 | 3.40 | 7.15 | 0.79 |
| 475 | K–O | 2.78 | 3.1 | 4.40 | 13.61 | 1.51 |
| 650 | K–O | 2.83 | 2.7 | 4.45 | 13.77 | 1.53 |
| 850 | K–O | 2.78 | 2.4 | 4.50 | 13.93 | 1.55 |
| 1025 | K–O | 2.68 | 2.3 | 3.85 | 7.78 | 0.86 |
| 300 | Rb–Rb | 4.23 | 3.8 | 4.95 | 1.50 | 1.50 |
| 475 | Rb–Rb | 4.17 | 2.9 | 5.25 | 1.50 | 1.50 |
| 650 | Rb–Rb | 4.38 | 2.4 | 5.45 | 1.50 | 1.50 |
| 850 | Rb–Rb | 4.42 | 2.2 | 5.40 | 1.50 | 1.50 |
| 1025 | Rb–Rb | 4.38 | 1.9 | 5.55 | 1.61 | 1.61 |
| 475 | Rb–P | 3.62 | 3.6 | 4.65 | 6.89 | 2.30 |
| 650 | Rb–P | 3.68 | 3.2 | 5.65 | 9.98 | 3.33 |
| 850 | Rb–P | 3.88 | 3.2 | 5.70 | 9.86 | 3.29 |
| 1025 | Rb–P | 3.98 | 3.4 | 5.10 | 7.02 | 2.34 |
| 300 | Rb–O | 2.93 | 4.1 | 3.45 | 7.34 | 0.82 |
| 475 | Rb–O | 2.93 | 3.2 | 4.45 | 13.85 | 1.54 |
| 650 | Rb–O | 2.93 | 2.8 | 4.45 | 13.80 | 1.53 |
| 850 | Rb–O | 2.93 | 2.4 | 4.60 | 14.62 | 1.62 |
| 1025 | Rb–O | 2.88 | 2.2 | 4.05 | 9.03 | 1.00 |
| 300 | P–P | 2.93 | 10.4 | 3.30 | 2.00 | 2.00 |
| 475 | P–P | 2.93 | 8.7 | 3.35 | 2.00 | 2.00 |
| 650 | P–P | 2.93 | 7.8 | 3.40 | 2.00 | 2.00 |
| 850 | P–P | 2.93 | 6.6 | 3.45 | 2.00 | 2.00 |
| 1025 | P–P | 2.98 | 6.1 | 3.55 | 2.00 | 2.00 |
| 300 | P–O | 1.48 | 26.8 | 1.90 | 4.00 | 1.33 |
| 475 | P–O | 1.48 | 23.8 | 2.00 | 4.00 | 1.33 |
| 650 | P–O | 1.48 | 21.6 | 2.00 | 4.00 | 1.33 |
| 850 | P–O | 1.48 | 20.0 | 2.10 | 4.00 | 1.33 |
| 1025 | P–O | 1.48 | 20.2 | 2.10 | 4.00 | 1.33 |
| 300 | O–O | 2.53 | 7.5 | 2.80 | 4.02 | 4.02 |
| 475 | O–O | 2.53 | 6.7 | 2.85 | 4.09 | 4.09 |
| 650 | O–O | 2.53 | 6.1 | 2.85 | 4.11 | 4.11 |
| 850 | O–O | 2.53 | 5.7 | 2.90 | 4.19 | 4.19 |
| 1025 | O–O | 2.53 | 5.7 | 2.95 | 4.16 | 4.16 |

#### Vibrational spectra

Each element's spectrum is the power of the Fourier transform of its velocities, in overlapping windows of 4 ps, with the frequencies corrected for the time step. For comparison the 1440 harmonic modes of the same box were found at 0 K by finite displacements, up to 39.9 THz, and none is imaginary beyond 0.3i THz. The difference between the two is from expansion and anharmonic motion.

The spectrum of Tl in 1/THz, smoothed by a Gaussian of σ = 0.45 THz, up to 45.4 THz and without the empty rows:

| THz | Harmonic | 300 K | 475 K | 650 K | 850 K | 1025 K |
| --- | --- | --- | --- | --- | --- | --- |
| 0.38 | 0.154 | 0.186 | 0.218 | 0.230 | 0.296 | 0.340 |
| 1.12 | 0.649 | 0.646 | 0.640 | 0.643 | 0.613 | 0.580 |
| 1.88 | 0.393 | 0.361 | 0.341 | 0.321 | 0.272 | 0.245 |
| 2.62 | 0.088 | 0.087 | 0.080 | 0.078 | 0.075 | 0.074 |
| 3.38 | 0.027 | 0.028 | 0.025 | 0.027 | 0.028 | 0.029 |
| 4.12 | 0.007 | 0.010 | 0.009 | 0.011 | 0.012 | 0.013 |
| 4.88 | 0.002 | 0.004 | 0.004 | 0.005 | 0.006 | 0.006 |
| 5.62 | 0.001 | 0.002 | 0.002 | 0.002 | 0.003 | 0.003 |
| 6.38 | 0.000 | 0.001 | 0.001 | 0.001 | 0.002 | 0.002 |
| 7.12 | 0.000 | 0.001 | 0.001 | 0.001 | 0.001 | 0.001 |
| 7.88 | 0.000 | 0.000 | 0.000 | 0.000 | 0.001 | 0.001 |
| 8.62 | 0.000 | 0.000 | 0.000 | 0.000 | 0.000 | 0.001 |

The spectrum of K in 1/THz, smoothed by a Gaussian of σ = 0.45 THz, up to 45.4 THz and without the empty rows:

| THz | Harmonic | 300 K | 475 K | 650 K | 850 K | 1025 K |
| --- | --- | --- | --- | --- | --- | --- |
| 0.38 | 0.007 | 0.008 | 0.013 | 0.014 | 0.024 | 0.039 |
| 1.12 | 0.038 | 0.047 | 0.063 | 0.068 | 0.099 | 0.123 |
| 1.88 | 0.102 | 0.130 | 0.158 | 0.174 | 0.216 | 0.217 |
| 2.62 | 0.228 | 0.275 | 0.298 | 0.313 | 0.312 | 0.278 |
| 3.38 | 0.423 | 0.423 | 0.381 | 0.365 | 0.302 | 0.265 |
| 4.12 | 0.386 | 0.288 | 0.248 | 0.222 | 0.188 | 0.183 |
| 4.88 | 0.123 | 0.093 | 0.090 | 0.085 | 0.086 | 0.099 |
| 5.62 | 0.014 | 0.030 | 0.034 | 0.036 | 0.040 | 0.048 |
| 6.38 | 0.002 | 0.014 | 0.017 | 0.019 | 0.022 | 0.026 |
| 7.12 | 0.002 | 0.008 | 0.010 | 0.012 | 0.013 | 0.015 |
| 7.88 | 0.001 | 0.005 | 0.006 | 0.007 | 0.008 | 0.010 |
| 8.62 | 0.001 | 0.003 | 0.004 | 0.005 | 0.005 | 0.007 |
| 9.38 | 0.000 | 0.002 | 0.002 | 0.003 | 0.004 | 0.005 |
| 10.12 | 0.001 | 0.001 | 0.002 | 0.002 | 0.003 | 0.003 |
| 10.88 | 0.000 | 0.001 | 0.001 | 0.001 | 0.002 | 0.002 |
| 11.62 | 0.000 | 0.001 | 0.001 | 0.001 | 0.001 | 0.002 |
| 12.38 | 0.000 | 0.001 | 0.001 | 0.001 | 0.001 | 0.001 |
| 13.12 | 0.000 | 0.000 | 0.000 | 0.001 | 0.001 | 0.001 |
| 13.88 | 0.000 | 0.000 | 0.000 | 0.000 | 0.001 | 0.001 |
| 14.62 | 0.000 | 0.000 | 0.001 | 0.001 | 0.001 | 0.001 |
| 15.38 | 0.001 | 0.000 | 0.001 | 0.001 | 0.001 | 0.001 |
| 16.12 | 0.000 | 0.000 | 0.000 | 0.000 | 0.000 | 0.001 |

The spectrum of Rb in 1/THz, smoothed by a Gaussian of σ = 0.45 THz, up to 45.4 THz and without the empty rows:

| THz | Harmonic | 300 K | 475 K | 650 K | 850 K | 1025 K |
| --- | --- | --- | --- | --- | --- | --- |
| 0.38 | 0.021 | 0.025 | 0.036 | 0.040 | 0.062 | 0.100 |
| 1.12 | 0.143 | 0.174 | 0.200 | 0.221 | 0.261 | 0.300 |
| 1.88 | 0.353 | 0.390 | 0.411 | 0.434 | 0.424 | 0.387 |
| 2.62 | 0.419 | 0.410 | 0.396 | 0.369 | 0.329 | 0.281 |
| 3.38 | 0.293 | 0.229 | 0.189 | 0.166 | 0.146 | 0.136 |
| 4.12 | 0.076 | 0.063 | 0.055 | 0.053 | 0.053 | 0.057 |
| 4.88 | 0.015 | 0.020 | 0.020 | 0.021 | 0.024 | 0.026 |
| 5.62 | 0.005 | 0.009 | 0.010 | 0.010 | 0.012 | 0.013 |
| 6.38 | 0.001 | 0.004 | 0.005 | 0.005 | 0.006 | 0.007 |
| 7.12 | 0.001 | 0.002 | 0.003 | 0.003 | 0.004 | 0.004 |
| 7.88 | 0.001 | 0.001 | 0.002 | 0.002 | 0.002 | 0.003 |
| 8.62 | 0.001 | 0.001 | 0.001 | 0.001 | 0.002 | 0.002 |
| 9.38 | 0.000 | 0.001 | 0.001 | 0.001 | 0.001 | 0.001 |
| 10.12 | 0.000 | 0.001 | 0.001 | 0.001 | 0.001 | 0.001 |
| 10.88 | 0.000 | 0.000 | 0.000 | 0.001 | 0.001 | 0.001 |
| 11.62 | 0.000 | 0.000 | 0.000 | 0.000 | 0.000 | 0.001 |

The spectrum of P in 1/THz, smoothed by a Gaussian of σ = 0.45 THz, up to 45.4 THz and without the empty rows:

| THz | Harmonic | 300 K | 475 K | 650 K | 850 K | 1025 K |
| --- | --- | --- | --- | --- | --- | --- |
| 0.38 | 0.007 | 0.007 | 0.010 | 0.010 | 0.015 | 0.025 |
| 1.12 | 0.029 | 0.034 | 0.041 | 0.040 | 0.048 | 0.058 |
| 1.88 | 0.058 | 0.066 | 0.070 | 0.068 | 0.068 | 0.064 |
| 2.62 | 0.072 | 0.073 | 0.073 | 0.067 | 0.061 | 0.052 |
| 3.38 | 0.066 | 0.057 | 0.052 | 0.046 | 0.041 | 0.036 |
| 4.12 | 0.034 | 0.031 | 0.028 | 0.026 | 0.024 | 0.023 |
| 4.88 | 0.018 | 0.018 | 0.017 | 0.015 | 0.015 | 0.015 |
| 5.62 | 0.009 | 0.009 | 0.009 | 0.008 | 0.009 | 0.011 |
| 6.38 | 0.003 | 0.005 | 0.006 | 0.006 | 0.008 | 0.010 |
| 7.12 | 0.005 | 0.006 | 0.007 | 0.007 | 0.009 | 0.013 |
| 7.88 | 0.010 | 0.011 | 0.012 | 0.012 | 0.013 | 0.017 |
| 8.62 | 0.014 | 0.014 | 0.015 | 0.016 | 0.017 | 0.021 |
| 9.38 | 0.017 | 0.021 | 0.022 | 0.025 | 0.024 | 0.021 |
| 10.12 | 0.030 | 0.032 | 0.032 | 0.033 | 0.029 | 0.019 |
| 10.88 | 0.024 | 0.024 | 0.023 | 0.024 | 0.022 | 0.020 |
| 11.62 | 0.023 | 0.023 | 0.023 | 0.024 | 0.023 | 0.022 |
| 12.38 | 0.031 | 0.028 | 0.026 | 0.026 | 0.024 | 0.018 |
| 13.12 | 0.014 | 0.014 | 0.014 | 0.014 | 0.015 | 0.018 |
| 13.88 | 0.014 | 0.018 | 0.019 | 0.021 | 0.026 | 0.031 |
| 14.62 | 0.061 | 0.053 | 0.061 | 0.062 | 0.061 | 0.060 |
| 15.38 | 0.063 | 0.050 | 0.062 | 0.061 | 0.055 | 0.058 |
| 16.12 | 0.025 | 0.026 | 0.028 | 0.030 | 0.030 | 0.038 |
| 16.88 | 0.026 | 0.026 | 0.028 | 0.029 | 0.030 | 0.033 |
| 17.62 | 0.037 | 0.037 | 0.035 | 0.033 | 0.031 | 0.027 |
| 18.38 | 0.025 | 0.023 | 0.022 | 0.023 | 0.026 | 0.023 |
| 19.12 | 0.010 | 0.022 | 0.025 | 0.028 | 0.033 | 0.026 |
| 19.88 | 0.030 | 0.033 | 0.032 | 0.032 | 0.032 | 0.030 |
| 20.62 | 0.028 | 0.027 | 0.028 | 0.028 | 0.029 | 0.033 |
| 21.38 | 0.021 | 0.024 | 0.026 | 0.028 | 0.030 | 0.042 |
| 22.12 | 0.027 | 0.028 | 0.030 | 0.029 | 0.035 | 0.047 |
| 22.88 | 0.028 | 0.036 | 0.034 | 0.034 | 0.037 | 0.027 |
| 23.62 | 0.039 | 0.041 | 0.035 | 0.033 | 0.023 | 0.009 |
| 24.38 | 0.037 | 0.024 | 0.016 | 0.013 | 0.008 | 0.005 |
| 25.12 | 0.006 | 0.004 | 0.004 | 0.004 | 0.004 | 0.004 |
| 25.88 | 0.001 | 0.003 | 0.004 | 0.005 | 0.005 | 0.005 |
| 26.62 | 0.004 | 0.006 | 0.006 | 0.006 | 0.006 | 0.006 |
| 27.38 | 0.007 | 0.007 | 0.007 | 0.007 | 0.008 | 0.007 |
| 28.12 | 0.008 | 0.008 | 0.009 | 0.010 | 0.009 | 0.008 |
| 28.88 | 0.012 | 0.010 | 0.011 | 0.012 | 0.011 | 0.009 |
| 29.62 | 0.013 | 0.012 | 0.013 | 0.012 | 0.010 | 0.009 |
| 30.38 | 0.013 | 0.009 | 0.009 | 0.008 | 0.008 | 0.009 |
| 31.12 | 0.005 | 0.004 | 0.005 | 0.006 | 0.009 | 0.012 |
| 31.88 | 0.003 | 0.009 | 0.011 | 0.017 | 0.020 | 0.020 |
| 32.62 | 0.021 | 0.026 | 0.029 | 0.032 | 0.030 | 0.027 |
| 33.38 | 0.040 | 0.036 | 0.035 | 0.035 | 0.031 | 0.029 |
| 34.12 | 0.038 | 0.032 | 0.028 | 0.024 | 0.021 | 0.022 |
| 34.88 | 0.019 | 0.012 | 0.009 | 0.008 | 0.009 | 0.011 |
| 35.62 | 0.001 | 0.003 | 0.004 | 0.006 | 0.009 | 0.013 |
| 36.38 | 0.000 | 0.005 | 0.008 | 0.015 | 0.024 | 0.030 |
| 37.12 | 0.014 | 0.034 | 0.040 | 0.055 | 0.058 | 0.055 |
| 37.88 | 0.080 | 0.088 | 0.077 | 0.071 | 0.059 | 0.051 |
| 38.62 | 0.079 | 0.058 | 0.042 | 0.034 | 0.028 | 0.026 |
| 39.38 | 0.028 | 0.020 | 0.013 | 0.010 | 0.009 | 0.009 |
| 40.12 | 0.005 | 0.003 | 0.002 | 0.002 | 0.003 | 0.003 |
| 40.88 | 0.000 | 0.001 | 0.001 | 0.001 | 0.001 | 0.001 |
| 41.62 | 0.000 | 0.000 | 0.000 | 0.001 | 0.001 | 0.001 |
| 42.38 | 0.000 | 0.000 | 0.000 | 0.000 | 0.001 | 0.001 |

The spectrum of O in 1/THz, smoothed by a Gaussian of σ = 0.45 THz, up to 45.4 THz and without the empty rows:

| THz | Harmonic | 300 K | 475 K | 650 K | 850 K | 1025 K |
| --- | --- | --- | --- | --- | --- | --- |
| 0.38 | 0.004 | 0.005 | 0.006 | 0.007 | 0.012 | 0.027 |
| 1.12 | 0.020 | 0.024 | 0.029 | 0.029 | 0.040 | 0.061 |
| 1.88 | 0.045 | 0.051 | 0.055 | 0.054 | 0.060 | 0.071 |
| 2.62 | 0.060 | 0.061 | 0.061 | 0.059 | 0.061 | 0.064 |
| 3.38 | 0.058 | 0.055 | 0.053 | 0.051 | 0.055 | 0.052 |
| 4.12 | 0.047 | 0.052 | 0.051 | 0.053 | 0.051 | 0.039 |
| 4.88 | 0.061 | 0.059 | 0.055 | 0.050 | 0.040 | 0.028 |
| 5.62 | 0.045 | 0.037 | 0.032 | 0.028 | 0.027 | 0.021 |
| 6.38 | 0.018 | 0.021 | 0.024 | 0.022 | 0.024 | 0.020 |
| 7.12 | 0.024 | 0.024 | 0.026 | 0.024 | 0.025 | 0.025 |
| 7.88 | 0.041 | 0.042 | 0.043 | 0.042 | 0.040 | 0.042 |
| 8.62 | 0.050 | 0.049 | 0.049 | 0.049 | 0.047 | 0.054 |
| 9.38 | 0.040 | 0.047 | 0.050 | 0.054 | 0.053 | 0.046 |
| 10.12 | 0.064 | 0.064 | 0.063 | 0.064 | 0.058 | 0.038 |
| 10.88 | 0.046 | 0.044 | 0.041 | 0.042 | 0.039 | 0.036 |
| 11.62 | 0.032 | 0.033 | 0.033 | 0.034 | 0.034 | 0.035 |
| 12.38 | 0.039 | 0.038 | 0.036 | 0.035 | 0.036 | 0.032 |
| 13.12 | 0.031 | 0.030 | 0.027 | 0.027 | 0.028 | 0.032 |
| 13.88 | 0.015 | 0.015 | 0.016 | 0.017 | 0.021 | 0.035 |
| 14.62 | 0.033 | 0.029 | 0.034 | 0.036 | 0.039 | 0.047 |
| 15.38 | 0.036 | 0.031 | 0.039 | 0.041 | 0.042 | 0.046 |
| 16.12 | 0.024 | 0.028 | 0.032 | 0.036 | 0.035 | 0.037 |
| 16.88 | 0.038 | 0.037 | 0.038 | 0.039 | 0.037 | 0.031 |
| 17.62 | 0.046 | 0.045 | 0.042 | 0.038 | 0.032 | 0.020 |
| 18.38 | 0.029 | 0.025 | 0.021 | 0.019 | 0.017 | 0.012 |
| 19.12 | 0.006 | 0.011 | 0.012 | 0.013 | 0.014 | 0.011 |
| 19.88 | 0.015 | 0.015 | 0.013 | 0.012 | 0.012 | 0.012 |
| 20.62 | 0.011 | 0.010 | 0.010 | 0.010 | 0.010 | 0.012 |
| 21.38 | 0.007 | 0.008 | 0.008 | 0.009 | 0.009 | 0.012 |
| 22.12 | 0.008 | 0.008 | 0.009 | 0.008 | 0.010 | 0.011 |
| 22.88 | 0.008 | 0.010 | 0.009 | 0.009 | 0.010 | 0.007 |
| 23.62 | 0.010 | 0.010 | 0.009 | 0.008 | 0.007 | 0.004 |
| 24.38 | 0.009 | 0.006 | 0.005 | 0.005 | 0.004 | 0.004 |
| 25.12 | 0.001 | 0.002 | 0.003 | 0.004 | 0.005 | 0.006 |
| 25.88 | 0.001 | 0.005 | 0.007 | 0.008 | 0.009 | 0.009 |
| 26.62 | 0.009 | 0.012 | 0.011 | 0.011 | 0.011 | 0.010 |
| 27.38 | 0.014 | 0.014 | 0.012 | 0.012 | 0.013 | 0.011 |
| 28.12 | 0.013 | 0.013 | 0.014 | 0.015 | 0.015 | 0.012 |
| 28.88 | 0.017 | 0.015 | 0.017 | 0.018 | 0.017 | 0.014 |
| 29.62 | 0.020 | 0.020 | 0.023 | 0.022 | 0.018 | 0.015 |
| 30.38 | 0.029 | 0.024 | 0.023 | 0.019 | 0.016 | 0.017 |
| 31.12 | 0.021 | 0.012 | 0.011 | 0.011 | 0.014 | 0.020 |
| 31.88 | 0.005 | 0.010 | 0.013 | 0.019 | 0.023 | 0.025 |
| 32.62 | 0.020 | 0.026 | 0.028 | 0.031 | 0.030 | 0.028 |
| 33.38 | 0.037 | 0.032 | 0.032 | 0.031 | 0.028 | 0.026 |
| 34.12 | 0.032 | 0.027 | 0.023 | 0.020 | 0.017 | 0.018 |
| 34.88 | 0.015 | 0.009 | 0.007 | 0.006 | 0.006 | 0.008 |
| 35.62 | 0.001 | 0.002 | 0.002 | 0.003 | 0.005 | 0.007 |
| 36.38 | 0.000 | 0.002 | 0.004 | 0.006 | 0.010 | 0.013 |
| 37.12 | 0.006 | 0.014 | 0.016 | 0.022 | 0.023 | 0.023 |
| 37.88 | 0.031 | 0.034 | 0.030 | 0.028 | 0.023 | 0.021 |
| 38.62 | 0.030 | 0.022 | 0.016 | 0.013 | 0.011 | 0.011 |
| 39.38 | 0.010 | 0.008 | 0.005 | 0.004 | 0.004 | 0.004 |
| 40.12 | 0.002 | 0.001 | 0.001 | 0.001 | 0.001 | 0.002 |
| 40.88 | 0.000 | 0.000 | 0.000 | 0.001 | 0.001 | 0.001 |
| 41.62 | 0.000 | 0.000 | 0.000 | 0.000 | 0.000 | 0.001 |

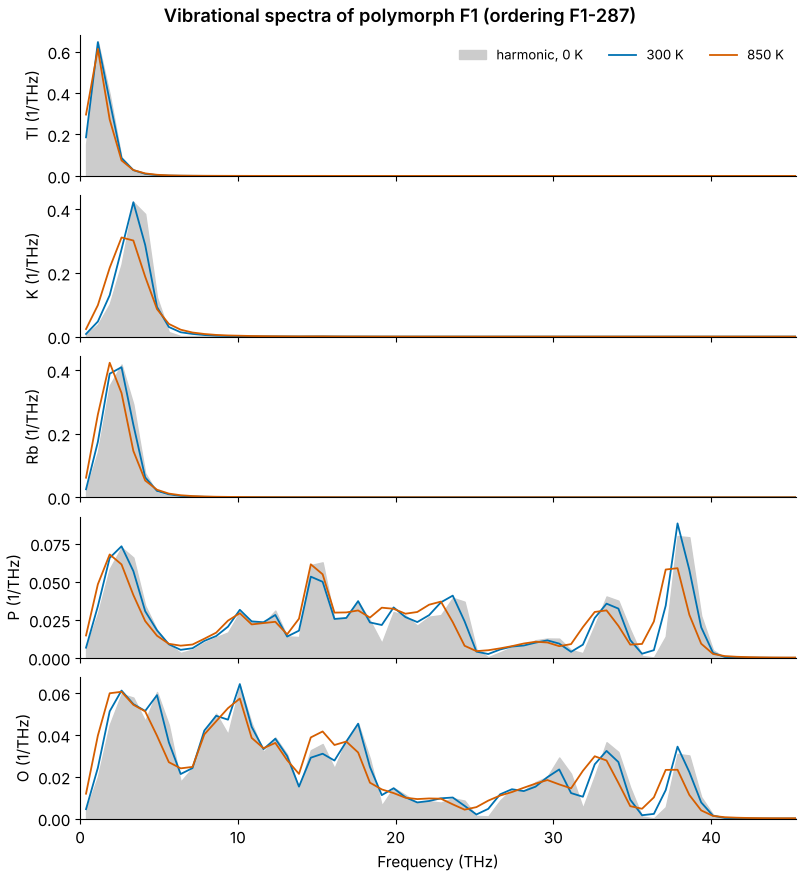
Each element's vibrational spectrum in polymorph F1 (ordering F1-287), from its velocities at 300 and 850 K, over the harmonic spectrum of the same box at 0 K (grey). Each curve has an area of 1.

Each element's mean frequency is the first moment of its spectrum before smoothing, from 0.2 THz to a quarter above the highest harmonic mode. Broad tails count in it, so it can rise while the peaks fall. The table has it in THz, with the error from the scatter between parts of the run, and its change from the harmonic one.

| Element | Harmonic | 300 K | 475 K | 650 K | 850 K | 1025 K |
| --- | --- | --- | --- | --- | --- | --- |
| Tl | 1.43 | 1.42 ± 0.01 (−0.7%) | 1.38 ± 0.01 (−3.7%) | 1.38 ± 0.01 (−3.9%) | 1.31 ± 0.01 (−8.4%) | 1.27 ± 0.01 (−11.3%) |
| K | 3.48 | 3.43 ± 0.02 (−1.3%) | 3.37 ± 0.02 (−3.2%) | 3.34 ± 0.02 (−3.9%) | 3.24 ± 0.02 (−6.8%) | 3.26 ± 0.02 (−6.2%) |
| Rb | 2.54 | 2.48 ± 0.01 (−2.5%) | 2.39 ± 0.01 (−5.8%) | 2.35 ± 0.02 (−7.5%) | 2.28 ± 0.01 (−10.4%) | 2.20 ± 0.01 (−13.4%) |
| P | 19.13 | 19.00 ± 0.19 (−0.7%) | 18.41 ± 0.06 (−3.7%) | 18.64 ± 0.07 (−2.5%) | 18.53 ± 0.13 (−3.1%) | 18.33 ± 0.09 (−4.2%) |
| O | 15.49 | 15.22 ± 0.14 (−1.8%) | 15.00 ± 0.08 (−3.2%) | 15.16 ± 0.09 (−2.1%) | 14.94 ± 0.15 (−3.5%) | 14.68 ± 0.07 (−5.2%) |

### Over the orderings

Averaged over these orderings, with their spread and their mean error in quadrature, the volume at 300 K is 16.010 ± 0.015 Å³ per atom, the volume's expansion is 116 ± 15 × 10⁻⁶/K and the heat capacity is 3.28 ± 0.09 k per atom.

